# Simulated properties of GdHoScSnBr11, polymorph F1 (part 4 of 4)

The nominal charges in GdHoScSnBr11 are Gd +3, Ho +3, Sc +3, Sn +2 and Br -1. A structure search gave the polymorphs and their orderings their names. “The learned potential” is the interatomic potential of that search. PET-MAD and PET-OMat are open learned potentials, and are named wherever they're used. These logs supplement a report on the compound, whose other calculations supply the inputs that aren't derived here.

F1-1, one ordering of polymorph F1, as partly relaxed in r²SCAN+rVV10 with no U, in fractional coordinates:
P-1; a 6.743, b 15.455, c 18.135, α 93.2, β 97.9, γ 97.3
Gd 2i 0.721 0.200 0.621
Gd 2i 0.773 0.300 0.381
Ho 2i 0.517 0.157 0.135
Ho 2i 0.772 0.411 0.136
Sc 2i 0.968 0.338 0.862
Sc 2i 0.725 0.095 0.861
Sn 2i 0.559 0.049 0.386
Sn 2i 0.940 0.450 0.614
Br 2i 0.836 0.068 0.729
Br 2i 0.336 0.427 0.902
Br 2i 0.428 0.203 0.274
Br 2i 0.141 0.053 0.098
Br 2i 0.329 0.122 0.635
Br 2i 0.488 0.217 0.469
Br 2i 0.366 0.001 0.816
Br 2i 0.148 0.512 0.184
Br 2i 0.617 0.121 0.995
Br 2i 0.777 0.044 0.533
Br 2i 0.930 0.140 0.359
Br 2i 0.063 0.297 0.730
Br 2i 0.083 0.189 0.910
Br 2i 0.657 0.433 0.274
Br 2i 0.396 0.313 0.088
Br 2i 0.565 0.360 0.640
Br 2i 0.724 0.457 0.469
Br 2i 0.603 0.245 0.820
Br 2i 0.900 0.253 0.177
Br 2i 0.871 0.379 0.995
Br 2i 0.008 0.282 0.532
Br 2i 0.165 0.377 0.364
Gd has 7 Br at 2.82–3.02 Å; Ho has 6 Br at 2.75–2.81 Å; Sc has 6 Br at 2.63–2.68 Å; Sn has 6 or 7 Br at 2.83–3.40 Å (uncounted ones from 3.41).
By those neighbours, the Gd polyhedra share edges with one another and form isolated groups; the Ho polyhedra share edges with one another and form isolated groups; the Sc polyhedra share edges with one another and form isolated groups; the Sn polyhedra share edges with one another and form isolated groups. All the bonds between cations and anions together form sheets.

A calculation below may use another cell or other axes, or relax the structure again.

## Native point defects in polymorph F1 of GdHoScSnBr₁₁

### The set-up

The host is state F1-1, which belongs to polymorph F1. Its space group is P-1, with 60 atoms in its smallest cell. Only one of the polymorph's orderings was used, and it stands for orderings with 44% of the weight at 300 K.

Each defect is put in a supercell of 120 atoms, whose edges are 13.49, 15.45 and 18.13 Å and whose angles are 93.2°, 97.9° and 97.3°. A defect lies 13.49 Å from its nearest image. The supercell's vectors are the rows (2, 0, 0), (0, 1, 0) and (0, 0, 1) in the small cell's. The cell is held at the perfect crystal's size and shape, as suits a dilute defect, and all the atoms move, with no symmetry imposed.

The energies are from VASP in r²SCAN+rVV10, with plane waves to 420 eV and lighter PAW datasets than the crystal's own relaxation had, as is usual for supercells. The supercell has one k-point, (0.230, 0.270, −0.208), chosen so that the waves of the shortest lattice vectors are small there, which is meant to average a defect level's dispersion. A second point, (0.147, 0.520, 0.500), is used to measure the error of that choice. VASP's output for the small cell, with these settings, ended as follows.

```
       N       E                     dE             d eps       ncg     rms          rms(c)
...
DAV:  28    -0.111610804452E+04   -0.11579E-02   -0.61419E-03 30135   0.262E-01    0.113E+01
DAV:  29    -0.111610855811E+04   -0.51359E-03   -0.10198E-03 30480   0.997E-02    0.111E+01
DAV:  30    -0.111610594404E+04    0.26141E-02   -0.11674E-02 26415   0.320E-01    0.304E+00
DAV:  31    -0.111610615974E+04   -0.21570E-03   -0.47541E-03 26460   0.133E-01    0.168E+00
DAV:  32    -0.111610602102E+04    0.13872E-03   -0.40366E-04 25065   0.608E-02    0.161E+00
DAV:  33    -0.111610545525E+04    0.56576E-03   -0.14701E-03 29085   0.124E-01    0.755E-01
DAV:  34    -0.111610546901E+04   -0.13763E-04   -0.49831E-04 24435   0.455E-02    0.785E-01
DAV:  35    -0.111610545618E+04    0.12835E-04   -0.28680E-05 11790   0.312E-02
   1 F= -.11161055E+04 E0= -.11161055E+04  d E =-.204394E-19  mag=     0.0000

  free  energy   TOTEN  =     -1116.10545618 eV
  energy  without entropy=    -1116.10545618  energy(sigma->0) =    -1116.10545618
```

The perfect supercell's runs took 374 min of wall time on 16 CPU cores. VASP's last iterations for it, and its energy in eV, were these.

```
       N       E                     dE             d eps       ncg     rms          rms(c)
...
DAV:   9    -0.223223647999E+04    0.63702E-03   -0.82520E-03  3240   0.406E-01    0.484E-01
DAV:  10    -0.223223585402E+04    0.62596E-03   -0.20471E-03  1808   0.311E-01    0.361E-01
DAV:  11    -0.223223553370E+04    0.32033E-03   -0.12781E-03  1472   0.228E-01    0.281E-01
DAV:  12    -0.223223509678E+04    0.43691E-03   -0.59526E-04  1224   0.241E-01    0.166E-01
DAV:  13    -0.223223498113E+04    0.11565E-03   -0.42383E-03  2304   0.245E-01    0.928E-02
DAV:  14    -0.223223496182E+04    0.19314E-04   -0.52013E-04  1208   0.252E-01
   1 F= -.22322350E+04 E0= -.22322350E+04  d E =-.161046E-47  mag=     0.0000

  free  energy   TOTEN  =     -2232.23496182 eV
  energy  without entropy=    -2232.23496182  energy(sigma->0) =    -2232.23496182
```

With the second sampling of k, which measures the error of the first, it gave this.

```
   1 F= -.22322211E+04 E0= -.22322211E+04  d E =-.390875E-17  mag=    -0.0000
```

Its levels round the gap, in eV, were these.

```
 spin component 1
 k-point     1 :       0.2300    0.2700   -0.2080
  band No.  band energies     occupation
    511       0.5327      1.00000
    512       0.6268      1.00000
    513       0.7730      1.00000
    514       0.8014      1.00000
    515       0.8183      1.00000
    516       0.8213      1.00000
    517       3.0009      0.00000
    518       3.0529      0.00000
    519       3.1411      0.00000
    520       3.1588      0.00000
    521       3.1897      0.00000
    522       3.2191      0.00000
 spin component 2
 k-point     1 :       0.2300    0.2700   -0.2080
  band No.  band energies     occupation
    511       0.5328      1.00000
    512       0.6269      1.00000
    513       0.7728      1.00000
    514       0.8014      1.00000
    515       0.8183      1.00000
    516       0.8213      1.00000
    517       3.0008      0.00000
    518       3.0528      0.00000
    519       3.1411      0.00000
    520       3.1588      0.00000
    521       3.1897      0.00000
    522       3.2190      0.00000
```

It printed this electrostatic potential at each atom, as an electron's energy in eV. Its atoms are Sc 1 to 8, Br 9 to 96, Sn 97 to 104, Gd 105 to 112 and Ho 113 to 120.

```
       1 -54.9797       2 -54.9515       3 -54.9796       4 -54.9542       5 -54.9797
       6 -54.9514       7 -54.9812       8 -54.9551       9 -68.5598      10 -68.7386
      11 -68.5345      12 -68.7345      13 -68.1972      14 -68.4051      15 -68.7314
      16 -68.7576      17 -68.5590      18 -68.5557      19 -68.2174      20 -68.5903
      21 -68.7430      22 -68.5176      23 -68.6238      24 -68.2100      25 -68.5659
      26 -68.8515      27 -68.7266      28 -68.5653      29 -68.4014      30 -68.2144
      31 -68.5147      32 -68.7284      33 -68.5951      34 -68.7366      35 -68.2118
      36 -68.4118      37 -68.7571      38 -68.7343      39 -68.5690      40 -68.5585
      41 -68.2118      42 -68.5338      43 -68.6216      44 -68.5628      45 -68.7391
      46 -68.2200      47 -68.5495      48 -68.7253      49 -68.8529      50 -68.5582
      51 -68.3985      52 -68.1988      53 -68.5623      54 -68.7396      55 -68.5363
      56 -68.7349      57 -68.2044      58 -68.4045      59 -68.7318      60 -68.7581
      61 -68.5593      62 -68.5571      63 -68.2190      64 -68.5939      65 -68.7420
      66 -68.5191      67 -68.6242      68 -68.2104      69 -68.5638      70 -68.8531
      71 -68.7277      72 -68.5658      73 -68.4072      74 -68.2133      75 -68.5136
      76 -68.7277      77 -68.5935      78 -68.7368      79 -68.2160      80 -68.4072
      81 -68.7566      82 -68.7353      83 -68.5688      84 -68.5600      85 -68.2148
      86 -68.5335      87 -68.6217      88 -68.5644      89 -68.7377      90 -68.2214
      91 -68.5471      92 -68.7235      93 -68.8543      94 -68.5580      95 -68.4045
      96 -68.2008      97-110.7587      98-110.7622      99-110.7618     100-110.7568
     101-110.7608     102-110.7623     103-110.7639     104-110.7595     105 -51.5934
     106 -51.6056     107 -51.6029     108 -51.5968     109 -51.5960     110 -51.6068
     111 -51.6050     112 -51.5989     113 -40.3544     114 -40.3433     115 -40.3503
     116 -40.3428     117 -40.3552     118 -40.3431     119 -40.3500     120 -40.3438
```

With these settings the largest force in the small cell was 0.066 eV/Å, so its atoms were relaxed again, which left 0.014 eV/Å on a 4×2×2 mesh. All the work on the small cell took 99 min of wall time on 60 CPU cores. The perfect supercell's energy is −2232.2350 eV, or −18.6020 eV per atom, against −1116.1055/60 = −18.6018 from the small cell on that mesh. Defects are compared with the perfect supercell, and the second sampling shows how much of that difference cancels. The 4f electrons of Ho are held in the core. The ions' moments start with 2 Gd up and 2 Gd down in the cell of 60 atoms, an order taken from the study of its magnetism. A Hubbard term is added, with U − J = 5.2 eV on the f shell of Gd (from linear response), in the crystal and in every phase that holds that element.

A defect's formation energy is

E_f = E_defect − E_perfect + E_corr − Σ n_i μ_i + q (E_v + E_F),

where n_i atoms of element i are added from a reservoir at the chemical potential μ_i, q is the defect's charge, E_v is the top of the valence band, E_F is the Fermi level above it, and E_corr removes what the charge owes to the cell's finite size. The sections that follow find each term.

### The band edges and the screening

These are the small cell's levels, in eV, at the k-points that hold the valence band's top and the conduction band's bottom.

```
 spin component 1
 k-point     1 :       0.0000    0.0000    0.0000
  band No.  band energies     occupation
    255       0.2739      1.00000
    256       0.5579      1.00000
    257       0.9226      1.00000
    258       0.9434      1.00000
    259       3.0807      0.00000
    260       3.1199      0.00000
    261       3.1889      0.00000

 spin component 1
 k-point    12 :       0.5000    0.5000    0.5000
  band No.  band energies     occupation
    256       0.4847      1.00000
    257       0.7777      1.00000
    258       0.7996      1.00000
    259       2.9747      0.00000
    260       3.0357      0.00000
    261       3.1914      0.00000
    262       3.3360      0.00000
```

In the small cell the valence band's top is at 0.943 eV and the conduction band's bottom at 2.975 eV, from the cell's mean electrostatic potential. That is a gap of 2.03 eV with the Hubbard term, against 2.08 eV with the fuller PAW datasets and cutoff of the crystal's own relaxation and no such term, where the spins were also parallel.

The edges aren't shifted to a hybrid functional's here, so E_v = 0.943 eV and the gap of 2.03 eV are those of r²SCAN+rVV10+U. The calculation of the optical properties, which has its error bar, gave this polymorph an HSE06 gap of 2.86 eV, 0.83 eV wider than the one used here. So a level's distance from an edge may be off by about that much, and the free carriers are probably overcounted.

A charged defect is screened by both the electrons and the relaxed ions, so its correction needs the static permittivity.

The tensor is the one that DFT gave for this polymorph's dielectric response, and its principal values are 4.7, 13.4 and 15.3.

| Static permittivity | x | y | z |
|---|---|---|---|
| x | 5.73 | 2.88 | −1.09 |
| y | 2.88 | 14.47 | 0.17 |
| z | −1.09 | 0.17 | 13.28 |

### The chemical potentials

The potentials must add up to the crystal's energy, and mustn't be so high that another phase would grow instead. From the competing phases that the structure search had relaxed in its learned potential, those that bound this region were picked, with the pure elements, and calculated with the supercells' settings. Each takes the form that that potential puts lowest at 0 K, or a nearly equal one, so molecular elements are solids or lone molecules with no thermal energy. A U suits ions and not metals, so the pure metals that have one, and their alloys, may be far too high, the more so if they ran without moments. That shifts their Δμ and every value against the pure elements, but cancels under any condition that those phases don't bound. A phase whose cell had already been relaxed in DFT, for the crystal's stability, keeps that cell, and only its atoms move.

VASP's last line for each phase is this, with the cell that it's for.

```
Br8Sn4          1 F= -.21185070E+03 E0= -.21185070E+03  d E =-.162765E-13
Sn4Br16         1 F= -.32127575E+03 E0= -.32127575E+03  d E =-.139019E-37
Ho2             1 F= -.65273539E+02 E0= -.65267176E+02  d E =-.127257E-01
Sc2             1 F= -.22176617E+02 E0= -.22167496E+02  d E =-.182422E-01
Gd2             1 F= -.80743065E+02 E0= -.80741029E+02  d E =-.407339E-02  mag=    15.8933
Br6Ho2          1 F= -.16066246E+03 E0= -.16066246E+03  d E =-.445359E-16
Sc2Br6          1 F= -.11623619E+03 E0= -.11623619E+03  d E =-.124244E-42
Br4             1 F= -.52251281E+02 E0= -.52251281E+02  d E =-.799729E-36
Sn2             1 F= -.48676828E+02 E0= -.48676575E+02  d E =-.505333E-03
```

A phase's energy is its E0 over its atoms, and its formation energy is that less the pure elements' in the same proportions. For the crystal that is −18.6018 − (0.0667 × (−40.3705) + 0.0667 × (−32.6336) + 0.0667 × (−11.0837) + 0.0667 × (−24.3383) + 0.7333 × (−13.0628)) = −1.794 eV per atom.

| Phase | Space group | Energy (eV/atom) | Formation energy (eV/atom) | In the learned potential | Source | Wall time |
|---|---|---|---|---|---|---|
| SnBr₂ | Pnma | −17.6542 | −0.833 | −0.846 | DFT | 2 min on 16 CPU cores, with the cell held |
| SnBr₄ | P2_1/c | −16.0638 | −0.746 | −0.775 | DFT | 8 min on 60 CPU cores, with the cell's relaxation |
| Ho | P6_3/mmc | −32.6336 | 0.000 | 0.000 | DFT | 1 min on 16 CPU cores, with the cell's relaxation |
| Sc | P6_3/mmc | −11.0837 | 0.000 | 0.000 | DFT | 2 min on 16 CPU cores, with the cell's relaxation |
| Gd | P6_3/mmc | −40.3705 | 0.000 | 0.000 | DFT | 6 min on 16 CPU cores, with the cell's relaxation |
| HoBr₃ | C2/m | −20.0828 | −2.127 | −2.136 | DFT | 2 min on 16 CPU cores, with the cell held |
| ScBr₃ | R-3 | −14.5295 | −1.961 | −1.967 | DFT | 4 min on 60 CPU cores, with the cell's relaxation |
| Br | Cmce | −13.0628 | 0.000 | 0.000 | DFT | 4 min on 16 CPU cores, with the cell's relaxation |
| Sn | Fd-3m | −24.3383 | 0.000 | 0.000 | DFT | 2 min on 16 CPU cores, with the cell's relaxation |
| GdHoScSnBr₁₁ | P-1 | −18.6018 | −1.794 |  | DFT |  |

A choice has to be made, and the one made here is to raise every other phase by those 24 meV per atom. The crystal then just touches that mixture, and the potentials can move only as far as the mixture's own can. This describes a metastable crystal that is kept from splitting, and a potential can exceed its pure element's by that much.

Writing Δμ for a potential less the pure element's, the crystal requires 0.0667 Δμ(Gd) + 0.0667 Δμ(Ho) + 0.0667 Δμ(Sc) + 0.0667 Δμ(Sn) + 0.7333 Δμ(Br) = −1.794 eV. The region's corners are these, in eV.

| Δμ(Gd) | Δμ(Ho) | Δμ(Sc) | Δμ(Sn) | Δμ(Br) | Phases that it touches |
|---|---|---|---|---|---|

Two conditions are followed in full, each the mean of the corners at one extreme.

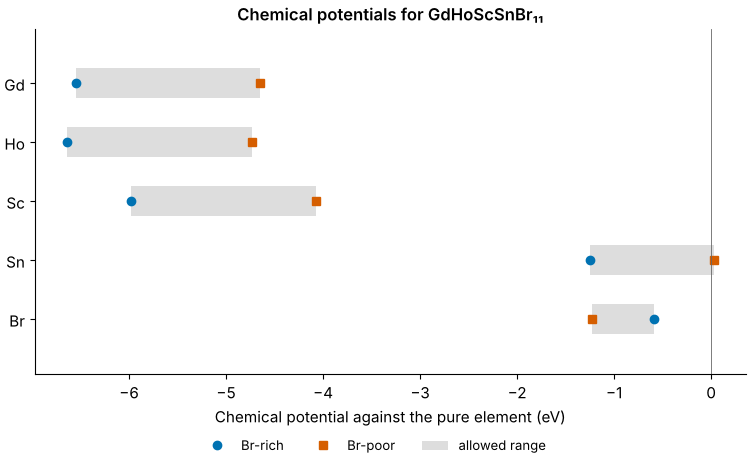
The range over which each element's chemical potential can vary, and its values under the two conditions that are used. The ranges aren't independent, since the potentials must add up to the crystal's own energy.

### Choosing each defect's site

The small cell has 30 distinct sites, and the widest corners of the atoms' Voronoi cells give 8 distinct voids. Its vectors are (6.743, −0.010, 0.006), (−1.931, 15.334, −0.007) and (−2.514, −1.314, 17.912) Å.

| Site | Fractional coordinates | In the small cell | Nearest atom (Å) |
|---|---|---|---|
| Gd1 | 0.279 0.799 0.379 | 2 |  |
| Gd2 | 0.227 0.700 0.619 | 2 |  |
| Ho1 | 0.483 0.843 0.866 | 2 |  |
| Ho2 | 0.227 0.589 0.865 | 2 |  |
| Sc1 | 0.032 0.662 0.138 | 2 |  |
| Sc2 | 0.274 0.905 0.139 | 2 |  |
| Sn1 | 0.440 0.951 0.614 | 2 |  |
| Sn2 | 0.060 0.549 0.386 | 2 |  |
| Br1 | 0.164 0.931 0.271 | 2 |  |
| Br2 | 0.664 0.573 0.098 | 2 |  |
| Br3 | 0.571 0.797 0.726 | 2 |  |
| Br4 | 0.858 0.946 0.902 | 2 |  |
| Br5 | 0.671 0.878 0.365 | 2 |  |
| Br6 | 0.512 0.783 0.531 | 2 |  |
| Br7 | 0.634 0.999 0.184 | 2 |  |
| Br8 | 0.852 0.488 0.816 | 2 |  |
| Br9 | 0.383 0.879 0.005 | 2 |  |
| Br10 | 0.222 0.956 0.467 | 2 |  |
| Br11 | 0.069 0.859 0.641 | 2 |  |
| Br12 | 0.936 0.703 0.270 | 2 |  |
| Br13 | 0.917 0.811 0.091 | 2 |  |
| Br14 | 0.343 0.567 0.726 | 2 |  |
| Br15 | 0.604 0.686 0.912 | 2 |  |
| Br16 | 0.435 0.640 0.360 | 2 |  |
| Br17 | 0.276 0.543 0.532 | 2 |  |
| Br18 | 0.397 0.755 0.180 | 2 |  |
| Br19 | 0.100 0.747 0.823 | 2 |  |
| Br20 | 0.129 0.621 0.006 | 2 |  |
| Br21 | 0.991 0.718 0.468 | 2 |  |
| Br22 | 0.835 0.623 0.636 | 2 |  |
| void 1 | 0.295 0.474 0.048 | 2 | 2.76 |
| void 2 | 0.268 0.354 0.222 | 2 | 2.76 |
| void 3 | 0.239 0.027 0.958 | 2 | 2.74 |
| void 4 | 0.225 0.153 0.779 | 2 | 2.74 |
| void 5 | 0.857 0.879 0.507 | 2 | 2.7 |
| void 6 | 0.648 0.623 0.494 | 2 | 2.7 |
| void 7 | 0.455 0.277 0.947 | 2 | 2.68 |
| void 8 | 0.531 0.581 0.230 | 2 | 2.67 |

Every vacancy, interstitial and antisite was first relaxed, shaken and neutral, in the potential PET-OMat, with the far atoms held, and the lowest site of each kind went on to DFT. Cations and anions were put on one another's sites only where their electronegativities are close. Such a potential knows no charge states, so a charged defect may prefer another site. The table gives the energy that it returned for each, in eV, with a star where the relaxation hadn't ended. The perfect supercell's was −564.778.

| Defect | Sites | Chosen |
|---|---|---|
| Gd vacancy | Gd1 −543.065; Gd2 −543.073 | Gd2 |
| Gd interstitial | void 1 −579.899; void 2 −580.256; void 3 −579.893; void 4 −580.367; void 5 −581.282; void 6 −581.269; void 7 −579.881; void 8 −580.325 | void 5 |
| Gd-on-Ho antisite | Ho1 −574.368; Ho2 −574.365 | Ho1 |
| Gd-on-Sc antisite | Sc1 −573.195; Sc2 −573.173 | Sc1 |
| Gd-on-Sn antisite | Sn1 −579.158; Sn2 −579.148 | Sn1 |
| Ho vacancy | Ho1 −552.698; Ho2 −552.726 | Ho2 |
| Ho interstitial | void 1 −570.083; void 2 −570.531; void 3 −570.122; void 4 −570.672; void 5 −571.660; void 6 −571.651; void 7 −570.123; void 8 −570.597 | void 5 |
| Ho-on-Gd antisite | Gd1 −555.109; Gd2 −555.101 | Gd1 |
| Ho-on-Sc antisite | Sc1 −563.638; Sc2 −563.625 | Sc1 |
| Ho-on-Sn antisite | Sn1 −569.428; Sn2 −569.418 | Sn1 |
| Sc vacancy | Sc1 −551.466; Sc2 −551.500 | Sc2 |
| Sc interstitial | void 1 −571.614; void 2 −571.976; void 3 −571.667; void 4 −572.105; void 5 −572.972; void 6 −572.965; void 7 −571.698; void 8 −571.996 | void 5 |
| Sc-on-Gd antisite | Gd1 −555.923; Gd2 −555.913 | Gd1 |
| Sc-on-Ho antisite | Ho1 −565.822; Ho2 −565.827 | Ho2 |
| Sc-on-Sn antisite | Sn1 −570.221; Sn2 −570.203 | Sn1 |
| Sn vacancy | Sn1 −558.637; Sn2 −558.619 | Sn1 |
| Sn interstitial | void 1 −566.832; void 2 −567.128; void 3 −566.770; void 4 −567.127; void 5 −567.716; void 6 −567.702; void 7 −566.726; void 8 −567.117 | void 5 |
| Sn-on-Gd antisite | Gd1 −549.749; Gd2 −549.725 | Gd1 |
| Sn-on-Ho antisite | Ho1 −559.605; Ho2 −559.596 | Ho1 |
| Sn-on-Sc antisite | Sc1 −558.326; Sc2 −558.288 | Sc1 |
| Br vacancy | Br1 −561.188; Br2 −560.764; Br3 −561.150; Br4 −560.741; Br5 −561.586; Br6 −561.666; Br7 −560.803; Br8 −560.812; Br9 −561.193; Br10 −561.623; Br11 −561.601; Br12 −561.171; Br13 −560.909; Br14 −561.157; Br15 −560.809; Br16 −561.603; Br17 −561.624; Br18 −560.892; Br19 −560.783; Br20 −561.184; Br21 −561.650; Br22 −561.581 | Br6 |
| Br interstitial | void 1 −564.973; void 2 −564.683*; void 3 −565.241; void 4 −564.312*; void 5 −564.340; void 6 −564.269*; void 7 −565.120; void 8 −563.985* | void 3 |

Together these 94 relaxations took 2 min of wall time on 60 CPU cores.

### How a charged supercell is read

A charged supercell has a neutralising background, and its charge meets its own images. The correction is that of Kumagai and Oba: the energy of a point charge's lattice in the permittivity above is taken away, and so is q times the constant by which the potential at the far atoms differs from that point charge's. The scatter about that constant, to which strain, shifted layers and any carrier held far from the defect also add, goes into the error bar. One thing is added to their method. A host atom whose potential misses the far atoms' median by over 1.5 V, and five times their median miss, has usually changed its charge or its bonds. So it and its nearest neighbours aren't counted among the far atoms.

Each defect's orbitals are measured from the perfect supercell's highest filled level, 0.821 eV, after aligning the two cells' mean potentials. Those well inside its gap, which ends at 2.18 eV on this scale, are listed, with the last filled and first empty ones. That highest level isn't E_v, since the supercell's one k-point misses the true band edges. In the same functional those lie at 0.12 and 2.15 eV on this scale. Atoms are numbered as in each supercell.

An orbital spans 1/Σw² atoms, where w are its shares in the atoms' spheres. The perfect supercell's highest filled and lowest empty orbitals span 34.2 and 11.3. A carrier counts as gone to a band if its orbital spans over 40% as many atoms as that band's, and lies no more than 0.35 eV into the gap from it. If the orbital closely resembles the band's own, twice that depth is allowed. An orbital that spans at most 12 atoms, and is centred within 3.2 Å of the defect, always counts as the defect's own. So does one that is mostly on a single ion, or whose band's edge is itself a level of single ions.

### The defects, one by one

Each energy's error bar adds these in quadrature, in this order: its change with the second sampling of k, the charge times the scatter of the far atoms' potentials, and the energy that the optimiser still expected to gain, or that of the last three steps where a large force was left. The sum goes up to the next 0.01 eV, unless it's within 0.003 eV of the one below, and is never under 0.01 eV. In VASP's lines F is the free energy and E0 the energy without smearing, which is the one used, and the count of steps starts again whenever the program did. Each defect's first charges were guessed from its ions' nominal charges or valence electrons, and go up to three steps towards neutral or just past it. The cheaper defects at least got a further charge where the last was stable and wouldn't repel another carrier, or lost a carrier to a band, and some a second start where two charges had relaxed to different structures. Where a cation can lose or gain a lone pair, a charge two away from the nominal one was also started that way, though its carriers may have ended elsewhere, as its orbitals show. A transition level's error bar is found in the same way, from the difference of its two states' changes with k and from their other parts, over the change of charge.

The nominal charges, +3 for Gd, +3 for Ho, +3 for Sc, +2 for Sn and −1 for Br, balance the formula and choose the charges and dopants that are tried. They needn't be the ions' real ones.

#### The Gd vacancy, on site Gd2

##### Charge +1

VASP printed this energy after each step of the relaxation, in eV, and then these last iterations.

```
   1 F= -.21804716E+04 E0= -.21804680E+04  d E =-.716288E-02  mag=    -4.9666
   1 F= -.21825029E+04 E0= -.21825029E+04  d E =-.218250E+04  mag=    -6.9994
   2 F= -.21837279E+04 E0= -.21837279E+04  d E =-.218373E+04  mag=    -6.9985
   3 F= -.21841541E+04 E0= -.21841541E+04  d E =-.218415E+04  mag=    -6.9992
   4 F= -.21843446E+04 E0= -.21843446E+04  d E =-.218434E+04  mag=    -6.9996
   5 F= -.21844891E+04 E0= -.21844891E+04  d E =-.218449E+04  mag=    -6.9993
   6 F= -.21845319E+04 E0= -.21845319E+04  d E =-.218453E+04  mag=    -7.0005
   7 F= -.21845498E+04 E0= -.21845498E+04  d E =-.218455E+04  mag=    -7.0002
   8 F= -.21845616E+04 E0= -.21845616E+04  d E =-.218456E+04  mag=    -6.9997
   9 F= -.21845478E+04 E0= -.21845478E+04  d E =-.218455E+04  mag=    -6.9996
  10 F= -.21837673E+04 E0= -.21837673E+04  d E =-.218377E+04  mag=    -7.0000
  11 F= -.21845176E+04 E0= -.21845176E+04  d E =-.218452E+04  mag=    -7.0001
  12 F= -.21845491E+04 E0= -.21845491E+04  d E =-.218455E+04  mag=    -7.0000
  13 F= -.21845544E+04 E0= -.21845544E+04  d E =-.218455E+04  mag=    -7.0000
  14 F= -.21845618E+04 E0= -.21845618E+04  d E =-.218456E+04  mag=    -7.0000
  15 F= -.21845712E+04 E0= -.21845712E+04  d E =-.218457E+04  mag=    -7.0000
  16 F= -.21845816E+04 E0= -.21845816E+04  d E =-.218458E+04  mag=    -7.0000
  17 F= -.21845862E+04 E0= -.21845862E+04  d E =-.218459E+04  mag=    -7.0000
  18 F= -.21845889E+04 E0= -.21845889E+04  d E =-.218459E+04  mag=    -7.0000
  19 F= -.21845888E+04 E0= -.21845888E+04  d E =-.218459E+04  mag=    -7.0000
  20 F= -.21845909E+04 E0= -.21845909E+04  d E =-.218459E+04  mag=    -7.0000
  21 F= -.21845933E+04 E0= -.21845933E+04  d E =-.218459E+04  mag=    -7.0000
  22 F= -.21845927E+04 E0= -.21845927E+04  d E =-.218459E+04  mag=    -7.0000
  23 F= -.21845939E+04 E0= -.21845939E+04  d E =-.218459E+04  mag=    -7.0000
   1 F= -.21845944E+04 E0= -.21845944E+04  d E =-.313402E-17  mag=    -7.0000

       N       E                     dE             d eps       ncg     rms          rms(c)
...
DAV:   7    -0.218460242418E+04   -0.50309E-03   -0.19611E-02  4005   0.590E-01    0.112E+00
DAV:   8    -0.218460034718E+04    0.20770E-02   -0.58692E-03  2910   0.338E-01    0.992E-01
DAV:   9    -0.218459791678E+04    0.24304E-02   -0.40295E-03  2925   0.266E-01    0.746E-01
DAV:  10    -0.218459555094E+04    0.23658E-02   -0.37729E-03  2775   0.279E-01    0.515E-01
DAV:  11    -0.218459462841E+04    0.92253E-03   -0.48573E-03  3255   0.251E-01    0.415E-01
DAV:  12    -0.218459440929E+04    0.21912E-03   -0.94806E-04  1665   0.195E-01
   1 F= -.21845944E+04 E0= -.21845944E+04  d E =-.313402E-17  mag=    -7.0000

  free  energy   TOTEN  =     -2184.59440929 eV
  energy  without entropy=    -2184.59440929  energy(sigma->0) =    -2184.59440929
```

It has 4 holes more than the nominal charges would give. It started from the perfect crystal's positions, with the bonds round one or two ions bent to hold the extra charge, slightly shaken. In 25 steps F fell by 4.12 eV, E0 ended at −2184.5944 eV, and the largest force ended at 0.071 eV/Å. The cell's moment is −7.00 μB, against 0.00 without the defect. The relaxation and the second sampling of k took 240 min of wall time on 60 CPU cores.

Its atoms are Sc 1 to 8, Br 9 to 96, Sn 97 to 104, Gd 105 to 111 and Ho 112 to 119. These are the relaxed atoms nearest to the defect, and any others that moved far, with the moments that VASP found in their spheres.

| Atom | From the defect (Å) | Offset x, y, z (Å) | Moved (Å) | Moment (μB) |
|---|---|---|---|---|
| Br74 | 2.88 | −2.57 −1.26 0.32 | 0.07 | 0.11 |
| Br19 | 2.88 | −1.45 2.48 0.22 | 0.19 | 0.00 |
| Br25 | 2.91 | 0.87 −2.36 −1.47 | 0.10 | 0.03 |
| Br14 | 2.92 | 1.87 1.43 −1.71 | 0.20 | −0.01 |
| Br73 | 3.26 | −1.28 0.34 −2.98 | 0.32 | −0.14 |
| Br22 | 3.33 | 0.66 −2.68 1.87 | 0.52 | 0.08 |
| Br11 | 3.40 | 1.95 2.23 1.67 | 0.92 | 0.00 |
| Sn97 | 3.53 | 0.77 3.42 −0.48 | 0.62 | 0.00 |
| Sn103 | 3.72 | −1.37 −3.46 −0.06 | 0.36 | 0.27 |
| Br27 | 3.84 | −1.42 0.48 3.53 | 0.13 | 0.00 |
| Sn98 | 4.32 | −0.19 −2.00 −3.83 | 0.33 | −0.27 |
| Br30 | 4.37 | 4.18 −1.22 0.30 | 0.03 | −0.02 |
| Ho113 | 4.76 | −0.40 −2.02 4.30 | 0.12 | 0.00 |
| Ho112 | 4.77 | 0.77 2.00 4.26 | 0.22 | 0.00 |
| Gd105 | 4.97 | 0.70 1.78 −4.59 | 0.32 | 6.82 |
| Br23 | 5.23 | 1.90 −0.50 4.84 | 0.44 | 0.01 |
| Br52 | 5.87 | 0.04 5.86 0.36 | 0.62 | 0.01 |
| Br47 | 5.90 | 3.01 4.89 −1.34 | 0.59 | 0.01 |

VASP's levels round the last filled one were these, in eV.

```
 spin component 1
 k-point     1 :       0.2300    0.2700   -0.2080
  band No.  band energies     occupation
    498       0.3006      1.00000
    499       0.3945      1.00000
    500       0.4596      1.00000
    501       0.5921      1.00000
    502       0.6418      1.00000
    503       0.8420      1.00000
    504       1.3197      0.00000
    505       1.8860      0.00000
    506       2.9898      0.00000
    507       3.0607      0.00000
    508       3.1272      0.00000
    509       3.1747      0.00000
 spin component 2
 k-point     1 :       0.2300    0.2700   -0.2080
  band No.  band energies     occupation
    505       0.2918      1.00000
    506       0.3953      1.00000
    507       0.4439      1.00000
    508       0.5964      1.00000
    509       0.6317      1.00000
    510       0.7627      1.00000
    511       1.3290      0.00000
    512       1.8797      0.00000
    513       2.9902      0.00000
    514       3.0604      0.00000
    515       3.1274      0.00000
    516       3.1748      0.00000
```

The mean potential at the atoms differs from the perfect cell's so that +0.123 eV is added to each, and the perfect cell's highest filled level, 0.821 eV, is taken away. The shares are from VASP's projections on the atoms.

| Spin | Band | Level (eV) | Filling | Atoms spanned | Largest shares |
|---|---|---|---|---|---|
| up | 503 | 0.14 | 1.00 | 6.8 | Sn103 30%, Br85 12%, Br74 11% |
| up | 504 | 0.62 | 0.00 | 5.1 | Sn98 37%, Br73 15%, Br35 14% |
| up | 505 | 1.19 | 0.00 | 5.1 | Sn97 38%, Br52 11%, Br14 11% |
| down | 510 | 0.07 | 1.00 | 7.9 | Sn98 28%, Br73 13%, Br35 12% |
| down | 511 | 0.63 | 0.00 | 5.4 | Sn103 36%, Br74 14%, Br85 12% |
| down | 512 | 1.18 | 0.00 | 5.3 | Sn97 37%, Br52 11%, Br19 10% |

VASP's potentials at the atoms were these, in eV.

```
       1 -54.9526       2 -55.0712       3 -54.9778       4 -54.9056       5 -54.9969
       6 -54.9864       7 -54.9217       8 -54.9611       9 -68.7816      10 -68.7390
      11 -68.8707      12 -68.6839      13 -68.3651      14 -68.8187      15 -68.8396
      16 -68.7727      17 -68.5971      18 -69.1472      19 -68.4453      20 -68.6403
      21 -68.7306      22 -68.4894      23 -68.6549      24 -68.9132      25 -69.0025
      26 -68.9997      27 -68.6062      28 -68.5485      29 -68.5036      30 -68.2748
      31 -68.5529      32 -68.8029      33 -68.5578      34 -68.6221      35 -68.7923
      36 -68.5338      37 -68.7125      38 -68.6806      39 -68.5483      40 -68.6840
      41 -68.3321      42 -68.8025      43 -68.6532      44 -68.5097      45 -68.7015
      46 -68.5297      47 -69.0574      48 -68.7561      49 -68.8476      50 -68.5518
      51 -68.5732      52 -69.0195      53 -68.5973      54 -68.7560      55 -68.5779
      56 -68.7301      57 -68.3242      58 -68.4891      59 -68.7338      60 -68.6756
      61 -68.5438      62 -68.6796      63 -68.3108      64 -68.6335      65 -68.7640
      66 -68.5621      67 -68.6182      68 -68.3287      69 -68.6693      70 -68.8607
      71 -68.7487      72 -68.5720      73 -68.7187      74 -68.2229      75 -68.5642
      76 -68.7313      77 -68.6159      78 -68.7322      79 -68.3209      80 -68.5716
      81 -68.7605      82 -68.7350      83 -68.5074      84 -69.1246      85 -68.5818
      86 -68.6171      87 -68.6044      88 -68.5886      89 -68.7079      90 -68.3813
      91 -68.6760      92 -68.7671      93 -68.8260      94 -68.5390      95 -68.5223
      96 -68.2854      97-112.2365      98-111.5694      99-110.9691     100-111.1270
     101-110.8907     102-110.8670     103-111.4574     104-110.9326     105 -51.8792
     106 -51.8139     107 -51.9088     108 -51.6964     109 -51.6898     110 -51.8226
     111 -51.7413     112 -40.4792     113 -40.3033     114 -40.3955     115 -40.3879
     116 -40.3698     117 -40.3576     118 -40.3679     119 -40.3232
```

The point-charge model gives +0.133 eV for the images. Beyond 6.74 Å the 75 far atoms' potentials differ from the model's by +0.091 V, with a scatter of 0.093 V. So E_corr = 0.133 − (+1)(0.091) = +0.042 eV.

E_defect − E_perfect = −2184.5944 − (−2232.2350) = 47.641 eV.

With the second sampling of k the same atoms gave this.

```
   1 F= -.21845603E+04 E0= -.21845603E+04  d E =-.109635E-27  mag=    -5.0000
```

There the difference is −2184.5603 − (−2232.2211) = 47.661 eV. The error bar is √(0.020² + 0.093² + 0.002²), which is rounded to 0.10 eV.

Against the pure elements, with E_F = 0, E_f = 47.641 + (0.042) + (−40.371) + (+1)(0.943) = 8.26 ± 0.10 eV. It becomes 8.26 + (−6.55) = 1.71 eV when Br-rich and 8.26 + (−4.65) = 3.61 eV when Br-poor.

##### Charge 0

VASP printed this energy after each step of the relaxation, in eV, and then these last iterations.

```
   1 F= -.21814904E+04 E0= -.21814861E+04  d E =-.861539E-02  mag=    -6.0009
   1 F= -.21827886E+04 E0= -.21827832E+04  d E =-.109618E-01  mag=    -4.9670
   1 F= -.21830868E+04 E0= -.21830829E+04  d E =-.775815E-02  mag=    -8.1824
   1 F= -.21833364E+04 E0= -.21833364E+04  d E =-.128455E-16  mag=    -7.9993
   1 F= -.21834257E+04 E0= -.21834257E+04  d E =-.560284E-15  mag=    -8.0000
   1 F= -.21835188E+04 E0= -.21835188E+04  d E =-.962801E-20  mag=    -8.0000
   1 F= -.21835299E+04 E0= -.21835299E+04  d E =-.263781E-13  mag=    -7.9996
   1 F= -.21835541E+04 E0= -.21835541E+04  d E =-.804321E-18  mag=    -8.0000
   1 F= -.21835551E+04 E0= -.21835551E+04  d E =-.177016E-12  mag=    -8.0001
   1 F= -.21835654E+04 E0= -.21835654E+04  d E =-.276450E-12  mag=    -8.0000
   1 F= -.21835459E+04 E0= -.21835459E+04  d E =-.728688E-77  mag=    -8.0013
   1 F= -.21835723E+04 E0= -.21835723E+04  d E =-.303045E-18  mag=    -7.9999
   1 F= -.21835219E+04 E0= -.21835219E+04  d E =-.479672E-11  mag=    -8.0025
   1 F= -.21835696E+04 E0= -.21835696E+04  d E =-.179575E-14  mag=    -7.9966
   1 F= -.21835754E+04 E0= -.21835754E+04  d E =-.437506E-19  mag=    -8.0000
   1 F= -.21834825E+04 E0= -.21834825E+04  d E =-.219048E-29  mag=    -7.9908
   1 F= -.21835713E+04 E0= -.21835713E+04  d E =-.409706E-54  mag=    -8.0021
   1 F= -.21835773E+04 E0= -.21835773E+04  d E =-.334816E-31  mag=    -8.0000
   1 F= -.21835717E+04 E0= -.21835717E+04  d E =-.629125E-12  mag=    -7.9999

       N       E                     dE             d eps       ncg     rms          rms(c)
...
DAV:  14    -0.218357647718E+04    0.91039E-03   -0.14061E-02  3180   0.417E-01    0.780E-01
DAV:  15    -0.218357578378E+04    0.69340E-03   -0.51266E-03  2640   0.332E-01    0.546E-01
DAV:  16    -0.218357182273E+04    0.39610E-02   -0.16673E-02  3690   0.382E-01    0.497E-01
DAV:  17    -0.218357123267E+04    0.59006E-03   -0.13167E-02  3000   0.343E-01    0.308E-01
DAV:  18    -0.218357177921E+04   -0.54654E-03   -0.59495E-03  3060   0.222E-01    0.223E-01
DAV:  19    -0.218357171720E+04    0.62005E-04   -0.79464E-04  1380   0.166E-01
   1 F= -.21835717E+04 E0= -.21835717E+04  d E =-.629125E-12  mag=    -7.9999

  free  energy   TOTEN  =     -2183.57171720 eV
  energy  without entropy=    -2183.57171720  energy(sigma->0) =    -2183.57171720
```

It has 3 holes more than the nominal charges would give. It started from PET-OMat's structure, with the bonds round one or two ions bent to hold the extra charge, slightly shaken. In 19 steps F fell by 2.08 eV, E0 ended at −2183.5717 eV, and the largest force ended at 0.059 eV/Å. The cell's moment is −8.00 μB, against 0.00 without the defect. The relaxation and the second sampling of k took 175 min of wall time on 60 CPU cores.

Its atoms are Sc 1 to 8, Br 9 to 96, Sn 97 to 104, Gd 105 to 111 and Ho 112 to 119. These are the relaxed atoms nearest to the defect, and any others that moved far, with the moments that VASP found in their spheres.

| Atom | From the defect (Å) | Offset x, y, z (Å) | Moved (Å) | Moment (μB) |
|---|---|---|---|---|
| Br74 | 2.91 | −2.62 −1.23 0.28 | 0.10 | −0.10 |
| Br25 | 2.93 | 0.76 −2.33 −1.60 | 0.13 | −0.09 |
| Br19 | 2.94 | −1.54 2.49 0.27 | 0.19 | 0.00 |
| Br14 | 2.96 | 1.92 1.51 −1.67 | 0.18 | −0.01 |
| Br73 | 3.27 | −1.25 0.53 −2.97 | 0.29 | −0.02 |
| Br22 | 3.28 | 0.64 −2.64 1.84 | 0.50 | −0.07 |
| Br11 | 3.37 | 1.89 2.22 1.69 | 0.91 | 0.00 |
| Sn97 | 3.47 | 0.67 3.38 −0.46 | 0.67 | 0.00 |
| Sn103 | 3.64 | −1.37 −3.37 −0.26 | 0.49 | −0.28 |
| Br27 | 3.86 | −1.44 0.48 3.55 | 0.13 | 0.00 |
| Br30 | 4.33 | 4.14 −1.21 0.30 | 0.07 | −0.02 |
| Sn98 | 4.59 | −0.30 −1.92 −4.15 | 0.13 | 0.00 |
| Ho113 | 4.73 | −0.40 −2.03 4.25 | 0.17 | 0.00 |
| Ho112 | 4.79 | 0.75 1.99 4.29 | 0.20 | 0.00 |
| Br23 | 5.24 | 1.89 −0.50 4.86 | 0.42 | 0.00 |
| Br52 | 5.84 | 0.08 5.83 0.36 | 0.67 | 0.01 |
| Br47 | 6.03 | 3.08 4.99 −1.40 | 0.45 | 0.01 |
| Br41 | 6.26 | 2.90 −5.54 0.44 | 0.30 | 0.02 |

VASP's levels round the last filled one were these, in eV.

```
 spin component 1
 k-point     1 :       0.2300    0.2700   -0.2080
  band No.  band energies     occupation
    498       0.3355      1.00000
    499       0.4062      1.00000
    500       0.5122      1.00000
    501       0.5999      1.00000
    502       0.6590      1.00000
    503       0.8247      1.00000
    504       1.5615      0.00000
    505       1.8124      0.00000
    506       2.9436      0.00000
    507       3.0110      0.00000
    508       3.0772      0.00000
    509       3.1344      0.00000
 spin component 2
 k-point     1 :       0.2300    0.2700   -0.2080
  band No.  band energies     occupation
    506       0.4077      1.00000
    507       0.5059      1.00000
    508       0.5819      1.00000
    509       0.6542      1.00000
    510       0.8190      1.00000
    511       1.0165      1.00000
    512       1.7992      0.00000
    513       2.9455      0.00000
    514       3.0254      0.00000
    515       3.0808      0.00000
    516       3.1464      0.00000
    517       3.1893      0.00000
```

The mean potential at the atoms differs from the perfect cell's so that +0.107 eV is added to each, and the perfect cell's highest filled level, 0.821 eV, is taken away. The shares are from VASP's projections on the atoms.

| Spin | Band | Level (eV) | Filling | Atoms spanned | Largest shares |
|---|---|---|---|---|---|
| up | 503 | 0.11 | 1.00 | 9.2 | Sn98 24%, Br73 14%, Br35 12% |
| up | 504 | 0.85 | 0.00 | 5.3 | Sn103 36%, Br74 13%, Br85 12% |
| up | 505 | 1.10 | 0.00 | 5.3 | Sn97 37%, Br14 13%, Br52 12% |
| down | 510 | 0.10 | 1.00 | 9.6 | Sn98 23%, Br73 13%, Br35 13% |
| down | 511 | 0.30 | 1.00 | 6.3 | Sn103 32%, Br85 12%, Br74 11% |
| down | 512 | 1.08 | 0.00 | 5.1 | Sn97 37%, Br14 13%, Br52 13% |

E_defect − E_perfect = −2183.5717 − (−2232.2350) = 48.663 eV.

With the second sampling of k the same atoms gave this.

```
   1 F= -.21835477E+04 E0= -.21835477E+04  d E =-.214563E-15  mag=    -7.9995
```

There the difference is −2183.5477 − (−2232.2211) = 48.673 eV. The error bar is √(0.010² + 0.009²), which is rounded to 0.02 eV.

Against the pure elements, with E_F = 0, E_f = 48.663 + (−40.371) = 8.29 ± 0.02 eV. It becomes 8.29 + (−6.55) = 1.74 eV when Br-rich and 8.29 + (−4.65) = 3.65 eV when Br-poor.

##### Charge −1, started with one Sn oxidised by two

VASP printed this energy after each step of the relaxation, in eV, and then these last iterations.

```
   1 F= -.21799279E+04 E0= -.21799279E+04  d E =-.340253E-17  mag=    -7.0004
   1 F= -.21818565E+04 E0= -.21818565E+04  d E =-.176033E-28  mag=    -7.0000
   1 F= -.21821961E+04 E0= -.21821961E+04  d E =-.291735E-21  mag=    -7.0000
   1 F= -.21822477E+04 E0= -.21822477E+04  d E =-.167837E-11  mag=    -7.0000
   1 F= -.21822761E+04 E0= -.21822761E+04  d E =-.963197E-29  mag=    -7.0000
   1 F= -.21822787E+04 E0= -.21822787E+04  d E =-.200556E-21  mag=    -7.0000
   1 F= -.21822893E+04 E0= -.21822893E+04  d E =-.689142E-17  mag=    -7.0000
   1 F= -.21817214E+04 E0= -.21817214E+04  d E =-.689072E-12  mag=    -6.9952
   1 F= -.21822778E+04 E0= -.21822778E+04  d E =-.716328E-47  mag=    -7.0000
   1 F= -.21822896E+04 E0= -.21822896E+04  d E =-.558332E-42  mag=    -7.0000
   1 F= -.21821003E+04 E0= -.21821003E+04  d E =-.213694E-61  mag=    -7.0000
   1 F= -.21822933E+04 E0= -.21822933E+04  d E =-.103324E-44  mag=    -7.0068
   1 F= -.21822954E+04 E0= -.21822954E+04  d E =-.129912E-34  mag=    -7.0000
   1 F= -.21822924E+04 E0= -.21822924E+04  d E =-.326338E-29  mag=    -7.0000
   1 F= -.21822654E+04 E0= -.21822654E+04  d E =-.531325E-27  mag=    -7.0000
   1 F= -.21822883E+04 E0= -.21822883E+04  d E =-.136582E-22  mag=    -7.0000
   1 F= -.21822928E+04 E0= -.21822928E+04  d E =-.131596E-22  mag=    -7.0000

       N       E                     dE             d eps       ncg     rms          rms(c)
...
DAV:  11    -0.218229446772E+04    0.41370E-02   -0.55142E-02  3870   0.515E-01    0.379E-01
DAV:  12    -0.218229533693E+04   -0.86921E-03   -0.16384E-02  3390   0.365E-01    0.347E-01
DAV:  13    -0.218229361068E+04    0.17263E-02   -0.42984E-03  2670   0.270E-01    0.223E-01
DAV:  14    -0.218229204923E+04    0.15614E-02   -0.83529E-03  3180   0.292E-01    0.216E-01
DAV:  15    -0.218229274279E+04   -0.69356E-03   -0.77645E-03  2970   0.257E-01    0.120E-01
DAV:  16    -0.218229284971E+04   -0.10692E-03   -0.69303E-04  1365   0.188E-01
   1 F= -.21822928E+04 E0= -.21822928E+04  d E =-.131596E-22  mag=    -7.0000

  free  energy   TOTEN  =     -2182.29284971 eV
  energy  without entropy=    -2182.29284971  energy(sigma->0) =    -2182.29284971
```

It has 2 holes more than the nominal charges would give. It started from the atoms of charge −2, with that cation's neighbours drawn in. In 17 steps F fell by 2.36 eV, E0 ended at −2182.2928 eV, and the largest force ended at 0.099 eV/Å. The cell's moment is −7.00 μB, against 0.00 without the defect. The relaxation and the second sampling of k took 292 min of wall time on 60 CPU cores.

Its atoms are Sc 1 to 8, Br 9 to 96, Sn 97 to 104, Gd 105 to 111 and Ho 112 to 119. These are the relaxed atoms nearest to the defect, and any others that moved far, with the moments that VASP found in their spheres.

| Atom | From the defect (Å) | Offset x, y, z (Å) | Moved (Å) | Moment (μB) |
|---|---|---|---|---|
| Br25 | 2.87 | 0.84 −2.26 −1.55 | 0.05 | 0.00 |
| Br19 | 2.89 | −1.43 2.49 0.29 | 0.14 | 0.00 |
| Br14 | 2.92 | 1.91 1.46 −1.67 | 0.15 | −0.01 |
| Br74 | 2.93 | −2.68 −1.14 0.28 | 0.15 | 0.00 |
| Br22 | 3.16 | 0.89 −2.32 1.95 | 0.18 | 0.00 |
| Br73 | 3.27 | −1.29 0.53 −2.96 | 0.28 | −0.02 |
| Br11 | 3.41 | 1.95 2.20 1.73 | 0.90 | 0.00 |
| Sn97 | 3.54 | 0.76 3.43 −0.47 | 0.60 | 0.00 |
| Sn103 | 3.60 | −1.33 −3.35 0.02 | 0.50 | 0.00 |
| Br27 | 3.90 | −1.42 0.49 3.60 | 0.09 | 0.00 |
| Br30 | 4.44 | 4.25 −1.24 0.32 | 0.06 | −0.02 |
| Sn98 | 4.46 | −0.29 −1.99 −3.98 | 0.19 | 0.00 |
| Ho113 | 4.73 | −0.31 −2.00 4.28 | 0.17 | 0.00 |
| Ho112 | 4.78 | 0.78 1.99 4.28 | 0.21 | 0.00 |
| Br52 | 5.89 | 0.03 5.88 0.38 | 0.60 | 0.01 |
| Br38 | 5.90 | −0.19 4.54 3.77 | 0.30 | 0.00 |
| Br47 | 5.91 | 3.02 4.91 −1.31 | 0.56 | 0.01 |

VASP's levels round the last filled one were these, in eV.

```
 spin component 1
 k-point     1 :       0.2300    0.2700   -0.2080
  band No.  band energies     occupation
    499       0.4598      1.00000
    500       0.5488      1.00000
    501       0.6564      1.00000
    502       0.6908      1.00000
    503       1.0016      1.00000
    504       1.0984      1.00000
    505       1.8406      0.00000
    506       2.8783      0.00000
    507       2.9547      0.00000
    508       3.0115      0.00000
    509       3.0756      0.00000
    510       3.0991      0.00000
 spin component 2
 k-point     1 :       0.2300    0.2700   -0.2080
  band No.  band energies     occupation
    506       0.4608      1.00000
    507       0.5505      1.00000
    508       0.6494      1.00000
    509       0.6890      1.00000
    510       1.0038      1.00000
    511       1.1004      1.00000
    512       1.8321      0.00000
    513       2.8795      0.00000
    514       2.9559      0.00000
    515       3.0169      0.00000
    516       3.0836      0.00000
    517       3.1007      0.00000
```

The mean potential at the atoms differs from the perfect cell's so that +0.091 eV is added to each, and the perfect cell's highest filled level, 0.821 eV, is taken away. The shares are from VASP's projections on the atoms.

| Spin | Band | Level (eV) | Filling | Atoms spanned | Largest shares |
|---|---|---|---|---|---|
| up | 503 | 0.27 | 1.00 | 8.4 | Sn98 27%, Br73 13%, Br35 11% |
| up | 504 | 0.37 | 1.00 | 6.9 | Sn103 29%, Br74 17%, Br25 12% |
| up | 505 | 1.11 | 0.00 | 5.2 | Sn97 37%, Br14 11%, Br52 11% |
| down | 510 | 0.27 | 1.00 | 8.4 | Sn98 26%, Br73 13%, Br35 11% |
| down | 511 | 0.37 | 1.00 | 6.9 | Sn103 29%, Br74 17%, Br25 12% |
| down | 512 | 1.10 | 0.00 | 5.3 | Sn97 37%, Br14 11%, Br52 11% |

VASP's potentials at the atoms were these, in eV.

```
       1 -54.9865       2 -55.1381       3 -55.0830       4 -55.0110       5 -55.1160
       6 -55.0955       7 -54.9529       8 -55.0163       9 -68.8391      10 -68.9040
      11 -68.8495      12 -68.8122      13 -68.3841      14 -68.8272      15 -68.9832
      16 -68.9017      17 -68.6981      18 -69.1274      19 -68.4600      20 -68.7617
      21 -68.8894      22 -67.9491      23 -68.6885      24 -68.1942      25 -68.0091
      26 -69.0289      27 -68.6540      28 -68.5647      29 -68.5608      30 -68.3190
      31 -68.6521      32 -68.9353      33 -68.4919      34 -68.6897      35 -67.9588
      36 -68.0583      37 -68.7874      38 -68.8046      39 -68.6945      40 -68.7473
      41 -68.3596      42 -68.8909      43 -68.8312      44 -68.6344      45 -68.7836
      46 -68.5654      47 -69.0791      48 -68.9086      49 -68.9845      50 -68.7332
      51 -68.5826      52 -69.0512      53 -68.6919      54 -68.8231      55 -68.6251
      56 -68.8363      57 -68.2727      58 -68.4666      59 -68.8582      60 -68.7180
      61 -68.6830      62 -68.6371      63 -68.2596      64 -68.5891      65 -68.8761
      66 -68.6378      67 -68.7515      68 -68.3717      69 -68.7448      70 -69.0086
      71 -68.8595      72 -68.7192      73 -67.8919      74 -67.4001      75 -68.4361
      76 -68.8771      77 -68.7146      78 -68.8730      79 -68.3565      80 -68.6468
      81 -68.9211      82 -68.8271      83 -68.5501      84 -68.3276      85 -67.6641
      86 -68.5781      87 -68.7066      88 -68.6069      89 -68.8642      90 -68.2816
      91 -68.5862      92 -68.8154      93 -68.8697      94 -68.6369      95 -68.4318
      96 -68.2545      97-112.2634      98-110.4088      99-111.0253     100-111.1554
     101-110.8354     102-110.9335     103-110.2848     104-110.8162     105 -51.5872
     106 -51.8766     107 -51.9535     108 -51.7304     109 -51.7217     110 -51.5189
     111 -51.4662     112 -40.5139     113 -40.1863     114 -40.5301     115 -40.5160
     116 -40.4692     117 -40.4578     118 -40.4431     119 -40.3674
```

The point-charge model gives +0.133 eV for the images. Beyond 6.74 Å the 75 far atoms' potentials differ from the model's by +0.081 V, with a scatter of 0.095 V. So E_corr = 0.133 − (−1)(0.081) = +0.214 eV.

E_defect − E_perfect = −2182.2928 − (−2232.2350) = 49.942 eV.

With the second sampling of k the same atoms gave this.

```
   1 F= -.21822716E+04 E0= -.21822716E+04  d E =-.131026E-40  mag=    -7.0000
```

There the difference is −2182.2716 − (−2232.2211) = 49.949 eV. The error bar is √(0.007² + 0.095² + 0.009²), which is rounded to 0.10 eV.

Against the pure elements, with E_F = 0, E_f = 49.942 + (0.214) + (−40.371) + (−1)(0.943) = 8.84 ± 0.10 eV. It becomes 8.84 + (−6.55) = 2.29 eV when Br-rich and 8.84 + (−4.65) = 4.20 eV when Br-poor.

##### Charge −1, another start

VASP printed this energy after each step of the relaxation, in eV, and then these last iterations.

```
   1 F= -.21796910E+04 E0= -.21796910E+04  d E =-.214576E-21  mag=    -5.0000
   1 F= -.21811467E+04 E0= -.21811467E+04  d E =-.218115E+04  mag=    -5.0000
   2 F= -.21814972E+04 E0= -.21814972E+04  d E =-.218150E+04  mag=    -5.0005
   3 F= -.21818614E+04 E0= -.21818614E+04  d E =-.218186E+04  mag=    -5.0000
   4 F= -.21820203E+04 E0= -.21820203E+04  d E =-.218202E+04  mag=    -5.0000
   5 F= -.21820669E+04 E0= -.21820669E+04  d E =-.218207E+04  mag=    -5.0000
   6 F= -.21820806E+04 E0= -.21820806E+04  d E =-.218208E+04  mag=    -5.0000
   7 F= -.21821181E+04 E0= -.21821181E+04  d E =-.218212E+04  mag=    -5.0000
   8 F= -.21819991E+04 E0= -.21819991E+04  d E =-.218200E+04  mag=    -5.0000
   9 F= -.21821433E+04 E0= -.21821433E+04  d E =-.218214E+04  mag=    -5.0000
  10 F= -.21821046E+04 E0= -.21821046E+04  d E =-.218210E+04  mag=    -5.0000
  11 F= -.21821625E+04 E0= -.21821625E+04  d E =-.218216E+04  mag=    -5.0000
  12 F= -.21821410E+04 E0= -.21821410E+04  d E =-.218214E+04  mag=    -5.0000
  13 F= -.21821662E+04 E0= -.21821662E+04  d E =-.218217E+04  mag=    -5.0000
  14 F= -.21821355E+04 E0= -.21821355E+04  d E =-.218214E+04  mag=    -5.0000
  15 F= -.21821712E+04 E0= -.21821712E+04  d E =-.218217E+04  mag=    -5.0000
  16 F= -.21821546E+04 E0= -.21821546E+04  d E =-.218215E+04  mag=    -5.0000
  17 F= -.21821666E+04 E0= -.21821666E+04  d E =-.218217E+04  mag=    -5.0000
  18 F= -.21821478E+04 E0= -.21821478E+04  d E =-.218215E+04  mag=    -5.0000
  19 F= -.21821694E+04 E0= -.21821694E+04  d E =-.218217E+04  mag=    -5.0000
  20 F= -.21821601E+04 E0= -.21821601E+04  d E =-.218216E+04  mag=    -5.0000
   1 F= -.21821723E+04 E0= -.21821723E+04  d E =-.218400E-52  mag=    -5.0000
   1 F= -.21814666E+04 E0= -.21814666E+04  d E =-.966256E-19  mag=    -5.0000
   1 F= -.21821867E+04 E0= -.21821867E+04  d E =-.567475E-54  mag=    -5.0000

       N       E                     dE             d eps       ncg     rms          rms(c)
DAV:   1    -0.218218657073E+04   -0.21822E+04   -0.68446E-03  1545   0.408E-01    0.107E+00
DAV:   2    -0.218218665390E+04   -0.83167E-04   -0.82828E-04  1185   0.264E-01    0.107E+00
DAV:   3    -0.218218668889E+04   -0.34995E-04   -0.33481E-04  1140   0.201E-01
   1 F= -.21821867E+04 E0= -.21821867E+04  d E =-.567475E-54  mag=    -5.0000

  free  energy   TOTEN  =     -2182.18668889 eV
  energy  without entropy=    -2182.18668889  energy(sigma->0) =    -2182.18668889
```

It has 2 holes more than the nominal charges would give. It started from the perfect crystal's positions, with the bonds round one or two ions bent to hold the extra charge, slightly shaken. In 24 steps F fell by 2.50 eV, E0 ended at −2182.1867 eV, and the largest force ended at 0.291 eV/Å. The cell's moment is −5.00 μB, against 0.00 without the defect. The relaxation and the second sampling of k took 253 min of wall time on 60 CPU cores.

Its atoms are Sc 1 to 8, Br 9 to 96, Sn 97 to 104, Gd 105 to 111 and Ho 112 to 119. These are the relaxed atoms nearest to the defect, and any others that moved far, with the moments that VASP found in their spheres.

| Atom | From the defect (Å) | Offset x, y, z (Å) | Moved (Å) | Moment (μB) |
|---|---|---|---|---|
| Br74 | 2.91 | −2.61 −1.24 0.33 | 0.08 | 0.10 |
| Br25 | 2.94 | 0.78 −2.35 −1.59 | 0.11 | 0.10 |
| Br14 | 2.94 | 1.94 1.48 −1.64 | 0.13 | 0.11 |
| Br19 | 2.97 | −1.58 2.49 0.39 | 0.17 | 0.09 |
| Br11 | 3.18 | 1.92 1.71 1.87 | 0.38 | 0.07 |
| Br73 | 3.20 | −1.28 0.49 −2.90 | 0.20 | −0.02 |
| Br22 | 3.28 | 0.65 −2.62 1.87 | 0.46 | 0.07 |
| Sn97 | 3.45 | 0.70 3.37 −0.24 | 0.56 | 0.27 |
| Sn103 | 3.64 | −1.35 −3.37 −0.24 | 0.48 | 0.28 |
| Br27 | 3.94 | −1.44 0.44 3.64 | 0.01 | 0.00 |
| Br30 | 4.35 | 4.17 −1.20 0.29 | 0.04 | −0.02 |
| Sn98 | 4.56 | −0.29 −1.88 −4.14 | 0.15 | 0.00 |
| Ho113 | 4.78 | −0.39 −2.06 4.29 | 0.11 | 0.00 |
| Gd105 | 4.80 | 0.70 1.84 −4.37 | 0.10 | 6.82 |
| Br52 | 6.19 | 0.00 6.18 0.31 | 0.30 | 0.14 |

VASP's levels round the last filled one were these, in eV.

```
 spin component 1
 k-point     1 :       0.2300    0.2700   -0.2080
  band No.  band energies     occupation
    500       0.5267      1.00000
    501       0.6070      1.00000
    502       0.6833      1.00000
    503       0.8436      1.00000
    504       0.9514      1.00000
    505       1.0287      1.00000
    506       2.8856      0.00000
    507       2.9590      0.00000
    508       3.0310      0.00000
    509       3.0684      0.00000
    510       3.0757      0.00000
    511       3.1505      0.00000
 spin component 2
 k-point     1 :       0.2300    0.2700   -0.2080
  band No.  band energies     occupation
    505       0.3895      1.00000
    506       0.4398      1.00000
    507       0.5333      1.00000
    508       0.6158      1.00000
    509       0.6940      1.00000
    510       0.8535      1.00000
    511       1.4983      0.00000
    512       1.6305      0.00000
    513       2.8859      0.00000
    514       2.9590      0.00000
    515       3.0315      0.00000
    516       3.0724      0.00000
```

The mean potential at the atoms differs from the perfect cell's so that +0.090 eV is added to each, and the perfect cell's highest filled level, 0.821 eV, is taken away. The shares are from VASP's projections on the atoms.

| Spin | Band | Level (eV) | Filling | Atoms spanned | Largest shares |
|---|---|---|---|---|---|
| up | 503 | 0.11 | 1.00 | 10.4 | Sn98 22%, Br73 13%, Br35 11% |
| up | 504 | 0.22 | 1.00 | 10.1 | Sn103 24%, Br85 10%, Br25 8% |
| up | 505 | 0.30 | 1.00 | 8.6 | Sn97 26%, Br52 12%, Br14 11% |
| up | 506 | 2.16 | 0.00 | 6.4 | Sc6 25%, Sc5 25%, Sc2 11% |
| down | 510 | 0.12 | 1.00 | 9.7 | Sn98 23%, Br73 13%, Br35 12% |
| down | 511 | 0.77 | 0.00 | 7 | Sn103 31%, Br74 11%, Br85 10% |
| down | 512 | 0.90 | 0.00 | 6.7 | Sn97 31%, Br14 12%, Br52 11% |

VASP's potentials at the atoms were these, in eV.

```
       1 -54.9948       2 -55.0504       3 -55.0891       4 -54.9869       5 -55.1232
       6 -55.1248       7 -54.9889       8 -55.0569       9 -68.6370      10 -68.8943
      11 -68.3211      12 -68.7303      13 -68.2283      14 -68.3945      15 -68.8286
      16 -68.8874      17 -68.5947      18 -68.7269      19 -68.1662      20 -68.7589
      21 -68.8997      22 -68.2894      23 -68.6872      24 -68.3531      25 -68.5814
      26 -68.9487      27 -68.5962      28 -68.6063      29 -68.5674      30 -68.2630
      31 -68.6580      32 -68.8482      33 -68.5718      34 -68.7316      35 -68.0255
      36 -68.4812      37 -68.8262      38 -68.7323      39 -68.6855      40 -68.7084
      41 -68.3187      42 -68.6550      43 -68.7502      44 -68.5375      45 -68.8158
      46 -68.3576      47 -68.5281      48 -68.8665      49 -68.9475      50 -68.6076
      51 -68.4921      52 -68.3509      53 -68.7403      54 -68.8418      55 -68.6705
      56 -68.8608      57 -68.3317      58 -68.5465      59 -68.8954      60 -68.7396
      61 -68.7030      62 -68.7069      63 -68.3399      64 -68.5999      65 -68.8448
      66 -68.6237      67 -68.7522      68 -68.3722      69 -68.7148      70 -69.0242
      71 -68.8503      72 -68.7292      73 -67.9764      74 -68.1534      75 -68.6048
      76 -68.8975      77 -68.6984      78 -68.8668      79 -68.3643      80 -68.5340
      81 -68.9068      82 -68.8623      83 -68.5740      84 -68.7956      85 -68.3848
      86 -68.6529      87 -68.7411      88 -68.6377      89 -68.8478      90 -68.3724
      91 -68.7024      92 -68.8674      93 -68.9261      94 -68.6719      95 -68.5173
      96 -68.3231      97-111.2516      98-110.6633      99-110.9307     100-110.8192
     101-110.9436     102-110.9291     103-111.3046     104-110.9067     105 -51.5214
     106 -51.7519     107 -51.7019     108 -51.7680     109 -51.7329     110 -51.6612
     111 -51.7187     112 -40.3095     113 -40.2725     114 -40.4180     115 -40.4717
     116 -40.5013     117 -40.4609     118 -40.4822     119 -40.4181
```

The point-charge model gives +0.133 eV for the images. Beyond 6.74 Å the 74 far atoms' potentials differ from the model's by +0.072 V, with a scatter of 0.033 V. So E_corr = 0.133 − (−1)(0.072) = +0.205 eV.

E_defect − E_perfect = −2182.1867 − (−2232.2350) = 50.048 eV.

With the second sampling of k the same atoms gave this.

```
   1 F= -.21821627E+04 E0= -.21821627E+04  d E =-.926746E-18  mag=    -5.0000
```

There the difference is −2182.1627 − (−2232.2211) = 50.058 eV. The error bar is √(0.010² + 0.033² + 0.046²), which is rounded to 0.06 eV.

Against the pure elements, with E_F = 0, E_f = 50.048 + (0.205) + (−40.371) + (−1)(0.943) = 8.94 ± 0.06 eV. It becomes 8.94 + (−6.55) = 2.39 eV when Br-rich and 8.94 + (−4.65) = 4.29 eV when Br-poor. The first start shown for this charge has a formation energy lower by 0.097 eV, and that one counts.

##### Charge −2

VASP printed this energy after each step of the relaxation, in eV, and then these last iterations.

```
   1 F= -.21786959E+04 E0= -.21786952E+04  d E =-.131248E-02  mag=    -5.9999
   1 F= -.21801266E+04 E0= -.21801265E+04  d E =-.145362E-03  mag=    -6.0000
   1 F= -.21805467E+04 E0= -.21805467E+04  d E =-.405258E-05  mag=    -5.9995
   1 F= -.21807443E+04 E0= -.21807443E+04  d E =-.116109E-05  mag=    -6.0000
   1 F= -.21808145E+04 E0= -.21808145E+04  d E =-.251292E-07  mag=    -6.0000
   1 F= -.21808548E+04 E0= -.21808548E+04  d E =-.178292E-08  mag=    -6.0000
   1 F= -.21808777E+04 E0= -.21808777E+04  d E =-.155886E-11  mag=    -6.0000
   1 F= -.21809056E+04 E0= -.21809056E+04  d E =-.722105E-15  mag=    -8.0014
   1 F= -.21809266E+04 E0= -.21809266E+04  d E =-.420818E-22  mag=    -8.0000
   1 F= -.21807508E+04 E0= -.21807508E+04  d E =-.541468E-29  mag=    -7.9970
   1 F= -.21809350E+04 E0= -.21809350E+04  d E =-.162745E-13  mag=    -8.0000
   1 F= -.21809463E+04 E0= -.21809463E+04  d E =-.209149E-18  mag=    -8.0001
   1 F= -.21809389E+04 E0= -.21809389E+04  d E =-.180408E-16  mag=    -7.9997
   1 F= -.21809512E+04 E0= -.21809512E+04  d E =-.752518E-17  mag=    -8.0000
   1 F= -.21803283E+04 E0= -.21803283E+04  d E =-.302076E-11  mag=    -6.0000
   1 F= -.21809463E+04 E0= -.21809463E+04  d E =-.230668E-18  mag=    -6.0015
   1 F= -.21809497E+04 E0= -.21809497E+04  d E =-.522959E-20  mag=    -6.0000
   1 F= -.21809385E+04 E0= -.21809385E+04  d E =-.138131E-19  mag=    -5.9999
   1 F= -.21809479E+04 E0= -.21809479E+04  d E =-.350990E-28  mag=    -6.0000

       N       E                     dE             d eps       ncg     rms          rms(c)
...
DAV:   7    -0.218097851269E+04    0.14211E-01   -0.31215E-02  3945   0.682E-01    0.777E-01
DAV:   8    -0.218096041799E+04    0.18095E-01   -0.20003E-02  3600   0.532E-01    0.532E-01
DAV:   9    -0.218094877540E+04    0.11643E-01   -0.25335E-02  3660   0.471E-01    0.307E-01
DAV:  10    -0.218094830722E+04    0.46818E-03   -0.31612E-02  3465   0.373E-01    0.447E-01
DAV:  11    -0.218094806016E+04    0.24706E-03   -0.56181E-03  3165   0.295E-01    0.395E-01
DAV:  12    -0.218094785743E+04    0.20273E-03   -0.11551E-03  1665   0.188E-01
   1 F= -.21809479E+04 E0= -.21809479E+04  d E =-.350990E-28  mag=    -6.0000

  free  energy   TOTEN  =     -2180.94785743 eV
  energy  without entropy=    -2180.94785743  energy(sigma->0) =    -2180.94785743
```

It has 1 hole more than the nominal charges would give. It started from the perfect crystal's positions, with the bonds round one or two ions bent to hold the extra charge, slightly shaken. In 19 steps F fell by 2.25 eV, E0 ended at −2180.9479 eV, and the largest force ended at 0.092 eV/Å. The cell's moment is −6.00 μB, against 0.00 without the defect. The relaxation and the second sampling of k took 316 min of wall time on 60 CPU cores.

Its atoms are Sc 1 to 8, Br 9 to 96, Sn 97 to 104, Gd 105 to 111 and Ho 112 to 119. These are the relaxed atoms nearest to the defect, and any others that moved far, with the moments that VASP found in their spheres.

| Atom | From the defect (Å) | Offset x, y, z (Å) | Moved (Å) | Moment (μB) |
|---|---|---|---|---|
| Br25 | 2.87 | 0.84 −2.26 −1.55 | 0.05 | 0.00 |
| Br74 | 2.91 | −2.66 −1.15 0.30 | 0.13 | 0.01 |
| Br19 | 2.96 | −1.56 2.48 0.39 | 0.14 | 0.10 |
| Br14 | 2.96 | 1.96 1.48 −1.66 | 0.13 | 0.11 |
| Br22 | 3.17 | 0.87 −2.32 1.98 | 0.18 | 0.00 |
| Br11 | 3.20 | 1.94 1.71 1.88 | 0.38 | 0.06 |
| Br73 | 3.23 | −1.27 0.54 −2.92 | 0.22 | −0.02 |
| Sn97 | 3.45 | 0.71 3.36 −0.26 | 0.57 | 0.27 |
| Sn103 | 3.60 | −1.31 −3.35 0.01 | 0.50 | 0.00 |
| Br27 | 3.98 | −1.45 0.46 3.68 | 0.04 | 0.00 |
| Br30 | 4.42 | 4.24 −1.22 0.30 | 0.04 | −0.02 |
| Sn98 | 4.44 | −0.28 −1.94 −3.98 | 0.22 | 0.00 |
| Ho113 | 4.77 | −0.34 −2.02 4.30 | 0.11 | 0.00 |
| Ho112 | 4.80 | 0.82 1.90 4.32 | 0.10 | 0.00 |
| Br52 | 6.16 | −0.05 6.15 0.33 | 0.31 | 0.13 |

VASP's levels round the last filled one were these, in eV.

```
 spin component 1
 k-point     1 :       0.2300    0.2700   -0.2080
  band No.  band energies     occupation
    500       0.5637      1.00000
    501       0.6218      1.00000
    502       0.6805      1.00000
    503       0.9495      1.00000
    504       0.9761      1.00000
    505       1.0795      1.00000
    506       2.8411      0.00000
    507       2.9334      0.00000
    508       3.0033      0.00000
    509       3.0277      0.00000
    510       3.0590      0.00000
    511       3.1305      0.00000
 spin component 2
 k-point     1 :       0.2300    0.2700   -0.2080
  band No.  band energies     occupation
    506       0.4597      1.00000
    507       0.5722      1.00000
    508       0.6229      1.00000
    509       0.6851      1.00000
    510       0.9700      1.00000
    511       1.0542      1.00000
    512       1.5887      0.00000
    513       2.8413      0.00000
    514       2.9333      0.00000
    515       3.0039      0.00000
    516       3.0332      0.00000
    517       3.0592      0.00000
```

The mean potential at the atoms differs from the perfect cell's so that +0.075 eV is added to each, and the perfect cell's highest filled level, 0.821 eV, is taken away. The shares are from VASP's projections on the atoms.

| Spin | Band | Level (eV) | Filling | Atoms spanned | Largest shares |
|---|---|---|---|---|---|
| up | 503 | 0.20 | 1.00 | 17.1 | Sn97 16%, Sn103 8%, Br52 8% |
| up | 504 | 0.23 | 1.00 | 11.4 | Sn98 21%, Br73 10%, Br24 9% |
| up | 505 | 0.33 | 1.00 | 9.7 | Sn103 23%, Br74 14%, Br25 9% |
| up | 506 | 2.10 | 0.00 | 4.8 | Sc5 33%, Sc6 29%, Sc2 8% |
| down | 510 | 0.22 | 1.00 | 9.2 | Sn98 25%, Br73 12%, Br35 11% |
| down | 511 | 0.31 | 1.00 | 7.2 | Sn103 28%, Br74 16%, Br25 11% |
| down | 512 | 0.84 | 0.00 | 5.1 | Sn97 36%, Br14 15%, Br19 13% |

VASP's potentials at the atoms were these, in eV.

```
       1 -54.9993       2 -55.0599       3 -55.1221       4 -55.0005       5 -55.1844
       6 -55.1416       7 -54.9967       8 -55.0383       9 -68.6952      10 -68.9549
      11 -68.3372      12 -68.7931      13 -68.2833      14 -68.4356      15 -68.8979
      16 -68.9372      17 -68.6119      18 -68.7683      19 -68.1908      20 -68.8080
      21 -68.9660      22 -67.9910      23 -68.6718      24 -68.1675      25 -68.0648
      26 -68.9820      27 -68.6052      28 -68.5701      29 -68.5919      30 -68.2918
      31 -68.6950      32 -68.9164      33 -68.5660      34 -68.7386      35 -67.9785
      36 -68.1197      37 -68.8211      38 -68.7834      39 -68.7543      40 -68.7573
      41 -68.3487      42 -68.7250      43 -68.8302      44 -68.6155      45 -68.8458
      46 -68.4171      47 -68.6050      48 -68.9330      49 -68.9992      50 -68.6823
      51 -68.5352      52 -68.3835      53 -68.7733      54 -68.8599      55 -68.7069
      56 -68.8970      57 -68.3333      58 -68.5276      59 -68.9361      60 -68.7785
      61 -68.7620      62 -68.7056      63 -68.3134      64 -68.5673      65 -68.8625
      66 -68.6788      67 -68.8090      68 -68.3976      69 -68.7453      70 -69.0774
      71 -68.9091      72 -68.7908      73 -67.9103      74 -67.4550      75 -68.4946
      76 -68.9480      77 -68.7523      78 -68.9126      79 -68.3887      80 -68.5740
      81 -68.9651      82 -68.8979      83 -68.6187      84 -68.3477      85 -67.7158
      86 -68.6419      87 -68.7696      88 -68.6681      89 -68.9024      90 -68.3333
      91 -68.6434      92 -68.8710      93 -68.9486      94 -68.6941      95 -68.4822
      96 -68.3132      97-111.2818      98-110.4671      99-110.9979     100-110.8874
     101-110.9058     102-110.9759     103-110.3494     104-110.8743     105 -51.5093
     106 -51.8174     107 -51.7554     108 -51.7756     109 -51.7663     110 -51.5712
     111 -51.5277     112 -40.2767     113 -40.1770     114 -40.4908     115 -40.5502
     116 -40.5191     117 -40.5154     118 -40.4857     119 -40.4223
```

The point-charge model gives +0.532 eV for the images. Beyond 6.74 Å the 74 far atoms' potentials differ from the model's by +0.059 V, with a scatter of 0.045 V. So E_corr = 0.532 − (−2)(0.059) = +0.651 eV.

E_defect − E_perfect = −2180.9479 − (−2232.2350) = 51.287 eV.

With the second sampling of k the same atoms gave this.

```
   1 F= -.21809232E+04 E0= -.21809232E+04  d E =-.177549E-24  mag=    -6.0000
```

There the difference is −2180.9232 − (−2232.2211) = 51.298 eV. The error bar is √(0.011² + 0.091² + 0.009²), which is rounded to 0.09 eV.

Against the pure elements, with E_F = 0, E_f = 51.287 + (0.651) + (−40.371) + (−2)(0.943) = 9.68 ± 0.09 eV. It becomes 9.68 + (−6.55) = 3.13 eV when Br-rich and 9.68 + (−4.65) = 5.03 eV when Br-poor.

##### Charge −3

VASP printed this energy after each step of the relaxation, in eV, and then these last iterations.

```
   1 F= -.21775938E+04 E0= -.21775938E+04  d E =-.164465E-20  mag=    -7.0000
   1 F= -.21792359E+04 E0= -.21792359E+04  d E =-.217924E+04  mag=    -6.9999
   2 F= -.21794562E+04 E0= -.21794562E+04  d E =-.217946E+04  mag=    -7.0000
   3 F= -.21795341E+04 E0= -.21795341E+04  d E =-.217953E+04  mag=    -7.0000
   4 F= -.21795618E+04 E0= -.21795618E+04  d E =-.217956E+04  mag=    -7.0001
   5 F= -.21795787E+04 E0= -.21795787E+04  d E =-.217958E+04  mag=    -7.0009
   6 F= -.21795347E+04 E0= -.21795347E+04  d E =-.217953E+04  mag=    -6.9999
   7 F= -.21795788E+04 E0= -.21795788E+04  d E =-.217958E+04  mag=    -7.0001
   8 F= -.21795798E+04 E0= -.21795798E+04  d E =-.217958E+04  mag=    -7.0000
   9 F= -.21795827E+04 E0= -.21795827E+04  d E =-.217958E+04  mag=    -7.0000
  10 F= -.21795849E+04 E0= -.21795849E+04  d E =-.217958E+04  mag=    -7.0000
  11 F= -.21795861E+04 E0= -.21795861E+04  d E =-.217959E+04  mag=    -7.0000
  12 F= -.21795868E+04 E0= -.21795868E+04  d E =-.217959E+04  mag=    -7.0000
  13 F= -.21795873E+04 E0= -.21795873E+04  d E =-.217959E+04  mag=    -7.0000
  14 F= -.21795878E+04 E0= -.21795878E+04  d E =-.217959E+04  mag=    -7.0000
  15 F= -.21795857E+04 E0= -.21795857E+04  d E =-.217959E+04  mag=    -7.0000
  16 F= -.21795882E+04 E0= -.21795882E+04  d E =-.217959E+04  mag=    -7.0000
   1 F= -.21795887E+04 E0= -.21795887E+04  d E =-.312290E-25  mag=    -7.0000

       N       E                     dE             d eps       ncg     rms          rms(c)
...
DAV:   8    -0.217959249158E+04    0.58919E-03   -0.53929E-03  3105   0.332E-01    0.826E-01
DAV:   9    -0.217959147992E+04    0.10117E-02   -0.16864E-03  2070   0.235E-01    0.654E-01
DAV:  10    -0.217958977261E+04    0.17073E-02   -0.33653E-03  2835   0.232E-01    0.409E-01
DAV:  11    -0.217958903616E+04    0.73645E-03   -0.25658E-03  2325   0.244E-01    0.237E-01
DAV:  12    -0.217958878753E+04    0.24863E-03   -0.90423E-04  1425   0.224E-01    0.147E-01
DAV:  13    -0.217958871651E+04    0.71025E-04   -0.49835E-04  1230   0.208E-01
   1 F= -.21795887E+04 E0= -.21795887E+04  d E =-.312290E-25  mag=    -7.0000

  free  energy   TOTEN  =     -2179.58871651 eV
  energy  without entropy=    -2179.58871651  energy(sigma->0) =    -2179.58871651
```

At this charge every ion could keep its nominal one. It started from the perfect crystal's positions, slightly shaken. In 18 steps F fell by 1.99 eV, E0 ended at −2179.5887 eV, and the largest force ended at 0.091 eV/Å. The cell's moment is −7.00 μB, against 0.00 without the defect. The relaxation and the second sampling of k took 150 min of wall time on 60 CPU cores.

Its atoms are Sc 1 to 8, Br 9 to 96, Sn 97 to 104, Gd 105 to 111 and Ho 112 to 119. These are the relaxed atoms nearest to the defect, and any others that moved far, with the moments that VASP found in their spheres.

| Atom | From the defect (Å) | Offset x, y, z (Å) | Moved (Å) | Moment (μB) |
|---|---|---|---|---|
| Br14 | 2.91 | 1.97 1.40 −1.62 | 0.04 | −0.02 |
| Br25 | 2.91 | 0.83 −2.31 −1.57 | 0.04 | 0.00 |
| Br74 | 2.96 | −2.69 −1.18 0.31 | 0.16 | 0.00 |
| Br19 | 2.99 | −1.60 2.50 0.40 | 0.18 | 0.00 |
| Br11 | 3.18 | 2.02 1.42 2.01 | 0.19 | 0.00 |
| Br73 | 3.19 | −1.32 0.49 −2.87 | 0.17 | −0.02 |
| Br22 | 3.20 | 0.83 −2.36 1.99 | 0.20 | 0.00 |
| Sn97 | 3.48 | 0.80 3.38 −0.02 | 0.50 | 0.00 |
| Sn103 | 3.62 | −1.33 −3.37 −0.01 | 0.48 | 0.00 |
| Br27 | 3.99 | −1.46 0.45 3.69 | 0.05 | 0.00 |
| Br30 | 4.43 | 4.25 −1.21 0.30 | 0.04 | −0.02 |
| Sn98 | 4.44 | −0.29 −1.92 −3.99 | 0.22 | 0.00 |
| Gd105 | 4.61 | 0.77 1.80 −4.17 | 0.14 | 6.82 |
| Ho113 | 4.78 | −0.38 −2.03 4.31 | 0.08 | 0.00 |

VASP's levels round the last filled one were these, in eV.

```
 spin component 1
 k-point     1 :       0.2300    0.2700   -0.2080
  band No.  band energies     occupation
    500       0.6518      1.00000
    501       0.6708      1.00000
    502       0.7606      1.00000
    503       1.0274      1.00000
    504       1.0811      1.00000
    505       1.2371      1.00000
    506       2.7584      0.00000
    507       2.8667      0.00000
    508       2.9432      0.00000
    509       2.9672      0.00000
    510       2.9899      0.00000
    511       3.0829      0.00000
 spin component 2
 k-point     1 :       0.2300    0.2700   -0.2080
  band No.  band energies     occupation
    507       0.6505      1.00000
    508       0.6686      1.00000
    509       0.7666      1.00000
    510       1.0266      1.00000
    511       1.0797      1.00000
    512       1.2337      1.00000
    513       2.7585      0.00000
    514       2.8666      0.00000
    515       2.9487      0.00000
    516       2.9684      0.00000
    517       2.9900      0.00000
    518       3.0791      0.00000
```

The mean potential at the atoms differs from the perfect cell's so that +0.059 eV is added to each, and the perfect cell's highest filled level, 0.821 eV, is taken away. The shares are from VASP's projections on the atoms.

| Spin | Band | Level (eV) | Filling | Atoms spanned | Largest shares |
|---|---|---|---|---|---|
| up | 503 | 0.27 | 1.00 | 16.3 | Sn98 15%, Sn103 9%, Br73 8% |
| up | 504 | 0.32 | 1.00 | 13.9 | Sn103 15%, Sn98 12%, Br25 9% |
| up | 505 | 0.48 | 1.00 | 8.1 | Sn97 25%, Br19 16%, Br14 12% |
| up | 506 | 2.00 | 0.00 | 3.8 | Sc5 38%, Sc6 34%, Sc2 4% |
| down | 510 | 0.27 | 1.00 | 15.7 | Sn98 16%, Br73 8%, Sn103 8% |
| down | 511 | 0.32 | 1.00 | 14.4 | Sn103 15%, Sn98 12%, Br25 9% |
| down | 512 | 0.47 | 1.00 | 8.3 | Sn97 24%, Br19 16%, Br14 12% |
| down | 513 | 2.00 | 0.00 | 3.8 | Sc5 38%, Sc6 34%, Sc2 4% |

VASP's potentials at the atoms were these, in eV.

```
       1 -54.9927       2 -55.0435       3 -55.1689       4 -55.0578       5 -55.2632
       6 -55.2328       7 -55.0487       8 -55.1262       9 -68.5742      10 -69.0482
      11 -68.0090      12 -68.8517      13 -68.2037      14 -67.7338      15 -68.9187
      16 -69.0001      17 -68.5862      18 -68.3652      19 -67.3282      20 -68.8784
      21 -69.0710      22 -67.9850      23 -68.6927      24 -68.0661      25 -68.0064
      26 -68.9586      27 -68.6185      28 -68.5678      29 -68.6225      30 -68.2768
      31 -68.7357      32 -68.9458      33 -68.6051      34 -68.8229      35 -67.9516
      36 -68.1431      37 -68.8686      38 -68.8496      39 -68.8144      40 -68.7414
      41 -68.3154      42 -68.6885      43 -68.8979      44 -68.6291      45 -68.9318
      46 -68.2200      47 -68.4176      48 -68.9996      49 -69.0333      50 -68.7237
      51 -68.4908      52 -67.7111      53 -68.8410      54 -68.9085      55 -68.7340
      56 -68.9819      57 -68.3446      58 -68.5630      59 -69.0275      60 -68.8466
      61 -68.8520      62 -68.7347      63 -68.3232      64 -68.4940      65 -68.9015
      66 -68.7156      67 -68.8945      68 -68.4146      69 -68.7510      70 -69.1701
      71 -68.9785      72 -68.8662      73 -67.8661      74 -67.4110      75 -68.5478
      76 -69.0518      77 -68.7715      78 -68.9968      79 -68.4011      80 -68.5028
      81 -69.0579      82 -68.9918      83 -68.6951      84 -68.3220      85 -67.7279
      86 -68.7002      87 -68.8648      88 -68.7139      89 -68.9624      90 -68.3434
      91 -68.6731      92 -68.9548      93 -69.0141      94 -68.7813      95 -68.5189
      96 -68.3050      97-110.2071      98-110.4130      99-110.8974     100-110.7553
     101-110.9318     102-110.9648     103-110.3045     104-110.8866     105 -51.3085
     106 -51.7463     107 -51.5619     108 -51.8002     109 -51.7638     110 -51.5607
     111 -51.5470     112 -40.2204     113 -40.1950     114 -40.5488     115 -40.6066
     116 -40.6112     117 -40.5901     118 -40.5857     119 -40.4818
```

The point-charge model gives +1.197 eV for the images. Beyond 6.74 Å the 74 far atoms' potentials differ from the model's by +0.056 V, with a scatter of 0.054 V. So E_corr = 1.197 − (−3)(0.056) = +1.365 eV.

E_defect − E_perfect = −2179.5887 − (−2232.2350) = 52.646 eV.

With the second sampling of k the same atoms gave this.

```
   1 F= -.21795744E+04 E0= -.21795744E+04  d E =-.137826E-46  mag=    -7.0000
```

There the difference is −2179.5744 − (−2232.2211) = 52.647 eV. The error bar is √(0.000² + 0.162² + 0.006²), which is rounded to 0.16 eV.

Against the pure elements, with E_F = 0, E_f = 52.646 + (1.365) + (−40.371) + (−3)(0.943) = 10.81 ± 0.16 eV. It becomes 10.81 + (−6.55) = 4.26 eV when Br-rich and 10.81 + (−4.65) = 6.16 eV when Br-poor.

##### Its transition levels

Its lowest states cross where E_F = (8.29 − (8.26))/1 = 0.04 eV, from +1 to 0, E_F = (8.84 − (8.29))/1 = 0.55 eV, from 0 to −1, E_F = (9.68 − (8.84))/1 = 0.84 eV, from −1 to −2 and E_F = (10.81 − (9.68))/1 = 1.13 eV, from −2 to −3.

#### The Gd interstitial, from void 5

##### Charge +3

VASP printed this energy after each step of the relaxation, in eV, and then these last iterations.

```
   1 F= -.22826525E+04 E0= -.22826525E+04  d E =-.100368E-49  mag=     7.0000
   1 F= -.22829153E+04 E0= -.22829153E+04  d E =-.228292E+04  mag=     7.0000
   2 F= -.22829779E+04 E0= -.22829779E+04  d E =-.228298E+04  mag=     7.0000
   3 F= -.22829793E+04 E0= -.22829793E+04  d E =-.228298E+04  mag=     7.0000
   4 F= -.22829861E+04 E0= -.22829861E+04  d E =-.228299E+04  mag=     7.0000
   5 F= -.22829885E+04 E0= -.22829885E+04  d E =-.228299E+04  mag=     7.0000
   6 F= -.22829935E+04 E0= -.22829935E+04  d E =-.228299E+04  mag=     7.0000
   7 F= -.22829994E+04 E0= -.22829994E+04  d E =-.228300E+04  mag=     7.0000
   8 F= -.22830059E+04 E0= -.22830059E+04  d E =-.228301E+04  mag=     7.0000
   9 F= -.22830047E+04 E0= -.22830047E+04  d E =-.228300E+04  mag=     7.0000
  10 F= -.22830026E+04 E0= -.22830026E+04  d E =-.228300E+04  mag=     7.0000
  11 F= -.22830038E+04 E0= -.22830038E+04  d E =-.228300E+04  mag=     7.0000
  12 F= -.22830023E+04 E0= -.22830023E+04  d E =-.228300E+04  mag=     7.0000
  13 F= -.22830043E+04 E0= -.22830043E+04  d E =-.228300E+04  mag=     7.0000
  14 F= -.22830058E+04 E0= -.22830058E+04  d E =-.228301E+04  mag=     7.0000
  15 F= -.22830073E+04 E0= -.22830073E+04  d E =-.228301E+04  mag=     7.0000
   1 F= -.22830079E+04 E0= -.22830079E+04  d E =-.205738E-17  mag=     7.0000

       N       E                     dE             d eps       ncg     rms          rms(c)
...
DAV:  10    -0.228301067284E+04    0.43500E-02   -0.31555E-02  4185   0.555E-01    0.819E-01
DAV:  11    -0.228300960550E+04    0.10673E-02   -0.91866E-03  3540   0.446E-01    0.752E-01
DAV:  12    -0.228300898456E+04    0.62094E-03   -0.53621E-03  2955   0.337E-01    0.573E-01
DAV:  13    -0.228300834666E+04    0.63791E-03   -0.18251E-03  1980   0.280E-01    0.348E-01
DAV:  14    -0.228300799247E+04    0.35418E-03   -0.43579E-03  2970   0.236E-01    0.221E-01
DAV:  15    -0.228300788320E+04    0.10928E-03   -0.64514E-04  1470   0.215E-01
   1 F= -.22830079E+04 E0= -.22830079E+04  d E =-.205738E-17  mag=     7.0000

  free  energy   TOTEN  =     -2283.00788320 eV
  energy  without entropy=    -2283.00788320  energy(sigma->0) =    -2283.00788320
```

At this charge every ion could keep its nominal one. It started from PET-OMat's structure, slightly shaken. In 17 steps F fell by 0.36 eV, E0 ended at −2283.0079 eV, and the largest force ended at 0.055 eV/Å. The cell's moment is 7.00 μB, against 0.00 without the defect. The relaxation and the second sampling of k took 80 min of wall time on 60 CPU cores.

Its atoms are Sc 1 to 8, Br 9 to 96, Sn 97 to 104, Gd 105 to 113 and Ho 114 to 121. These are the relaxed atoms nearest to the defect, and any others that moved far, with the moments that VASP found in their spheres.

| Atom | From the defect (Å) | Offset x, y, z (Å) | Moved (Å) | Moment (μB) |
|---|---|---|---|---|
| Gd113 (the defect's) | 0.00 | 0.00 0.00 0.00 |  | 6.82 |
| Br63 | 2.79 | 1.07 −0.47 2.54 | 0.15 | −0.03 |
| Br62 | 2.80 | 2.41 1.19 −0.78 | 0.09 | −0.02 |
| Br47 | 2.80 | −1.01 2.57 0.42 | 0.09 | −0.01 |
| Br14 | 2.80 | −2.30 −1.56 0.38 | 0.07 | −0.03 |
| Br29 | 2.82 | 1.27 −2.40 −0.75 | 0.04 | −0.03 |
| Br13 | 2.83 | −0.97 0.19 −2.65 | 0.09 | −0.03 |
| Sn97 | 4.25 | −3.55 1.07 2.07 | 0.33 | 0.00 |
| Gd109 | 4.39 | 3.44 −1.11 −2.50 | 0.27 | 6.82 |
| Gd110 | 4.48 | 2.63 −2.97 2.08 | 0.19 | 6.82 |
| Gd105 | 4.51 | −3.64 −1.05 −2.44 | 0.19 | 6.82 |
| Sn101 | 4.55 | 3.89 1.07 2.10 | 0.51 | 0.00 |
| Sn100 | 4.56 | −2.36 3.04 −2.44 | 0.47 | 0.00 |
| Br18 | 4.58 | −4.35 1.23 −0.74 | 0.05 | −0.01 |

VASP's levels round the last filled one were these, in eV.

```
 spin component 1
 k-point     1 :       0.2300    0.2700   -0.2080
  band No.  band energies     occupation
    522       0.4373      1.00000
    523       0.4890      1.00000
    524       0.6347      1.00000
    525       0.7501      1.00000
    526       0.7647      1.00000
    527       0.8199      1.00000
    528       3.1959      0.00000
    529       3.2483      0.00000
    530       3.3333      0.00000
    531       3.3524      0.00000
    532       3.3557      0.00000
    533       3.3827      0.00000
 spin component 2
 k-point     1 :       0.2300    0.2700   -0.2080
  band No.  band energies     occupation
    515       0.4366      1.00000
    516       0.4949      1.00000
    517       0.6354      1.00000
    518       0.7529      1.00000
    519       0.7701      1.00000
    520       0.8209      1.00000
    521       3.1960      0.00000
    522       3.2488      0.00000
    523       3.3333      0.00000
    524       3.3523      0.00000
    525       3.3556      0.00000
    526       3.3829      0.00000
```

The mean potential at the atoms differs from the perfect cell's so that −0.053 eV is added to each, and the perfect cell's highest filled level, 0.821 eV, is taken away. The shares are from VASP's projections on the atoms.

| Spin | Band | Level (eV) | Filling | Atoms spanned | Largest shares |
|---|---|---|---|---|---|
| up | 527 | −0.05 | 1.00 | 11.2 | Sn98 22%, Br35 11%, Br24 9% |
| up | 528 | 2.32 | 0.00 | 11 | Sc6 13%, Sc4 12%, Sc5 12% |
| down | 520 | −0.05 | 1.00 | 11.6 | Sn98 22%, Br35 11%, Br24 8% |
| down | 521 | 2.32 | 0.00 | 11.1 | Sc4 12%, Sc6 12%, Sc5 12% |

VASP's potentials at the atoms were these, in eV.

```
       1 -54.7894       2 -54.8112       3 -54.7982       4 -54.8337       5 -54.8193
       6 -54.8023       7 -54.7618       8 -54.8258       9 -68.5835      10 -68.5206
      11 -68.4739      12 -68.5421      13 -68.8730      14 -69.0628      15 -68.6206
      16 -68.5191      17 -68.4155      18 -68.3993      19 -68.4388      20 -68.5072
      21 -68.5331      22 -68.3763      23 -68.3979      24 -68.1010      25 -68.4331
      26 -68.6945      27 -68.5624      28 -68.3527      29 -69.0509      30 -68.1636
      31 -68.4545      32 -68.5362      33 -68.4350      34 -68.4739      35 -68.1028
      36 -68.3520      37 -68.4978      38 -68.6471      39 -68.3741      40 -68.4797
      41 -68.1589      42 -68.7828      43 -68.4404      44 -68.5368      45 -68.5324
      46 -68.2752      47 -69.0126      48 -68.5207      49 -68.7546      50 -68.4473
      51 -68.5990      52 -68.4646      53 -68.5087      54 -68.4762      55 -68.5587
      56 -68.5323      57 -68.1932      58 -68.2499      59 -68.6098      60 -68.5010
      61 -68.4203      62 -68.9922      63 -68.8772      64 -68.4945      65 -68.5238
      66 -68.4264      67 -68.3955      68 -68.2178      69 -68.4891      70 -68.7653
      71 -68.5386      72 -68.3752      73 -68.3370      74 -68.2007      75 -68.3229
      76 -68.5302      77 -68.4892      78 -68.5029      79 -68.4500      80 -68.3620
      81 -68.6029      82 -68.5871      83 -68.3125      84 -68.4424      85 -68.1205
      86 -68.5308      87 -68.3847      88 -68.7880      89 -68.5312      90 -68.3990
      91 -68.6685      92 -68.4900      93 -68.6325      94 -68.4474      95 -68.3229
      96 -68.2765      97-110.8989      98-110.6202      99-110.6734     100-111.0243
     101-111.0301     102-110.8511     103-110.6567     104-110.8766     105 -51.6992
     106 -51.7131     107 -51.6285     108 -51.7186     109 -51.7354     110 -51.7037
     111 -51.5378     112 -51.5232     113 -51.8494     114 -40.1999     115 -40.1230
     116 -40.2355     117 -40.1648     118 -40.1844     119 -40.1530     120 -40.1704
     121 -40.1056
```

The point-charge model gives +1.197 eV for the images. Beyond 6.74 Å the 76 far atoms' potentials differ from the model's by −0.025 V, with a scatter of 0.107 V. So E_corr = 1.197 − (+3)(−0.025) = +1.273 eV.

E_defect − E_perfect = −2283.0079 − (−2232.2350) = −50.773 eV.

With the second sampling of k the same atoms gave this.

```
   1 F= -.22829913E+04 E0= -.22829913E+04  d E =-.164763E-26  mag=     7.0000
```

There the difference is −2282.9913 − (−2232.2211) = −50.770 eV. The error bar is √(0.003² + 0.321² + 0.004²), which is rounded to 0.32 eV.

Against the pure elements, with E_F = 0, E_f = −50.773 + (1.273) − (−40.371) + (+3)(0.943) = −6.30 ± 0.32 eV. It becomes −6.30 − (−6.55) = 0.25 eV when Br-rich and −6.30 − (−4.65) = −1.65 eV when Br-poor.

##### Charge +2

VASP printed this energy after each step of the relaxation, in eV, and then these last iterations.

```
   1 F= -.22790377E+04 E0= -.22790321E+04  d E =-.112765E-01  mag=     7.1151
   1 F= -.22795408E+04 E0= -.22795397E+04  d E =-.222053E-02  mag=     8.0000
   1 F= -.22797453E+04 E0= -.22797443E+04  d E =-.202411E-02  mag=     5.9895
   1 F= -.22797902E+04 E0= -.22797892E+04  d E =-.191744E-02  mag=     6.0000
   1 F= -.22798038E+04 E0= -.22798028E+04  d E =-.202780E-02  mag=     6.0020
   1 F= -.22798052E+04 E0= -.22798042E+04  d E =-.205053E-02  mag=     6.0013
   1 F= -.22798100E+04 E0= -.22798090E+04  d E =-.201251E-02  mag=     6.0000
   1 F= -.22797181E+04 E0= -.22797125E+04  d E =-.112010E-01  mag=     6.9551
   1 F= -.22798142E+04 E0= -.22798132E+04  d E =-.187265E-02  mag=     7.9972
   1 F= -.22798178E+04 E0= -.22798168E+04  d E =-.194373E-02  mag=     8.0000
   1 F= -.22796654E+04 E0= -.22796641E+04  d E =-.251174E-02  mag=     8.0000
   1 F= -.22798104E+04 E0= -.22798093E+04  d E =-.215964E-02  mag=     7.9998

       N       E                     dE             d eps       ncg     rms          rms(c)
...
DAV:  23    -0.227980747864E+04   -0.13995E-02   -0.23594E-02  3510   0.325E-01    0.370E-01
DAV:  24    -0.227980859971E+04   -0.11211E-02   -0.11407E-02  2130   0.259E-01    0.338E-01
DAV:  25    -0.227980935369E+04   -0.75398E-03   -0.73436E-03  1260   0.205E-01    0.210E-01
DAV:  26    -0.227980985559E+04   -0.50189E-03   -0.53377E-03  1260   0.191E-01    0.122E-01
DAV:  27    -0.227981020193E+04   -0.34635E-03   -0.46971E-03  1860   0.205E-01    0.704E-02
DAV:  28    -0.227981041649E+04   -0.21456E-03   -0.23835E-03  1215   0.210E-01
   1 F= -.22798104E+04 E0= -.22798093E+04  d E =-.215964E-02  mag=     7.9998

  free  energy   TOTEN  =     -2279.81041649 eV
  energy  without entropy=    -2279.80825685  energy(sigma->0) =    -2279.80933667
```

It started from PET-OMat's structure, with the bonds round one or two ions bent to hold the extra charge, slightly shaken. In 12 steps F fell by 0.77 eV, E0 ended at −2279.8093 eV, and the largest force ended at 0.141 eV/Å. The cell's moment is 8.00 μB, against 0.00 without the defect. The relaxation and the second sampling of k took 318 min of wall time on 60 CPU cores.

Its atoms are Sc 1 to 8, Br 9 to 96, Sn 97 to 104, Gd 105 to 113 and Ho 114 to 121. These are the relaxed atoms nearest to the defect, and any others that moved far, with the moments that VASP found in their spheres.

| Atom | From the defect (Å) | Offset x, y, z (Å) | Moved (Å) | Moment (μB) |
|---|---|---|---|---|
| Gd113 (the defect's) | 0.00 | 0.00 0.00 0.00 |  | 6.82 |
| Br63 | 2.79 | 1.09 −0.47 2.53 | 0.14 | −0.03 |
| Br62 | 2.80 | 2.42 1.18 −0.77 | 0.10 | −0.02 |
| Br47 | 2.80 | −1.01 2.57 0.43 | 0.08 | −0.01 |
| Br14 | 2.81 | −2.30 −1.55 0.40 | 0.07 | −0.03 |
| Br29 | 2.82 | 1.28 −2.40 −0.74 | 0.05 | −0.03 |
| Br13 | 2.83 | −0.99 0.18 −2.64 | 0.09 | −0.03 |
| Sn97 | 4.28 | −3.55 1.07 2.13 | 0.37 | 0.00 |
| Gd109 | 4.42 | 3.45 −1.13 −2.52 | 0.31 | 6.82 |
| Gd110 | 4.50 | 2.65 −2.98 2.09 | 0.21 | 6.82 |
| Gd105 | 4.52 | −3.67 −1.04 −2.42 | 0.21 | 6.82 |
| Sn101 | 4.56 | 3.90 1.07 2.10 | 0.51 | 0.00 |
| Sn100 | 4.56 | −2.37 3.04 −2.43 | 0.47 | 0.00 |
| Br18 | 4.58 | −4.35 1.24 −0.72 | 0.06 | −0.01 |

VASP's levels round the last filled one were these, in eV.

```
 spin component 1
 k-point     1 :       0.2300    0.2700   -0.2080
  band No.  band energies     occupation
    523       0.4493      1.00000
    524       0.5956      1.00000
    525       0.7181      1.00000
    526       0.7377      1.00000
    527       0.7863      1.00000
    528       3.1946      0.96550
    529       3.2461      0.03450
    530       3.3318      0.00000
    531       3.3491      0.00000
    532       3.4827      0.00000
    533       3.5178      0.00000
    534       3.6171      0.00000
 spin component 2
 k-point     1 :       0.2300    0.2700   -0.2080
  band No.  band energies     occupation
    515       0.4014      1.00000
    516       0.4546      1.00000
    517       0.5974      1.00000
    518       0.7209      1.00000
    519       0.7430      1.00000
    520       0.7872      1.00000
    521       3.4401      0.00000
    522       3.4982      0.00000
    523       3.5241      0.00000
    524       3.5629      0.00000
    525       3.6150      0.00000
    526       3.6347      0.00000
```

The mean potential at the atoms differs from the perfect cell's so that −0.075 eV is added to each, and the perfect cell's highest filled level, 0.821 eV, is taken away. The shares are from VASP's projections on the atoms.

| Spin | Band | Level (eV) | Filling | Atoms spanned | Largest shares |
|---|---|---|---|---|---|
| up | 528 | 2.30 | 0.97 | 10.8 | Sc4 14%, Sc6 12%, Sc5 12% |
| up | 529 | 2.35 | 0.03 | 9.9 | Sc4 16%, Sc5 13%, Sc6 13% |
| down | 520 | −0.11 | 1.00 | 12.4 | Sn98 21%, Br35 10%, Br24 8% |
| down | 521 | 2.54 | 0.00 | 9.8 | Sc7 18%, Sc8 17%, Sc1 11% |

The orbital that holds the electron, or part of it, spans 10.8 atoms and lies near the conduction band's edge, so the electron has gone to the band. From this start the defect doesn't localise that carrier, so this isn't counted as a charge state of its own. The carrier is taken as free, which leaves out any weaker binding.

##### Charge +1

VASP printed this energy after each step of the relaxation, in eV, and then these last iterations.

```
   1 F= -.22755424E+04 E0= -.22755401E+04  d E =-.466589E-02  mag=     9.0008
   1 F= -.22762120E+04 E0= -.22762096E+04  d E =-.488362E-02  mag=     9.0000
   1 F= -.22764217E+04 E0= -.22764215E+04  d E =-.365110E-03  mag=     9.0000
   1 F= -.22764984E+04 E0= -.22764982E+04  d E =-.295133E-03  mag=     9.0032
   1 F= -.22765491E+04 E0= -.22765490E+04  d E =-.185967E-03  mag=     9.0000
   1 F= -.22765523E+04 E0= -.22765521E+04  d E =-.270771E-03  mag=     9.0000
   1 F= -.22765614E+04 E0= -.22765612E+04  d E =-.282580E-03  mag=     9.0000
   1 F= -.22765585E+04 E0= -.22765584E+04  d E =-.247384E-03  mag=     9.0000
   1 F= -.22765589E+04 E0= -.22765588E+04  d E =-.283644E-03  mag=     9.0000
   1 F= -.22765602E+04 E0= -.22765601E+04  d E =-.317297E-03  mag=     9.0000
   1 F= -.22765561E+04 E0= -.22765560E+04  d E =-.329001E-03  mag=     8.9982
   1 F= -.22765286E+04 E0= -.22765284E+04  d E =-.292678E-03  mag=     8.9958
   1 F= -.22765642E+04 E0= -.22765641E+04  d E =-.275450E-03  mag=     9.0003
   1 F= -.22765612E+04 E0= -.22765611E+04  d E =-.234206E-03  mag=     9.0000

       N       E                     dE             d eps       ncg     rms          rms(c)
...
DAV:  39    -0.227656352426E+04    0.46065E-03   -0.21455E-03  1275   0.125E-01    0.112E+00
DAV:  40    -0.227656164757E+04    0.18767E-02   -0.72808E-03  2835   0.208E-01    0.921E-01
DAV:  41    -0.227656198112E+04   -0.33354E-03   -0.11547E-03  1470   0.160E-01    0.881E-01
DAV:  42    -0.227656068348E+04    0.12976E-02   -0.13389E-02  3195   0.290E-01    0.578E-01
DAV:  43    -0.227656121551E+04   -0.53203E-03   -0.64811E-03  3330   0.190E-01    0.526E-01
DAV:  44    -0.227656120127E+04    0.14243E-04   -0.66972E-04  1215   0.153E-01
   1 F= -.22765612E+04 E0= -.22765611E+04  d E =-.234206E-03  mag=     9.0000

  free  energy   TOTEN  =     -2276.56120127 eV
  energy  without entropy=    -2276.56096706  energy(sigma->0) =    -2276.56108417
```

It started from PET-OMat's structure, with the bonds round one or two ions bent to hold the extra charge, slightly shaken. In 14 steps F fell by 1.02 eV, E0 ended at −2276.5611 eV, and the largest force ended at 0.081 eV/Å. The cell's moment is 9.00 μB, against 0.00 without the defect. The relaxation and the second sampling of k took 193 min of wall time on 60 CPU cores.

Its atoms are Sc 1 to 8, Br 9 to 96, Sn 97 to 104, Gd 105 to 113 and Ho 114 to 121. These are the relaxed atoms nearest to the defect, and any others that moved far, with the moments that VASP found in their spheres.

| Atom | From the defect (Å) | Offset x, y, z (Å) | Moved (Å) | Moment (μB) |
|---|---|---|---|---|
| Gd113 (the defect's) | 0.00 | 0.00 0.00 0.00 |  | 6.82 |
| Br62 | 2.79 | 2.41 1.16 −0.77 | 0.10 | −0.02 |
| Br63 | 2.79 | 1.09 −0.48 2.53 | 0.14 | −0.03 |
| Br47 | 2.80 | −1.03 2.56 0.43 | 0.09 | −0.01 |
| Br14 | 2.81 | −2.30 −1.56 0.41 | 0.06 | −0.03 |
| Br29 | 2.82 | 1.28 −2.40 −0.74 | 0.06 | −0.03 |
| Br13 | 2.82 | −0.99 0.17 −2.64 | 0.08 | −0.03 |
| Sn97 | 4.30 | −3.54 1.06 2.19 | 0.40 | 0.00 |
| Gd109 | 4.43 | 3.44 −1.12 −2.55 | 0.32 | 6.82 |
| Gd110 | 4.51 | 2.65 −2.98 2.10 | 0.21 | 6.82 |
| Gd105 | 4.53 | −3.67 −1.04 −2.44 | 0.22 | 6.82 |
| Br18 | 4.57 | −4.34 1.22 −0.71 | 0.07 | −0.01 |
| Sn101 | 4.57 | 3.91 1.06 2.12 | 0.53 | 0.00 |
| Sn100 | 4.57 | −2.40 3.03 −2.45 | 0.49 | 0.00 |
| Sn104 | 6.02 | 4.71 2.84 −2.45 | 0.31 | 0.00 |

VASP's levels round the last filled one were these, in eV.

```
 spin component 1
 k-point     1 :       0.2300    0.2700   -0.2080
  band No.  band energies     occupation
    524       0.5557      1.00000
    525       0.6842      1.00000
    526       0.7043      1.00000
    527       0.7468      1.00000
    528       3.1954      1.00000
    529       3.2469      0.99732
    530       3.3258      0.00264
    531       3.3426      0.00003
    532       3.5850      0.00000
    533       3.6272      0.00000
    534       3.6496      0.00000
    535       3.7200      0.00000
 spin component 2
 k-point     1 :       0.2300    0.2700   -0.2080
  band No.  band energies     occupation
    515       0.3617      1.00000
    516       0.4124      1.00000
    517       0.5576      1.00000
    518       0.6887      1.00000
    519       0.7079      1.00000
    520       0.7479      1.00000
    521       3.6587      0.00000
    522       3.6791      0.00000
    523       3.7203      0.00000
    524       3.7325      0.00000
    525       3.7936      0.00000
    526       3.8311      0.00000
```

The mean potential at the atoms differs from the perfect cell's so that −0.098 eV is added to each, and the perfect cell's highest filled level, 0.821 eV, is taken away. The shares are from VASP's projections on the atoms.

| Spin | Band | Level (eV) | Filling | Atoms spanned | Largest shares |
|---|---|---|---|---|---|
| up | 529 | 2.33 | 1.00 | 10 | Sc4 16%, Sc6 12%, Sc3 12% |
| up | 530 | 2.41 | 0.00 | 9.7 | Sc2 16%, Sc1 12%, Sc8 12% |
| down | 520 | −0.17 | 1.00 | 13.1 | Sn98 20%, Br35 10%, Br24 8% |
| down | 521 | 2.74 | 0.00 | 8.1 | Sc8 21%, Sc2 19%, Sc7 16% |

The orbital that holds the electron, or part of it, spans 10 atoms and lies near the conduction band's edge, so the electron has gone to the band. From this start the defect doesn't localise that carrier, so this isn't counted as a charge state of its own. The carrier is taken as free, which leaves out any weaker binding.

##### Its transition levels

Only charge +3 counts as a state of its own, so no level is found.

#### The Gd-on-Ho antisite, on site Ho1

##### Charge +2, started with one Sn oxidised by two

VASP printed this energy after each step of the relaxation, in eV, and then these last iterations.

```
   1 F= -.22402475E+04 E0= -.22402419E+04  d E =-.112728E-01  mag=     6.1525
   1 F= -.22412250E+04 E0= -.22412204E+04  d E =-.920085E-02  mag=     7.0000
   1 F= -.22413699E+04 E0= -.22413655E+04  d E =-.877275E-02  mag=     6.9987
   1 F= -.22414548E+04 E0= -.22414511E+04  d E =-.741912E-02  mag=     7.0150
   1 F= -.22414945E+04 E0= -.22414912E+04  d E =-.657645E-02  mag=     7.0198
   1 F= -.22415554E+04 E0= -.22415553E+04  d E =-.250572E-03  mag=     7.0003
   1 F= -.22414882E+04 E0= -.22414882E+04  d E =-.898199E-16  mag=     7.0000
   1 F= -.22416308E+04 E0= -.22416308E+04  d E =-.517632E-29  mag=     7.0000
   1 F= -.22416415E+04 E0= -.22416415E+04  d E =-.607917E-17  mag=     6.9997
   1 F= -.22416750E+04 E0= -.22416750E+04  d E =-.703829E-15  mag=     7.0000
   1 F= -.22416822E+04 E0= -.22416822E+04  d E =-.302836E-12  mag=     7.0000
   1 F= -.22412637E+04 E0= -.22412637E+04  d E =-.448190E-19  mag=     7.0000
   1 F= -.22416683E+04 E0= -.22416683E+04  d E =-.115138E-13  mag=     7.0000
   1 F= -.22416846E+04 E0= -.22416846E+04  d E =-.158896E-12  mag=     7.0000
   1 F= -.22415687E+04 E0= -.22415687E+04  d E =-.809206E-14  mag=     7.0000
   1 F= -.22416844E+04 E0= -.22416844E+04  d E =-.855474E-39  mag=     7.0001

       N       E                     dE             d eps       ncg     rms          rms(c)
...
DAV:  23    -0.224168465517E+04   -0.26439E-02   -0.29622E-02  3810   0.637E-01    0.840E-01
DAV:  24    -0.224168553170E+04   -0.87653E-03   -0.10591E-02  3105   0.347E-01    0.805E-01
DAV:  25    -0.224168567504E+04   -0.14334E-03   -0.47738E-03  2130   0.292E-01    0.711E-01
DAV:  26    -0.224168464324E+04    0.10318E-02   -0.98334E-03  3630   0.293E-01    0.586E-01
DAV:  27    -0.224168445418E+04    0.18907E-03   -0.54758E-03  2940   0.270E-01    0.614E-01
DAV:  28    -0.224168441619E+04    0.37983E-04   -0.16632E-03  1755   0.214E-01
   1 F= -.22416844E+04 E0= -.22416844E+04  d E =-.855474E-39  mag=     7.0001

  free  energy   TOTEN  =     -2241.68441619 eV
  energy  without entropy=    -2241.68441619  energy(sigma->0) =    -2241.68441619
```

It has 2 holes more than the nominal charges would give. It started from the atoms of charge 0, with that cation's neighbours drawn in. In 16 steps F fell by 1.44 eV, E0 ended at −2241.6844 eV, and the largest force ended at 0.101 eV/Å. The cell's moment is 7.00 μB, against 0.00 without the defect. The relaxation and the second sampling of k took 322 min of wall time on 60 CPU cores.

Its atoms are Sc 1 to 8, Br 9 to 96, Sn 97 to 104, Gd 105 to 113 and Ho 114 to 120. These are the relaxed atoms nearest to the defect, and any others that moved far, with the moments that VASP found in their spheres.

| Atom | From the defect (Å) | Offset x, y, z (Å) | Moved (Å) | Moment (μB) |
|---|---|---|---|---|
| Gd109 (the defect's) | 0.00 | 0.00 0.00 0.00 | 0.12 | 6.82 |
| Br38 | 2.82 | −1.02 2.53 −0.72 | 0.24 | −0.01 |
| Br12 | 2.82 | 2.29 1.50 0.71 | 0.16 | −0.02 |
| Br17 | 2.83 | −1.12 0.25 2.58 | 0.14 | −0.01 |
| Br23 | 2.83 | 0.99 −2.54 0.77 | 0.08 | −0.02 |
| Br27 | 2.86 | −2.29 −1.46 −0.89 | 0.13 | −0.01 |
| Br11 | 2.86 | 0.93 −0.23 −2.70 | 0.41 | −0.03 |
| Sc4 | 4.01 | 1.22 3.82 −0.02 | 0.14 | 0.00 |
| Ho114 | 4.15 | −1.27 −3.95 −0.04 | 0.05 | 0.00 |
| Br71 | 4.70 | 4.39 −1.48 −0.78 | 0.04 | 0.00 |
| Br50 | 4.70 | 0.11 4.04 2.40 | 0.17 | 0.00 |
| Br21 | 4.72 | 2.27 −0.84 4.05 | 0.06 | 0.00 |
| Br22 | 4.77 | −0.04 −4.04 −2.54 | 0.14 | −0.01 |
| Br19 | 4.78 | −2.16 0.67 −4.21 | 0.30 | −0.01 |
| Sn97 | 5.50 | −0.06 1.86 −5.17 | 0.63 | 0.00 |
| Br52 | 5.86 | −0.90 4.08 −4.11 | 0.46 | 0.01 |
| Br47 | 6.89 | 2.20 3.03 −5.78 | 0.47 | 0.01 |
| Br18 | 7.87 | −1.16 2.24 −7.45 | 0.30 | −0.01 |
| Gd105 | 9.13 | −0.16 −0.15 −9.13 | 0.39 | 6.82 |
| Sn100 | 9.14 | −1.26 2.47 8.71 | 0.60 | 0.00 |

These pairs are much closer than any of their kind in the perfect crystal: Sc–Gd at 4.01 Å.

VASP's levels round the last filled one were these, in eV.

```
 spin component 1
 k-point     1 :       0.2300    0.2700   -0.2080
  band No.  band energies     occupation
    518       0.4450      1.00000
    519       0.5199      1.00000
    520       0.5744      1.00000
    521       0.7138      1.00000
    522       0.8108      1.00000
    523       0.8379      1.00000
    524       1.3594      0.00000
    525       3.0616      0.00000
    526       3.1589      0.00000
    527       3.2176      0.00000
    528       3.2552      0.00000
    529       3.2946      0.00000
 spin component 2
 k-point     1 :       0.2300    0.2700   -0.2080
  band No.  band energies     occupation
    511       0.4479      1.00000
    512       0.5190      1.00000
    513       0.5781      1.00000
    514       0.7160      1.00000
    515       0.8078      1.00000
    516       0.8371      1.00000
    517       1.3617      0.00000
    518       3.0614      0.00000
    519       3.1725      0.00000
    520       3.2235      0.00000
    521       3.2547      0.00000
    522       3.2910      0.00000
```

The mean potential at the atoms differs from the perfect cell's so that +0.029 eV is added to each, and the perfect cell's highest filled level, 0.821 eV, is taken away. The shares are from VASP's projections on the atoms.

| Spin | Band | Level (eV) | Filling | Atoms spanned | Largest shares |
|---|---|---|---|---|---|
| up | 523 | 0.05 | 1.00 | 20.8 | Sn104 11%, Sn101 11%, Br57 6% |
| up | 524 | 0.57 | 0.00 | 5.1 | Sn97 37%, Br19 12%, Br47 12% |
| down | 516 | 0.04 | 1.00 | 21 | Sn104 11%, Sn101 11%, Br57 6% |
| down | 517 | 0.57 | 0.00 | 5.1 | Sn97 37%, Br47 13%, Br19 12% |

VASP's potentials at the atoms were these, in eV.

```
       1 -54.9708       2 -55.0174       3 -54.8504       4 -54.7839       5 -54.8465
       6 -54.8140       7 -54.8881       8 -54.8469       9 -68.8573      10 -68.5889
      11 -68.6971      12 -68.6430      13 -68.2918      14 -69.5543      15 -69.0515
      16 -68.6109      17 -68.6593      18 -69.4978      19 -69.4278      20 -68.4957
      21 -68.6031      22 -68.5622      23 -68.5357      24 -68.2784      25 -68.6325
      26 -69.0340      27 -68.6891      28 -68.5383      29 -68.3370      30 -68.2270
      31 -68.4152      32 -68.7609      33 -68.5318      34 -68.6027      35 -68.2403
      36 -68.4426      37 -68.6818      38 -68.5804      39 -68.4235      40 -68.5447
      41 -68.2470      42 -68.8574      43 -68.5831      44 -68.4387      45 -68.6079
      46 -68.4913      47 -69.4360      48 -68.6644      49 -68.7438      50 -68.5421
      51 -68.3465      52 -69.4225      53 -68.4710      54 -68.6760      55 -68.4099
      56 -68.5939      57 -68.1417      58 -68.3308      59 -68.6115      60 -68.6247
      61 -68.4045      62 -68.4704      63 -68.1686      64 -68.6744      65 -68.7516
      66 -68.4031      67 -68.4558      68 -68.1566      69 -68.5343      70 -68.7156
      71 -68.5727      72 -68.4117      73 -68.3717      74 -68.2546      75 -68.4648
      76 -68.6070      77 -68.5265      78 -68.5752      79 -68.1531      80 -68.4947
      81 -68.6242      82 -68.5749      83 -68.4381      84 -68.6070      85 -68.2707
      86 -68.4620      87 -68.4986      88 -68.4745      89 -68.6085      90 -68.1901
      91 -68.4808      92 -68.6468      93 -68.7097      94 -68.4319      95 -68.3315
      96 -68.1614      97-112.7095      98-110.8000      99-110.8642     100-111.0251
     101-110.6659     102-110.7120     103-110.8316     104-110.7021     105 -51.7888
     106 -51.8978     107 -51.6776     108 -51.8613     109 -51.7529     110 -51.5174
     111 -51.5311     112 -51.5794     113 -51.5661     114 -40.3120     115 -40.3533
     116 -40.2349     117 -40.2054     118 -40.1989     119 -40.2204     120 -40.2475
```

Sn97, 5.5 Å away, lies 1.8 V from the far atoms' median. So the alignment leaves out Br18 and Br47.

The point-charge model gives +0.532 eV for the images. Beyond 6.74 Å the 70 remaining far atoms' potentials differ from the model's by +0.061 V, with a scatter of 0.106 V. So E_corr = 0.532 − (+2)(0.061) = +0.411 eV.

E_defect − E_perfect = −2241.6844 − (−2232.2350) = −9.449 eV.

With the second sampling of k the same atoms gave this.

```
   1 F= -.22416518E+04 E0= -.22416518E+04  d E =-.124108E-17  mag=     7.0000
```

There the difference is −2241.6518 − (−2232.2211) = −9.431 eV. The error bar is √(0.019² + 0.212² + 0.011²), which is rounded to 0.22 eV.

Against the pure elements, with E_F = 0, E_f = −9.449 + (0.411) − (−40.371) + (−32.634) + (+2)(0.943) = 0.58 ± 0.22 eV. It becomes 0.58 − (−6.55) + (−6.64) = 0.49 eV when Br-rich and 0.58 − (−4.65) + (−4.74) = 0.49 eV when Br-poor.

##### Charge +1

VASP printed this energy after each step of the relaxation, in eV, and then these last iterations.

```
   1 F= -.22400348E+04 E0= -.22400281E+04  d E =-.132799E-01  mag=     5.9994
   1 F= -.22405582E+04 E0= -.22405526E+04  d E =-.224056E+04  mag=     8.0014
   2 F= -.22406270E+04 E0= -.22406212E+04  d E =-.224063E+04  mag=     8.0008
   3 F= -.22406372E+04 E0= -.22406314E+04  d E =-.224064E+04  mag=     8.0010
   4 F= -.22406432E+04 E0= -.22406374E+04  d E =-.224064E+04  mag=     8.0016
   5 F= -.22406445E+04 E0= -.22406387E+04  d E =-.224064E+04  mag=     8.0006
   6 F= -.22406456E+04 E0= -.22406398E+04  d E =-.224065E+04  mag=     8.0002
   7 F= -.22406461E+04 E0= -.22406403E+04  d E =-.224065E+04  mag=     7.9999
   8 F= -.22406463E+04 E0= -.22406406E+04  d E =-.224065E+04  mag=     8.0000
   9 F= -.22406471E+04 E0= -.22406413E+04  d E =-.224065E+04  mag=     7.9995
  10 F= -.22406473E+04 E0= -.22406415E+04  d E =-.224065E+04  mag=     7.9996
  11 F= -.22406477E+04 E0= -.22406420E+04  d E =-.224065E+04  mag=     7.9996
  12 F= -.22406465E+04 E0= -.22406407E+04  d E =-.224065E+04  mag=     7.9996
   1 F= -.22406468E+04 E0= -.22406410E+04  d E =-.114990E-01  mag=     8.0000

       N       E                     dE             d eps       ncg     rms          rms(c)
DAV:   1    -0.224064819784E+04   -0.22406E+04   -0.11591E-02  2955   0.380E-01    0.287E-01
DAV:   2    -0.224064672655E+04    0.14713E-02   -0.46457E-03  2820   0.255E-01    0.131E-01
DAV:   3    -0.224064659063E+04    0.13593E-03   -0.52111E-03  2055   0.213E-01    0.170E-01
DAV:   4    -0.224064677741E+04   -0.18678E-03   -0.91523E-04  1545   0.181E-01
   1 F= -.22406468E+04 E0= -.22406410E+04  d E =-.114990E-01  mag=     8.0000

  free  energy   TOTEN  =     -2240.64677741 eV
  energy  without entropy=    -2240.63527840  energy(sigma->0) =    -2240.64102790
```

It started from the perfect crystal's positions, with the bonds round one or two ions bent to hold the extra charge, slightly shaken. In 14 steps F fell by 0.61 eV, E0 ended at −2240.6410 eV, and the largest force ended at 0.077 eV/Å. The cell's moment is 8.00 μB, against 0.00 without the defect. The relaxation and the second sampling of k took 62 min of wall time on 60 CPU cores.

Its atoms are Sc 1 to 8, Br 9 to 96, Sn 97 to 104, Gd 105 to 113 and Ho 114 to 120. These are the relaxed atoms nearest to the defect, and any others that moved far, with the moments that VASP found in their spheres.

| Atom | From the defect (Å) | Offset x, y, z (Å) | Moved (Å) | Moment (μB) |
|---|---|---|---|---|
| Gd109 (the defect's) | 0.00 | 0.00 0.00 0.00 | 0.02 | 6.82 |
| Br17 | 2.79 | −1.13 0.34 2.53 | 0.05 | −0.01 |
| Br11 | 2.81 | 1.05 −0.54 −2.55 | 0.05 | −0.02 |
| Br23 | 2.84 | 1.01 −2.53 0.81 | 0.06 | −0.01 |
| Br12 | 2.85 | 2.31 1.54 0.64 | 0.06 | −0.01 |
| Br38 | 2.85 | −0.94 2.53 −0.92 | 0.05 | −0.01 |
| Br27 | 2.86 | −2.30 −1.48 −0.82 | 0.06 | −0.01 |
| Sc4 | 4.04 | 1.24 3.85 −0.09 | 0.02 | 0.00 |
| Ho114 | 4.13 | −1.24 −3.93 −0.02 | 0.03 | 0.00 |
| Br19 | 4.66 | −2.25 0.55 −4.05 | 0.01 | −0.01 |
| Br50 | 4.70 | 0.08 4.10 2.29 | 0.02 | 0.00 |
| Br21 | 4.75 | 2.38 −0.79 4.04 | 0.01 | 0.00 |
| Br56 | 4.76 | −4.47 1.50 0.63 | 0.01 | 0.00 |
| Br71 | 4.76 | 4.47 −1.44 −0.80 | 0.02 | 0.00 |

These pairs are much closer than any of their kind in the perfect crystal: Gd–Ho at 4.13 Å.

VASP's levels round the last filled one were these, in eV.

```
 spin component 1
 k-point     1 :       0.2300    0.2700   -0.2080
  band No.  band energies     occupation
    519       0.4757      1.00000
    520       0.5680      1.00000
    521       0.7108      1.00000
    522       0.7351      1.00000
    523       0.7577      1.00000
    524       0.7653      0.99999
    525       3.0534      0.00000
    526       3.1088      0.00000
    527       3.2002      0.00000
    528       3.2204      0.00000
    529       3.2331      0.00000
    530       3.2621      0.00000
 spin component 2
 k-point     1 :       0.2300    0.2700   -0.2080
  band No.  band energies     occupation
    511       0.5009      1.00000
    512       0.5281      1.00000
    513       0.6239      1.00000
    514       0.7681      0.99998
    515       0.7935      0.99038
    516       0.8242      0.56976
    517       0.8288      0.43989
    518       3.0652      0.00000
    519       3.1181      0.00000
    520       3.2031      0.00000
    521       3.2224      0.00000
    522       3.2411      0.00000
```

The mean potential at the atoms differs from the perfect cell's so that +0.012 eV is added to each, and the perfect cell's highest filled level, 0.821 eV, is taken away. The shares are from VASP's projections on the atoms.

| Spin | Band | Level (eV) | Filling | Atoms spanned | Largest shares |
|---|---|---|---|---|---|
| up | 524 | −0.04 | 1.00 | 27.3 | Sn97 9%, Sn103 8%, Sn100 6% |
| up | 525 | 2.24 | 0.00 | 11.5 | Sc4 12%, Sc3 12%, Sc7 11% |
| down | 516 | 0.02 | 0.57 | 30.2 | Sn97 8%, Sn98 7%, Sn100 6% |
| down | 517 | 0.02 | 0.44 | 27.7 | Sn104 9%, Sn102 7%, Sn99 6% |

The orbital that holds the hole, or part of it, spans 30.2 atoms and lies near the valence band's edge, so the hole has gone to the band. From this start the defect doesn't localise that carrier, so this isn't counted as a charge state of its own. The carrier is taken as free, which leaves out any weaker binding.

##### Charge 0

VASP printed this energy after each step of the relaxation, in eV, and then these last iterations.

```
   1 F= -.22397936E+04 E0= -.22397936E+04  d E =-.751262E-20  mag=     7.0000
   1 F= -.22398044E+04 E0= -.22398044E+04  d E =-.223980E+04  mag=     7.0000
   2 F= -.22398066E+04 E0= -.22398066E+04  d E =-.223981E+04  mag=     7.0000
   3 F= -.22398082E+04 E0= -.22398082E+04  d E =-.223981E+04  mag=     7.0000
   4 F= -.22398079E+04 E0= -.22398079E+04  d E =-.223981E+04  mag=     7.0000
   5 F= -.22398096E+04 E0= -.22398096E+04  d E =-.223981E+04  mag=     7.0000
   6 F= -.22398078E+04 E0= -.22398078E+04  d E =-.223981E+04  mag=     7.0000
   7 F= -.22398093E+04 E0= -.22398093E+04  d E =-.223981E+04  mag=     7.0000
   8 F= -.22398092E+04 E0= -.22398092E+04  d E =-.223981E+04  mag=     7.0000
   9 F= -.22398090E+04 E0= -.22398090E+04  d E =-.223981E+04  mag=     7.0000
  10 F= -.22398061E+04 E0= -.22398061E+04  d E =-.223981E+04  mag=     7.0000
  11 F= -.22398079E+04 E0= -.22398079E+04  d E =-.223981E+04  mag=     7.0000
  12 F= -.22398065E+04 E0= -.22398065E+04  d E =-.223981E+04  mag=     7.0000
   1 F= -.22398067E+04 E0= -.22398067E+04  d E =-.518019E-28  mag=     7.0000

       N       E                     dE             d eps       ncg     rms          rms(c)
DAV:   1    -0.223980662446E+04   -0.22398E+04   -0.34958E-04  1515   0.176E-01    0.365E-02
DAV:   2    -0.223980664858E+04   -0.24117E-04   -0.25779E-04  1395   0.109E-01    0.288E-02
DAV:   3    -0.223980665816E+04   -0.95779E-05   -0.11076E-04  1245   0.117E-01    0.251E-02
DAV:   4    -0.223980666485E+04   -0.66959E-05   -0.83503E-05  1215   0.774E-02
   1 F= -.22398067E+04 E0= -.22398067E+04  d E =-.518019E-28  mag=     7.0000

  free  energy   TOTEN  =     -2239.80666485 eV
  energy  without entropy=    -2239.80666485  energy(sigma->0) =    -2239.80666485
```

At this charge every ion could keep its nominal one. It started from PET-OMat's structure, slightly shaken. In 14 steps F fell by 0.01 eV, E0 ended at −2239.8067 eV, and the largest force ended at 0.089 eV/Å. The cell's moment is 7.00 μB, against 0.00 without the defect. The relaxation and the second sampling of k took 83 min of wall time on 60 CPU cores.

Its atoms are Sc 1 to 8, Br 9 to 96, Sn 97 to 104, Gd 105 to 113 and Ho 114 to 120. These are the relaxed atoms nearest to the defect, and any others that moved far, with the moments that VASP found in their spheres.

| Atom | From the defect (Å) | Offset x, y, z (Å) | Moved (Å) | Moment (μB) |
|---|---|---|---|---|
| Gd109 (the defect's) | 0.00 | 0.00 0.00 0.00 | 0.01 | 6.82 |
| Br11 | 2.79 | 1.05 −0.55 −2.53 | 0.04 | −0.03 |
| Br17 | 2.80 | −1.14 0.34 2.53 | 0.04 | −0.01 |
| Br38 | 2.84 | −0.93 2.53 −0.90 | 0.06 | −0.01 |
| Br12 | 2.85 | 2.30 1.55 0.66 | 0.06 | −0.01 |
| Br23 | 2.85 | 1.00 −2.53 0.84 | 0.06 | −0.01 |
| Br27 | 2.85 | −2.31 −1.47 −0.78 | 0.05 | −0.01 |
| Sc4 | 4.06 | 1.23 3.86 −0.08 | 0.04 | 0.00 |
| Ho114 | 4.13 | −1.25 −3.93 −0.02 | 0.03 | 0.00 |
| Br19 | 4.64 | −2.26 0.55 −4.02 | 0.01 | −0.02 |
| Br50 | 4.70 | 0.08 4.10 2.31 | 0.01 | 0.00 |
| Br71 | 4.73 | 4.44 −1.44 −0.75 | 0.02 | 0.00 |
| Br21 | 4.74 | 2.37 −0.80 4.03 | 0.01 | 0.00 |
| Br56 | 4.77 | −4.48 1.50 0.65 | 0.01 | 0.00 |

These pairs are much closer than any of their kind in the perfect crystal: Gd–Ho at 4.13 Å.

VASP's levels round the last filled one were these, in eV.

```
 spin component 1
 k-point     1 :       0.2300    0.2700   -0.2080
  band No.  band energies     occupation
    519       0.5313      1.00000
    520       0.6241      1.00000
    521       0.7706      1.00000
    522       0.7991      1.00000
    523       0.8159      1.00000
    524       0.8217      1.00000
    525       3.0028      0.00000
    526       3.0614      0.00000
    527       3.1477      0.00000
    528       3.1706      0.00000
    529       3.2005      0.00000
    530       3.2297      0.00000
 spin component 2
 k-point     1 :       0.2300    0.2700   -0.2080
  band No.  band energies     occupation
    512       0.5311      1.00000
    513       0.6241      1.00000
    514       0.7707      1.00000
    515       0.7991      1.00000
    516       0.8160      1.00000
    517       0.8215      1.00000
    518       3.0156      0.00000
    519       3.0676      0.00000
    520       3.1510      0.00000
    521       3.1707      0.00000
    522       3.2072      0.00000
    523       3.2374      0.00000
```

The mean potential at the atoms differs from the perfect cell's so that −0.006 eV is added to each, and the perfect cell's highest filled level, 0.821 eV, is taken away. The shares are from VASP's projections on the atoms.

| Spin | Band | Level (eV) | Filling | Atoms spanned | Largest shares |
|---|---|---|---|---|---|
| up | 524 | −0.01 | 1.00 | 28.8 | Sn101 8%, Sn102 7%, Sn104 7% |
| up | 525 | 2.18 | 0.00 | 10.4 | Sc4 15%, Sc3 14%, Sc7 13% |
| down | 517 | −0.01 | 1.00 | 30 | Sn101 8%, Sn104 7%, Sn102 7% |
| down | 518 | 2.19 | 0.00 | 11.2 | Sc7 12%, Sc8 11%, Sc3 10% |

E_defect − E_perfect = −2239.8067 − (−2232.2350) = −7.572 eV.

With the second sampling of k the same atoms gave this.

```
   1 F= -.22397924E+04 E0= -.22397924E+04  d E =-.855563E-41  mag=     7.0000
```

There the difference is −2239.7924 − (−2232.2211) = −7.571 eV. The error bar is √(0.000² + 0.009²), which is rounded to 0.01 eV.

Against the pure elements, with E_F = 0, E_f = −7.572 − (−40.371) + (−32.634) = 0.17 ± 0.01 eV. It becomes 0.17 − (−6.55) + (−6.64) = 0.07 eV when Br-rich and 0.17 − (−4.65) + (−4.74) = 0.07 eV when Br-poor.

##### Charge −1

VASP printed this energy after each step of the relaxation, in eV, and then these last iterations.

```
   1 F= -.22365838E+04 E0= -.22365834E+04  d E =-.863221E-03  mag=     7.9995
   1 F= -.22367009E+04 E0= -.22366999E+04  d E =-.198146E-02  mag=     8.0000
   1 F= -.22367993E+04 E0= -.22367985E+04  d E =-.145993E-02  mag=     7.9682
   1 F= -.22368009E+04 E0= -.22368000E+04  d E =-.180024E-02  mag=     8.0000
   1 F= -.22368014E+04 E0= -.22368005E+04  d E =-.187939E-02  mag=     8.0000
   1 F= -.22368023E+04 E0= -.22368013E+04  d E =-.196032E-02  mag=     8.0000
   1 F= -.22368032E+04 E0= -.22368022E+04  d E =-.190211E-02  mag=     8.0000
   1 F= -.22367715E+04 E0= -.22367707E+04  d E =-.158459E-02  mag=     8.0001
   1 F= -.22368019E+04 E0= -.22368010E+04  d E =-.169739E-02  mag=     8.0000
   1 F= -.22368059E+04 E0= -.22368051E+04  d E =-.174017E-02  mag=     8.0000
   1 F= -.22367622E+04 E0= -.22367610E+04  d E =-.240031E-02  mag=     5.9940
   1 F= -.22367914E+04 E0= -.22367903E+04  d E =-.227600E-02  mag=     5.9999
   1 F= -.22367970E+04 E0= -.22367959E+04  d E =-.210577E-02  mag=     6.0000

       N       E                     dE             d eps       ncg     rms          rms(c)
...
DAV:  19    -0.223680770391E+04   -0.22330E-02   -0.10660E-02  3015   0.277E-01    0.373E+00
DAV:  20    -0.223680666252E+04    0.10414E-02   -0.13038E-03  1815   0.245E-01    0.356E+00
DAV:  21    -0.223680609044E+04    0.57209E-03   -0.31282E-04  1260   0.166E-01    0.347E+00
DAV:  22    -0.223679928237E+04    0.68081E-02   -0.83271E-03  3315   0.344E-01    0.258E+00
DAV:  23    -0.223679714422E+04    0.21382E-02   -0.17093E-02  3705   0.301E-01    0.192E+00
DAV:  24    -0.223679697773E+04    0.16649E-03   -0.17939E-03  2070   0.224E-01
   1 F= -.22367970E+04 E0= -.22367959E+04  d E =-.210577E-02  mag=     6.0000

  free  energy   TOTEN  =     -2236.79697773 eV
  energy  without entropy=    -2236.79487196  energy(sigma->0) =    -2236.79592484
```

It started from the perfect crystal's positions, with the bonds round one or two ions bent to hold the extra charge, slightly shaken. In 13 steps F fell by 0.21 eV, E0 ended at −2236.7959 eV, and the largest force ended at 0.103 eV/Å. The cell's moment is 6.00 μB, against 0.00 without the defect. The relaxation and the second sampling of k took 167 min of wall time on 60 CPU cores.

Its atoms are Sc 1 to 8, Br 9 to 96, Sn 97 to 104, Gd 105 to 113 and Ho 114 to 120. These are the relaxed atoms nearest to the defect, and any others that moved far, with the moments that VASP found in their spheres.

| Atom | From the defect (Å) | Offset x, y, z (Å) | Moved (Å) | Moment (μB) |
|---|---|---|---|---|
| Gd109 (the defect's) | 0.00 | 0.00 0.00 0.00 | 0.03 | 6.81 |
| Br17 | 2.80 | −1.16 0.34 2.52 | 0.04 | −0.01 |
| Br11 | 2.81 | 1.04 −0.56 −2.55 | 0.05 | −0.03 |
| Br12 | 2.83 | 2.30 1.53 0.64 | 0.07 | −0.01 |
| Br38 | 2.84 | −0.95 2.51 −0.93 | 0.05 | −0.01 |
| Br23 | 2.85 | 0.99 −2.54 0.82 | 0.06 | −0.01 |
| Br27 | 2.86 | −2.31 −1.48 −0.82 | 0.06 | −0.01 |
| Sc4 | 4.06 | 1.22 3.87 −0.10 | 0.05 | −0.08 |
| Ho114 | 4.14 | −1.26 −3.95 −0.02 | 0.03 | −0.01 |
| Br19 | 4.67 | −2.29 0.54 −4.04 | 0.00 | −0.02 |
| Br50 | 4.69 | 0.07 4.08 2.31 | 0.01 | 0.00 |
| Br21 | 4.71 | 2.34 −0.79 4.02 | 0.03 | 0.00 |
| Br71 | 4.74 | 4.44 −1.45 −0.79 | 0.02 | 0.00 |
| Br56 | 4.77 | −4.49 1.48 0.63 | 0.02 | 0.00 |

VASP's levels round the last filled one were these, in eV.

```
 spin component 1
 k-point     1 :       0.2300    0.2700   -0.2080
  band No.  band energies     occupation
    519       0.5060      1.00000
    520       0.5986      1.00000
    521       0.7446      1.00000
    522       0.7723      1.00000
    523       0.7860      1.00000
    524       0.7949      1.00000
    525       3.2350      0.00000
    526       3.3098      0.00000
    527       3.3639      0.00000
    528       3.3915      0.00000
    529       3.4153      0.00000
    530       3.4427      0.00000
 spin component 2
 k-point     1 :       0.2300    0.2700   -0.2080
  band No.  band energies     occupation
    513       0.5982      1.00000
    514       0.7440      1.00000
    515       0.7717      1.00000
    516       0.7855      1.00000
    517       0.7940      1.00000
    518       3.0054      0.96655
    519       3.0572      0.03345
    520       3.1394      0.00000
    521       3.1560      0.00000
    522       3.3293      0.00000
    523       3.3573      0.00000
    524       3.4678      0.00000
```

The mean potential at the atoms differs from the perfect cell's so that −0.028 eV is added to each, and the perfect cell's highest filled level, 0.821 eV, is taken away. The shares are from VASP's projections on the atoms.

| Spin | Band | Level (eV) | Filling | Atoms spanned | Largest shares |
|---|---|---|---|---|---|
| up | 524 | −0.05 | 1.00 | 27.6 | Sn101 9%, Sn104 8%, Sn102 5% |
| up | 525 | 2.39 | 0.00 | 9.4 | Sc4 20%, Sc3 17%, Sc7 12% |
| down | 518 | 2.16 | 0.97 | 11 | Sc5 12%, Sc1 12%, Sc6 12% |
| down | 519 | 2.21 | 0.03 | 10.6 | Sc7 13%, Sc8 12%, Sc3 12% |

The orbital that holds the electron, or part of it, spans 11 atoms and lies near the conduction band's edge, so the electron has gone to the band. From this start the defect doesn't localise that carrier, so this isn't counted as a charge state of its own. The carrier is taken as free, which leaves out any weaker binding.

##### Its transition levels

Of these states, that at 0 is lowest for every Fermi level in the gap.

#### The Gd-on-Sc antisite, on site Sc1

##### Charge +2, started with one Sn oxidised by two

VASP printed this energy after each step of the relaxation, in eV, and then these last iterations.

```
   1 F= -.22624687E+04 E0= -.22624632E+04  d E =-.110778E-01  mag=     7.8137
   1 F= -.22634480E+04 E0= -.22634443E+04  d E =-.752757E-02  mag=    -6.9982
   1 F= -.22636240E+04 E0= -.22636207E+04  d E =-.648826E-02  mag=    -6.9995
   1 F= -.22637277E+04 E0= -.22637271E+04  d E =-.128117E-02  mag=    -7.0193
   1 F= -.22638055E+04 E0= -.22638055E+04  d E =-.251502E-12  mag=    -7.0000
   1 F= -.22637661E+04 E0= -.22637661E+04  d E =-.193144E-37  mag=     7.0000
   1 F= -.22638748E+04 E0= -.22638748E+04  d E =-.178498E-27  mag=     7.0003
   1 F= -.22638886E+04 E0= -.22638886E+04  d E =-.384468E-33  mag=     7.0000
   1 F= -.22639139E+04 E0= -.22639139E+04  d E =-.494127E-27  mag=     7.0000
   1 F= -.22639171E+04 E0= -.22639171E+04  d E =-.113117E-33  mag=     7.0000
   1 F= -.22639105E+04 E0= -.22639105E+04  d E =-.492030E-39  mag=     7.0000
   1 F= -.22639191E+04 E0= -.22639191E+04  d E =-.477875E-29  mag=     7.0000
   1 F= -.22633433E+04 E0= -.22633433E+04  d E =-.902233E-32  mag=     7.0000
   1 F= -.22639231E+04 E0= -.22639231E+04  d E =-.161388E-11  mag=     7.0000

       N       E                     dE             d eps       ncg     rms          rms(c)
DAV:   1    -0.226392294098E+04   -0.22639E+04   -0.15493E-03  1260   0.368E-01    0.432E-02
DAV:   2    -0.226392302346E+04   -0.82481E-04   -0.83082E-04  1260   0.324E-01    0.652E-02
DAV:   3    -0.226392308449E+04   -0.61026E-04   -0.61282E-04  1260   0.279E-01
   1 F= -.22639231E+04 E0= -.22639231E+04  d E =-.161388E-11  mag=     7.0000

  free  energy   TOTEN  =     -2263.92308449 eV
  energy  without entropy=    -2263.92308449  energy(sigma->0) =    -2263.92308449
```

It has 2 holes more than the nominal charges would give. It started from the atoms of charge 0, with that cation's neighbours drawn in. In 14 steps F fell by 1.45 eV, E0 ended at −2263.9231 eV, and the largest force ended at 0.057 eV/Å. The cell's moment is 7.00 μB, against 0.00 without the defect. The relaxation and the second sampling of k took 231 min of wall time on 60 CPU cores.

Its atoms are Sc 1 to 7, Br 8 to 95, Sn 96 to 103, Gd 104 to 112 and Ho 113 to 120. These are the relaxed atoms nearest to the defect, and any others that moved far, with the moments that VASP found in their spheres.

| Atom | From the defect (Å) | Offset x, y, z (Å) | Moved (Å) | Moment (μB) |
|---|---|---|---|---|
| Gd104 (the defect's) | 0.00 | 0.00 0.00 0.00 | 0.16 | 6.82 |
| Br27 | 2.79 | 1.14 −0.30 −2.53 | 0.19 | −0.01 |
| Br53 | 2.81 | −2.29 −1.41 −0.79 | 0.31 | −0.02 |
| Br36 | 2.82 | 1.10 −2.51 0.64 | 0.32 | −0.01 |
| Br64 | 2.83 | −0.94 2.55 −0.78 | 0.17 | −0.02 |
| Br63 | 2.86 | −0.97 0.09 2.69 | 0.54 | −0.02 |
| Br25 | 2.86 | 2.25 1.50 0.93 | 0.16 | −0.02 |
| Sc1 | 4.03 | 1.23 3.84 0.06 | 0.07 | 0.00 |
| Ho120 | 4.07 | −1.20 −3.88 −0.14 | 0.21 | 0.00 |
| Br66 | 4.67 | −2.20 0.75 −4.05 | 0.01 | 0.00 |
| Br8 | 4.69 | 0.05 4.00 2.44 | 0.14 | −0.01 |
| Br23 | 4.71 | 2.17 −0.73 4.11 | 0.30 | −0.01 |
| Br69 | 4.78 | −4.49 1.44 0.76 | 0.07 | 0.00 |
| Br16 | 4.81 | 2.35 3.48 −2.33 | 0.12 | 0.00 |
| Sn97 | 5.39 | 0.02 −1.89 5.04 | 0.59 | 0.00 |
| Br34 | 5.79 | 0.84 −4.12 3.98 | 0.51 | 0.01 |
| Br83 | 6.84 | −2.22 −3.06 5.70 | 0.50 | 0.01 |
| Gd106 | 9.01 | 0.21 0.09 9.01 | 0.37 | 6.82 |
| Sn102 | 9.27 | 1.27 −2.55 −8.83 | 0.56 | 0.00 |

These pairs are much closer than any of their kind in the perfect crystal: Gd–Ho at 4.07 Å.

VASP's levels round the last filled one were these, in eV.

```
 spin component 1
 k-point     1 :       0.2300    0.2700   -0.2080
  band No.  band energies     occupation
    517       0.4553      1.00000
    518       0.5310      1.00000
    519       0.5816      1.00000
    520       0.7268      1.00000
    521       0.8104      1.00000
    522       0.8364      1.00000
    523       1.3900      0.00000
    524       3.1055      0.00000
    525       3.1984      0.00000
    526       3.2530      0.00000
    527       3.3016      0.00000
    528       3.3275      0.00000
 spin component 2
 k-point     1 :       0.2300    0.2700   -0.2080
  band No.  band energies     occupation
    510       0.4583      1.00000
    511       0.5301      1.00000
    512       0.5861      1.00000
    513       0.7294      1.00000
    514       0.8076      1.00000
    515       0.8351      1.00000
    516       1.3926      0.00000
    517       3.1068      0.00000
    518       3.2093      0.00000
    519       3.2507      0.00000
    520       3.2992      0.00000
    521       3.3312      0.00000
```

The mean potential at the atoms differs from the perfect cell's so that +0.018 eV is added to each, and the perfect cell's highest filled level, 0.821 eV, is taken away. The shares are from VASP's projections on the atoms.

| Spin | Band | Level (eV) | Filling | Atoms spanned | Largest shares |
|---|---|---|---|---|---|
| up | 522 | 0.03 | 1.00 | 20.1 | Sn98 12%, Sn100 9%, Br29 7% |
| up | 523 | 0.59 | 0.00 | 5.1 | Sn97 37%, Br83 12%, Br23 12% |
| down | 515 | 0.03 | 1.00 | 21 | Sn98 12%, Sn100 8%, Br29 7% |
| down | 516 | 0.59 | 0.00 | 5.1 | Sn97 37%, Br83 12%, Br23 12% |

VASP's potentials at the atoms were these, in eV.

```
       1 -54.9233       2 -54.8400       3 -54.8379       4 -54.8429       5 -54.8189
       6 -54.9497       7 -54.8453       8 -68.6293       9 -68.5984      10 -68.5730
      11 -68.6346      12 -68.2671      13 -68.3882      14 -68.6676      15 -68.6065
      16 -68.5293      17 -68.6236      18 -68.3027      19 -68.4812      20 -68.5883
      21 -68.7850      22 -68.5980      23 -69.3769      24 -69.4356      25 -68.8105
      26 -68.8748      27 -68.6133      28 -68.3385      29 -68.1515      30 -68.4198
      31 -68.6360      32 -68.8735      33 -68.7169      34 -69.3683      35 -68.3906
      36 -68.5322      37 -68.6440      38 -68.3996      39 -68.4871      40 -68.1672
      41 -68.4756      42 -68.4776      43 -68.4927      44 -68.6942      45 -68.2746
      46 -68.5839      47 -68.5980      48 -68.7322      49 -68.4129      50 -68.4360
      51 -68.2040      52 -68.4819      53 -68.6003      54 -68.4073      55 -68.5992
      56 -68.2080      57 -68.3272      58 -68.6120      59 -68.9865      60 -68.3954
      61 -68.5231      62 -68.1670      63 -68.8882      64 -68.6137      65 -68.3829
      66 -68.4765      67 -68.1618      68 -68.4909      69 -68.7235      70 -68.5643
      71 -68.3945      72 -69.5420      73 -68.3053      74 -68.3630      75 -68.5838
      76 -68.4994      77 -68.5737      78 -68.1725      79 -68.3350      80 -68.5786
      81 -68.6131      82 -68.5366      83 -69.4143      84 -68.4864      85 -68.4664
      86 -68.4743      87 -68.4599      88 -68.5934      89 -68.2440      90 -68.5537
      91 -68.6336      92 -68.7619      93 -68.3956      94 -68.4960      95 -68.1288
      96-110.7978      97-112.6661      98-110.7082      99-110.8260     100-110.7018
     101-110.6680     102-111.0233     103-110.8648     104 -51.6991     105 -51.9382
     106 -51.7992     107 -51.5682     108 -51.5632     109 -51.5279     110 -51.5234
     111 -51.8484     112 -51.6702     113 -40.3261     114 -40.3484     115 -40.2208
     116 -40.1817     117 -40.2012     118 -40.1901     119 -40.1828     120 -40.1090
```

Sn97, 5.4 Å away, lies 1.7 V from the far atoms' median. So the alignment leaves out Br24 and Br83.

The point-charge model gives +0.532 eV for the images. Beyond 6.74 Å the 71 remaining far atoms' potentials differ from the model's by +0.051 V, with a scatter of 0.107 V. So E_corr = 0.532 − (+2)(0.051) = +0.431 eV.

E_defect − E_perfect = −2263.9231 − (−2232.2350) = −31.688 eV.

With the second sampling of k the same atoms gave this.

```
   1 F= -.22638934E+04 E0= -.22638934E+04  d E =-.166644E-12  mag=     7.0000
```

There the difference is −2263.8934 − (−2232.2211) = −31.672 eV. The error bar is √(0.016² + 0.214² + 0.004²), which is rounded to 0.22 eV.

Against the pure elements, with E_F = 0, E_f = −31.688 + (0.431) − (−40.371) + (−11.084) + (+2)(0.943) = −0.08 ± 0.22 eV. It becomes −0.08 − (−6.55) + (−5.98) = 0.49 eV when Br-rich and −0.08 − (−4.65) + (−4.07) = 0.49 eV when Br-poor.

##### Charge +1

VASP printed this energy after each step of the relaxation, in eV, and then these last iterations.

```
   1 F= -.22604962E+04 E0= -.22604899E+04  d E =-.126463E-01  mag=     6.0000
   1 F= -.22625915E+04 E0= -.22625857E+04  d E =-.226259E+04  mag=     6.0000
   2 F= -.22627070E+04 E0= -.22627013E+04  d E =-.226271E+04  mag=     6.0000
   3 F= -.22628427E+04 E0= -.22628371E+04  d E =-.226284E+04  mag=     6.0000
   4 F= -.22628556E+04 E0= -.22628499E+04  d E =-.226286E+04  mag=     6.0000
   5 F= -.22628565E+04 E0= -.22628507E+04  d E =-.226286E+04  mag=     6.0000
   6 F= -.22626746E+04 E0= -.22626693E+04  d E =-.226267E+04  mag=     6.0000
   7 F= -.22628800E+04 E0= -.22628745E+04  d E =-.226288E+04  mag=     6.0000
   8 F= -.22628273E+04 E0= -.22628224E+04  d E =-.226283E+04  mag=     6.0000
   9 F= -.22628884E+04 E0= -.22628831E+04  d E =-.226289E+04  mag=     6.0000
  10 F= -.22628275E+04 E0= -.22628232E+04  d E =-.226283E+04  mag=     6.0001
  11 F= -.22628891E+04 E0= -.22628845E+04  d E =-.226289E+04  mag=     6.0002
  12 F= -.22628460E+04 E0= -.22628441E+04  d E =-.226285E+04  mag=     6.0002
  13 F= -.22628962E+04 E0= -.22628930E+04  d E =-.226290E+04  mag=     6.0007
  14 F= -.22628789E+04 E0= -.22628787E+04  d E =-.226288E+04  mag=     6.0000
  15 F= -.22629084E+04 E0= -.22629079E+04  d E =-.226291E+04  mag=     6.0000
  16 F= -.22629185E+04 E0= -.22629182E+04  d E =-.226292E+04  mag=     6.0006
  17 F= -.22627674E+04 E0= -.22627674E+04  d E =-.226277E+04  mag=     6.0002
  18 F= -.22629300E+04 E0= -.22629300E+04  d E =-.226293E+04  mag=     6.0000
  19 F= -.22628867E+04 E0= -.22628867E+04  d E =-.226289E+04  mag=     6.0000
  20 F= -.22629487E+04 E0= -.22629487E+04  d E =-.226295E+04  mag=     6.0000
  21 F= -.22629091E+04 E0= -.22629091E+04  d E =-.226291E+04  mag=     6.0000
  22 F= -.22629565E+04 E0= -.22629565E+04  d E =-.226296E+04  mag=     6.0000
  23 F= -.22628932E+04 E0= -.22628932E+04  d E =-.226289E+04  mag=     6.0000
  24 F= -.22629584E+04 E0= -.22629584E+04  d E =-.226296E+04  mag=     6.0000
  25 F= -.22629004E+04 E0= -.22629004E+04  d E =-.226290E+04  mag=     6.0000
  26 F= -.22629636E+04 E0= -.22629636E+04  d E =-.226296E+04  mag=     6.0000
  27 F= -.22629242E+04 E0= -.22629242E+04  d E =-.226292E+04  mag=     6.0000
   1 F= -.22629775E+04 E0= -.22629775E+04  d E =-.329010E-18  mag=     6.0000

       N       E                     dE             d eps       ncg     rms          rms(c)
DAV:   1    -0.226297735763E+04   -0.22630E+04   -0.50702E-03  1485   0.327E-01    0.179E-01
DAV:   2    -0.226297745157E+04   -0.93940E-04   -0.92685E-04  1245   0.234E-01    0.217E-01
DAV:   3    -0.226297748141E+04   -0.29839E-04   -0.29152E-04  1170   0.182E-01
   1 F= -.22629775E+04 E0= -.22629775E+04  d E =-.329010E-18  mag=     6.0000

  free  energy   TOTEN  =     -2262.97748141 eV
  energy  without entropy=    -2262.97748141  energy(sigma->0) =    -2262.97748141
```

It has 1 hole more than the nominal charges would give. It started from the perfect crystal's positions, with the bonds round one or two ions bent to hold the extra charge, slightly shaken. In 29 steps F fell by 2.48 eV, E0 ended at −2262.9775 eV, and the largest force ended at 0.308 eV/Å. The relaxation hadn't ended, with about 0.09 eV still to gain, so the energy is an upper bound. The cell's moment is 6.00 μB, against 0.00 without the defect. The relaxation and the second sampling of k took 348 min of wall time on 60 CPU cores.

Its atoms are Sc 1 to 7, Br 8 to 95, Sn 96 to 103, Gd 104 to 112 and Ho 113 to 120. These are the relaxed atoms nearest to the defect, and any others that moved far, with the moments that VASP found in their spheres.

| Atom | From the defect (Å) | Offset x, y, z (Å) | Moved (Å) | Moment (μB) |
|---|---|---|---|---|
| Gd104 (the defect's) | 0.00 | 0.00 0.00 0.00 | 0.16 | 6.82 |
| Br27 | 2.78 | 1.25 −0.53 −2.43 | 0.14 | −0.01 |
| Br63 | 2.80 | −1.08 0.52 2.53 | 0.23 | −0.03 |
| Br64 | 2.82 | −0.86 2.55 −0.85 | 0.25 | −0.02 |
| Br53 | 2.83 | −2.26 −1.54 −0.72 | 0.29 | −0.01 |
| Br25 | 2.86 | 2.31 1.46 0.86 | 0.10 | −0.01 |
| Br36 | 2.86 | 1.05 −2.51 0.91 | 0.16 | −0.01 |
| Sc1 | 4.02 | 1.30 3.80 0.07 | 0.10 | 0.00 |
| Ho120 | 4.12 | −1.13 −3.97 −0.01 | 0.12 | 0.00 |
| Br66 | 4.56 | −2.17 0.65 −3.96 | 0.03 | 0.00 |
| Br23 | 4.65 | 2.31 −0.68 3.98 | 0.11 | −0.02 |
| Br8 | 4.70 | 0.17 4.01 2.45 | 0.08 | −0.01 |
| Br69 | 4.73 | −4.45 1.37 0.84 | 0.03 | 0.00 |
| Gd105 | 4.77 | 0.91 1.77 4.33 | 0.08 | 6.82 |
| Sn103 | 8.56 | −4.34 5.59 4.81 | 0.29 | −0.26 |

These pairs are much closer than any of their kind in the perfect crystal: Gd–Sc at 4.02 Å and Gd–Ho at 4.12 Å.

VASP's levels round the last filled one were these, in eV.

```
 spin component 1
 k-point     1 :       0.2300    0.2700   -0.2080
  band No.  band energies     occupation
    517       0.4771      1.00000
    518       0.5420      1.00000
    519       0.6108      1.00000
    520       0.7404      1.00000
    521       0.8024      1.00000
    522       0.8334      1.00000
    523       1.2087      0.00000
    524       3.0683      0.00000
    525       3.1273      0.00000
    526       3.2131      0.00000
    527       3.2435      0.00000
    528       3.3048      0.00000
 spin component 2
 k-point     1 :       0.2300    0.2700   -0.2080
  band No.  band energies     occupation
    511       0.5079      1.00000
    512       0.5860      1.00000
    513       0.7261      1.00000
    514       0.7542      1.00000
    515       0.8031      1.00000
    516       0.8319      1.00000
    517       3.0701      0.00000
    518       3.1317      0.00000
    519       3.2132      0.00000
    520       3.2437      0.00000
    521       3.3041      0.00000
    522       3.3790      0.00000
```

The mean potential at the atoms differs from the perfect cell's so that +0.002 eV is added to each, and the perfect cell's highest filled level, 0.821 eV, is taken away. The shares are from VASP's projections on the atoms.

| Spin | Band | Level (eV) | Filling | Atoms spanned | Largest shares |
|---|---|---|---|---|---|
| up | 522 | 0.01 | 1.00 | 20.1 | Sn99 14%, Sn96 8%, Br12 7% |
| up | 523 | 0.39 | 0.00 | 5.6 | Sn103 35%, Br56 13%, Br89 12% |
| down | 516 | 0.01 | 1.00 | 20.1 | Sn99 14%, Sn96 8%, Br12 7% |
| down | 517 | 2.25 | 0.00 | 6.4 | Sc7 26%, Sc6 24%, Sc2 11% |

The extra carrier sits on Sn103, 8.6 Å away, so this state is a polaron at a distance from the defect, and a nearer ion might bind it more strongly.

VASP's potentials at the atoms were these, in eV.

```
       1 -54.8315       2 -54.9015       3 -54.8636       4 -54.9435       5 -54.8882
       6 -54.9466       7 -54.9567       8 -68.4945       9 -68.6762      10 -68.4150
      11 -68.6277      12 -68.1462      13 -68.3629      14 -68.6524      15 -68.6812
      16 -68.4245      17 -68.5109      18 -68.1850      19 -68.5919      20 -68.6813
      21 -68.5040      22 -68.5300      23 -68.2684      24 -68.6127      25 -68.7072
      26 -68.6282      27 -68.4941      28 -68.4063      29 -68.1626      30 -68.4510
      31 -68.6402      32 -68.6547      33 -68.6694      34 -68.2739      35 -68.4167
      36 -68.6368      37 -68.6344      38 -68.4594      39 -68.5546      40 -68.1897
      41 -68.4572      42 -68.5495      43 -68.4879      44 -68.6966      45 -68.1737
      46 -68.4907      47 -68.6538      48 -68.7579      49 -68.4460      50 -68.3471
      51 -68.1683      52 -68.5412      53 -68.6614      54 -68.6490      55 -68.7026
      56 -68.8031      57 -68.3928      58 -68.6469      59 -68.7087      60 -68.5180
      61 -68.9503      62 -68.3606      63 -68.5701      64 -68.6119      65 -68.4896
      66 -68.5997      67 -68.2580      68 -68.5749      69 -68.8543      70 -68.6974
      71 -68.5174      72 -68.4713      73 -68.2330      74 -68.5444      75 -68.6909
      76 -68.5197      77 -68.6530      78 -68.2452      79 -68.3702      80 -68.7012
      81 -68.7657      82 -68.5487      83 -68.6377      84 -68.3013      85 -68.5253
      86 -68.5782      87 -68.6679      88 -68.6515      89 -68.7568      90 -69.0325
      91 -68.7125      92 -68.9110      93 -68.5481      94 -68.9198      95 -68.2402
      96-110.7213      97-110.8288      98-110.7485      99-110.6819     100-110.9104
     101-110.8332     102-110.8058     103-111.5941     104 -51.6605     105 -51.6031
     106 -51.5650     107 -51.5743     108 -51.5517     109 -51.7136     110 -51.6563
     111 -51.7516     112 -51.7047     113 -40.2643     114 -40.2430     115 -40.2261
     116 -40.2622     117 -40.3317     118 -40.3035     119 -40.2771     120 -40.2573
```

The point-charge model gives +0.133 eV for the images. Beyond 6.74 Å the 73 far atoms' potentials differ from the model's by +0.064 V, with a scatter of 0.165 V. So E_corr = 0.133 − (+1)(0.064) = +0.069 eV.

E_defect − E_perfect = −2262.9775 − (−2232.2350) = −30.743 eV.

With the second sampling of k the same atoms gave this.

```
   1 F= -.22629476E+04 E0= -.22629476E+04  d E =-.135618E-22  mag=     6.0000
```

There the difference is −2262.9476 − (−2232.2211) = −30.727 eV. The error bar is √(0.016² + 0.165² + 0.085²), which is rounded to 0.19 eV.

Against the pure elements, with E_F = 0, E_f = −30.743 + (0.069) − (−40.371) + (−11.084) + (+1)(0.943) = −0.44 ± 0.19 eV. It becomes −0.44 − (−6.55) + (−5.98) = 0.13 eV when Br-rich and −0.44 − (−4.65) + (−4.07) = 0.13 eV when Br-poor.

##### Charge 0

VASP printed this energy after each step of the relaxation, in eV, and then these last iterations.

```
   1 F= -.22620179E+04 E0= -.22620179E+04  d E =-.297701E-22  mag=     7.0000
   1 F= -.22620680E+04 E0= -.22620680E+04  d E =-.226207E+04  mag=     7.0000
   2 F= -.22620757E+04 E0= -.22620757E+04  d E =-.226208E+04  mag=     7.0000
   3 F= -.22620801E+04 E0= -.22620801E+04  d E =-.226208E+04  mag=     7.0000
   4 F= -.22620724E+04 E0= -.22620724E+04  d E =-.226207E+04  mag=     7.0000
   5 F= -.22620817E+04 E0= -.22620817E+04  d E =-.226208E+04  mag=     7.0000
   6 F= -.22620755E+04 E0= -.22620755E+04  d E =-.226208E+04  mag=     7.0000
   7 F= -.22620832E+04 E0= -.22620832E+04  d E =-.226208E+04  mag=     7.0000
   8 F= -.22620818E+04 E0= -.22620818E+04  d E =-.226208E+04  mag=     7.0000
   9 F= -.22620827E+04 E0= -.22620827E+04  d E =-.226208E+04  mag=     7.0000
  10 F= -.22620816E+04 E0= -.22620816E+04  d E =-.226208E+04  mag=     7.0000
  11 F= -.22620830E+04 E0= -.22620830E+04  d E =-.226208E+04  mag=     7.0000
  12 F= -.22620808E+04 E0= -.22620808E+04  d E =-.226208E+04  mag=     7.0000
   1 F= -.22620819E+04 E0= -.22620819E+04  d E =-.246002E-17  mag=     7.0000

       N       E                     dE             d eps       ncg     rms          rms(c)
DAV:   1    -0.226208115590E+04   -0.22621E+04   -0.80920E-03  3075   0.710E-01    0.193E-01
DAV:   2    -0.226208213944E+04   -0.98354E-03   -0.11307E-02  3150   0.224E-01    0.186E-01
DAV:   3    -0.226208205770E+04    0.81738E-04   -0.86591E-04  1695   0.182E-01    0.164E-01
DAV:   4    -0.226208190773E+04    0.14997E-03   -0.19417E-04  1275   0.127E-01
   1 F= -.22620819E+04 E0= -.22620819E+04  d E =-.246002E-17  mag=     7.0000

  free  energy   TOTEN  =     -2262.08190773 eV
  energy  without entropy=    -2262.08190773  energy(sigma->0) =    -2262.08190773
```

At this charge every ion could keep its nominal one. It started from PET-OMat's structure, slightly shaken. In 14 steps F fell by 0.06 eV, E0 ended at −2262.0819 eV, and the largest force ended at 0.099 eV/Å. The cell's moment is 7.00 μB, against 0.00 without the defect. The relaxation and the second sampling of k took 156 min of wall time on 60 CPU cores.

Its atoms are Sc 1 to 7, Br 8 to 95, Sn 96 to 103, Gd 104 to 112 and Ho 113 to 120. These are the relaxed atoms nearest to the defect, and any others that moved far, with the moments that VASP found in their spheres.

| Atom | From the defect (Å) | Offset x, y, z (Å) | Moved (Å) | Moment (μB) |
|---|---|---|---|---|
| Gd104 (the defect's) | 0.00 | 0.00 0.00 0.00 | 0.02 | 6.82 |
| Br63 | 2.78 | −1.12 0.52 2.49 | 0.18 | −0.03 |
| Br27 | 2.79 | 1.15 −0.49 −2.50 | 0.13 | −0.01 |
| Br64 | 2.83 | −0.94 2.52 −0.90 | 0.18 | −0.01 |
| Br53 | 2.84 | −2.30 −1.48 −0.76 | 0.20 | −0.01 |
| Br25 | 2.84 | 2.28 1.51 0.77 | 0.16 | −0.01 |
| Br36 | 2.84 | 1.00 −2.53 0.84 | 0.18 | −0.01 |
| Sc1 | 4.00 | 1.19 3.82 0.01 | 0.10 | 0.00 |
| Ho120 | 4.13 | −1.22 −3.94 −0.07 | 0.10 | 0.00 |
| Br23 | 4.57 | 2.24 −0.63 3.93 | 0.05 | −0.02 |
| Br8 | 4.66 | 0.09 4.00 2.39 | 0.05 | −0.01 |
| Br66 | 4.69 | −2.31 0.67 −4.03 | 0.03 | 0.00 |
| Gd105 | 4.77 | 0.83 1.80 4.34 | 0.04 | 6.82 |
| Br9 | 4.78 | 4.54 −1.32 −0.71 | 0.02 | 0.00 |

These pairs are much closer than any of their kind in the perfect crystal: Gd–Sc at 4.00 Å and Gd–Ho at 4.13 Å.

VASP's levels round the last filled one were these, in eV.

```
 spin component 1
 k-point     1 :       0.2300    0.2700   -0.2080
  band No.  band energies     occupation
    518       0.5340      1.00000
    519       0.6251      1.00000
    520       0.7714      1.00000
    521       0.7988      1.00000
    522       0.8194      1.00000
    523       0.8264      1.00000
    524       3.0269      0.00000
    525       3.1014      0.00000
    526       3.1582      0.00000
    527       3.2235      0.00000
    528       3.2657      0.00000
    529       3.3110      0.00000
 spin component 2
 k-point     1 :       0.2300    0.2700   -0.2080
  band No.  band energies     occupation
    511       0.5340      1.00000
    512       0.6252      1.00000
    513       0.7713      1.00000
    514       0.7986      1.00000
    515       0.8196      1.00000
    516       0.8262      1.00000
    517       3.0284      0.00000
    518       3.1073      0.00000
    519       3.1583      0.00000
    520       3.2223      0.00000
    521       3.2632      0.00000
    522       3.3495      0.00000
```

The mean potential at the atoms differs from the perfect cell's so that −0.016 eV is added to each, and the perfect cell's highest filled level, 0.821 eV, is taken away. The shares are from VASP's projections on the atoms.

| Spin | Band | Level (eV) | Filling | Atoms spanned | Largest shares |
|---|---|---|---|---|---|
| up | 523 | −0.01 | 1.00 | 23.7 | Sn101 10%, Sn103 10%, Br56 6% |
| up | 524 | 2.19 | 0.00 | 7.2 | Sc2 20%, Sc3 19%, Sc6 17% |
| down | 516 | −0.01 | 1.00 | 24.6 | Sn101 10%, Sn103 10%, Br56 5% |
| down | 517 | 2.19 | 0.00 | 6.8 | Sc2 21%, Sc3 20%, Sc7 18% |

E_defect − E_perfect = −2262.0819 − (−2232.2350) = −29.847 eV.

With the second sampling of k the same atoms gave this.

```
   1 F= -.22620683E+04 E0= -.22620683E+04  d E =-.129796E-11  mag=     6.9999
```

There the difference is −2262.0683 − (−2232.2211) = −29.847 eV. The error bar is √(0.000² + 0.007²), which is rounded to 0.01 eV.

Against the pure elements, with E_F = 0, E_f = −29.847 − (−40.371) + (−11.084) = −0.56 ± 0.01 eV. It becomes −0.56 − (−6.55) + (−5.98) = 0.01 eV when Br-rich and −0.56 − (−4.65) + (−4.07) = 0.01 eV when Br-poor.

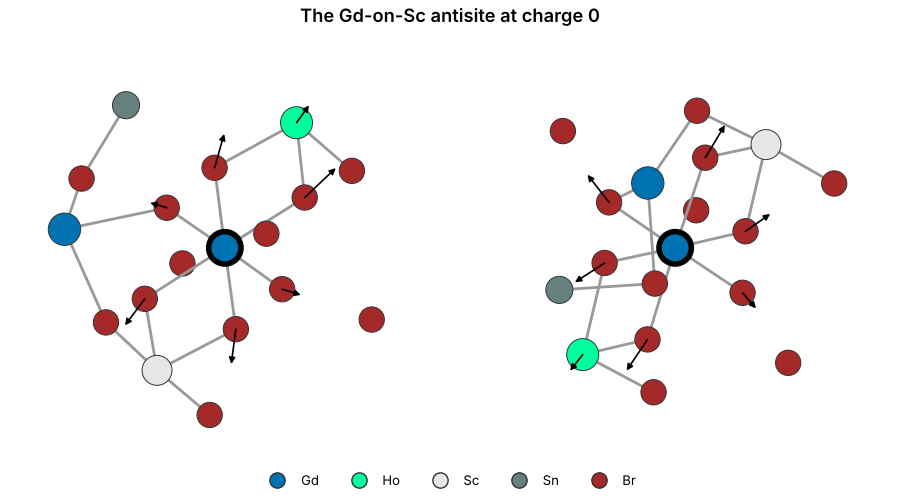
The relaxed atoms within 5.0 Å of the Gd-on-Sc antisite at charge 0, in two views. The defect's own atom has a thick black ring. An arrow starts at an atom's new place and shows the move that brought it there, 6 times enlarged, where that is over 0.1 Å.

##### Charge −1

VASP printed this energy after each step of the relaxation, in eV, and then these last iterations.

```
   1 F= -.22588693E+04 E0= -.22588686E+04  d E =-.140902E-02  mag=     7.9982
   1 F= -.22590038E+04 E0= -.22590028E+04  d E =-.225900E+04  mag=     8.0002
   2 F= -.22590393E+04 E0= -.22590382E+04  d E =-.225904E+04  mag=     7.9961
   3 F= -.22590422E+04 E0= -.22590411E+04  d E =-.225904E+04  mag=     7.9992
   4 F= -.22590443E+04 E0= -.22590431E+04  d E =-.225904E+04  mag=     8.0011
   5 F= -.22590508E+04 E0= -.22590496E+04  d E =-.225905E+04  mag=     8.0026
   6 F= -.22590508E+04 E0= -.22590496E+04  d E =-.225905E+04  mag=     7.9993
   7 F= -.22590499E+04 E0= -.22590486E+04  d E =-.225905E+04  mag=     8.0002
   8 F= -.22590530E+04 E0= -.22590518E+04  d E =-.225905E+04  mag=     8.0002
   9 F= -.22590529E+04 E0= -.22590518E+04  d E =-.225905E+04  mag=     8.0001
  10 F= -.22590536E+04 E0= -.22590525E+04  d E =-.225905E+04  mag=     8.0000
  11 F= -.22590539E+04 E0= -.22590527E+04  d E =-.225905E+04  mag=     8.0005
  12 F= -.22590535E+04 E0= -.22590524E+04  d E =-.225905E+04  mag=     7.9997
   1 F= -.22590528E+04 E0= -.22590517E+04  d E =-.215168E-02  mag=     8.0000

       N       E                     dE             d eps       ncg     rms          rms(c)
...
DAV:  11    -0.225905654723E+04    0.36352E-02   -0.62299E-03  3255   0.294E-01    0.305E-01
DAV:  12    -0.225905453661E+04    0.20106E-02   -0.55423E-03  2940   0.271E-01    0.205E-01
DAV:  13    -0.225905294568E+04    0.15909E-02   -0.26097E-03  2175   0.277E-01    0.126E-01
DAV:  14    -0.225905257753E+04    0.36815E-03   -0.65722E-03  3045   0.250E-01    0.157E-01
DAV:  15    -0.225905273014E+04   -0.15261E-03   -0.27057E-03  2610   0.211E-01    0.266E-01
DAV:  16    -0.225905277542E+04   -0.45277E-04   -0.38713E-04  1260   0.176E-01
   1 F= -.22590528E+04 E0= -.22590517E+04  d E =-.215168E-02  mag=     8.0000

  free  energy   TOTEN  =     -2259.05277542 eV
  energy  without entropy=    -2259.05062373  energy(sigma->0) =    -2259.05169957
```

It started from the perfect crystal's positions, with the bonds round one or two ions bent to hold the extra charge, slightly shaken. In 14 steps F fell by 0.18 eV, E0 ended at −2259.0517 eV, and the largest force ended at 0.090 eV/Å. The cell's moment is 8.00 μB, against 0.00 without the defect. The relaxation and the second sampling of k took 188 min of wall time on 60 CPU cores.

Its atoms are Sc 1 to 7, Br 8 to 95, Sn 96 to 103, Gd 104 to 112 and Ho 113 to 120. These are the relaxed atoms nearest to the defect, and any others that moved far, with the moments that VASP found in their spheres.

| Atom | From the defect (Å) | Offset x, y, z (Å) | Moved (Å) | Moment (μB) |
|---|---|---|---|---|
| Gd104 (the defect's) | 0.00 | 0.00 0.00 0.00 | 0.03 | 6.82 |
| Br27 | 2.78 | 1.15 −0.49 −2.48 | 0.13 | −0.01 |
| Br63 | 2.79 | −1.11 0.51 2.51 | 0.17 | −0.03 |
| Br64 | 2.83 | −0.96 2.51 −0.88 | 0.19 | −0.02 |
| Br53 | 2.84 | −2.31 −1.48 −0.73 | 0.20 | −0.01 |
| Br25 | 2.84 | 2.28 1.49 0.81 | 0.15 | −0.01 |
| Br36 | 2.85 | 1.00 −2.53 0.86 | 0.17 | −0.01 |
| Sc1 | 3.97 | 1.18 3.79 0.03 | 0.08 | 0.04 |
| Ho120 | 4.13 | −1.22 −3.95 −0.06 | 0.10 | 0.00 |
| Br23 | 4.60 | 2.24 −0.65 3.96 | 0.04 | −0.02 |
| Br8 | 4.66 | 0.08 3.99 2.42 | 0.04 | −0.01 |
| Br66 | 4.69 | −2.30 0.66 −4.04 | 0.00 | 0.00 |
| Br9 | 4.78 | 4.53 −1.33 −0.69 | 0.03 | 0.00 |
| Gd105 | 4.78 | 0.85 1.79 4.35 | 0.03 | 6.82 |

These pairs are much closer than any of their kind in the perfect crystal: Gd–Sc at 3.97 Å.

VASP's levels round the last filled one were these, in eV.

```
 spin component 1
 k-point     1 :       0.2300    0.2700   -0.2080
  band No.  band energies     occupation
    519       0.5902      1.00000
    520       0.7373      1.00000
    521       0.7672      1.00000
    522       0.7790      1.00000
    523       0.7910      1.00000
    524       3.0406      0.96566
    525       3.0921      0.03434
    526       3.1795      0.00000
    527       3.2570      0.00000
    528       3.3831      0.00000
    529       3.4111      0.00000
    530       3.4955      0.00000
 spin component 2
 k-point     1 :       0.2300    0.2700   -0.2080
  band No.  band energies     occupation
    511       0.4999      1.00000
    512       0.5903      1.00000
    513       0.7382      1.00000
    514       0.7672      1.00000
    515       0.7797      1.00000
    516       0.7909      1.00000
    517       3.3236      0.00000
    518       3.3876      0.00000
    519       3.4347      0.00000
    520       3.4624      0.00000
    521       3.4944      0.00000
    522       3.5182      0.00000
```

The mean potential at the atoms differs from the perfect cell's so that −0.038 eV is added to each, and the perfect cell's highest filled level, 0.821 eV, is taken away. The shares are from VASP's projections on the atoms.

| Spin | Band | Level (eV) | Filling | Atoms spanned | Largest shares |
|---|---|---|---|---|---|
| up | 524 | 2.18 | 0.97 | 9.4 | Sc4 14%, Sc6 13%, Sc2 13% |
| up | 525 | 2.23 | 0.03 | 7 | Sc4 25%, Sc5 22%, Sc6 10% |
| down | 516 | −0.07 | 1.00 | 28.2 | Sn101 9%, Sn100 6%, Sn103 6% |
| down | 517 | 2.47 | 0.00 | 7.9 | Sc1 29%, Sc5 9%, Sc4 9% |

The orbital that holds the electron, or part of it, spans 9.4 atoms and lies near the conduction band's edge, so the electron has gone to the band. From this start the defect doesn't localise that carrier, so this isn't counted as a charge state of its own. The carrier is taken as free, which leaves out any weaker binding.

##### Its transition levels

Of these states, that at 0 is lowest for every Fermi level in the gap.

#### The Gd-on-Sn antisite, on site Sn1

##### Charge +1

VASP printed this energy after each step of the relaxation, in eV, and then these last iterations.

```
   1 F= -.22543919E+04 E0= -.22543919E+04  d E =-.136018E-17  mag=     7.0000
   1 F= -.22546640E+04 E0= -.22546640E+04  d E =-.225466E+04  mag=     7.0000
   2 F= -.22548599E+04 E0= -.22548599E+04  d E =-.225486E+04  mag=     7.0000
   3 F= -.22548892E+04 E0= -.22548892E+04  d E =-.225489E+04  mag=     7.0000
   4 F= -.22548975E+04 E0= -.22548975E+04  d E =-.225490E+04  mag=     7.0000
   5 F= -.22549029E+04 E0= -.22549029E+04  d E =-.225490E+04  mag=     7.0000
   6 F= -.22549030E+04 E0= -.22549030E+04  d E =-.225490E+04  mag=     7.0000
   7 F= -.22549040E+04 E0= -.22549040E+04  d E =-.225490E+04  mag=     7.0000
   8 F= -.22549047E+04 E0= -.22549047E+04  d E =-.225490E+04  mag=     7.0000
   9 F= -.22549050E+04 E0= -.22549050E+04  d E =-.225491E+04  mag=     7.0000
  10 F= -.22549051E+04 E0= -.22549051E+04  d E =-.225491E+04  mag=     7.0000
  11 F= -.22549055E+04 E0= -.22549055E+04  d E =-.225491E+04  mag=     7.0000
  12 F= -.22549054E+04 E0= -.22549054E+04  d E =-.225491E+04  mag=     7.0000
   1 F= -.22549055E+04 E0= -.22549055E+04  d E =-.103104E-53  mag=     7.0000

       N       E                     dE             d eps       ncg     rms          rms(c)
...
DAV:   6    -0.225490867064E+04    0.49527E-05   -0.82707E-02  4185   0.756E-01    0.743E-01
DAV:   7    -0.225490768474E+04    0.98590E-03   -0.14859E-02  3975   0.573E-01    0.583E-01
DAV:   8    -0.225490705359E+04    0.63115E-03   -0.81579E-03  3330   0.375E-01    0.542E-01
DAV:   9    -0.225490629630E+04    0.75729E-03   -0.29251E-03  2565   0.310E-01    0.314E-01
DAV:  10    -0.225490574295E+04    0.55334E-03   -0.22474E-03  2070   0.239E-01    0.207E-01
DAV:  11    -0.225490553945E+04    0.20350E-03   -0.12664E-03  1635   0.222E-01
   1 F= -.22549055E+04 E0= -.22549055E+04  d E =-.103104E-53  mag=     7.0000

  free  energy   TOTEN  =     -2254.90553945 eV
  energy  without entropy=    -2254.90553945  energy(sigma->0) =    -2254.90553945
```

At this charge every ion could keep its nominal one. It started from the perfect crystal's positions, slightly shaken. In 14 steps F fell by 0.51 eV, E0 ended at −2254.9055 eV, and the largest force ended at 0.047 eV/Å. The cell's moment is 7.00 μB, against 0.00 without the defect. The relaxation and the second sampling of k took 116 min of wall time on 60 CPU cores.

Its atoms are Sc 1 to 8, Br 9 to 96, Sn 97 to 103, Gd 104 to 112 and Ho 113 to 120. These are the relaxed atoms nearest to the defect, and any others that moved far, with the moments that VASP found in their spheres.

| Atom | From the defect (Å) | Offset x, y, z (Å) | Moved (Å) | Moment (μB) |
|---|---|---|---|---|
| Gd104 (the defect's) | 0.00 | 0.00 0.00 0.00 | 0.21 | 6.82 |
| Br19 | 2.82 | −2.46 −1.31 0.37 | 0.13 | −0.03 |
| Br52 | 2.82 | −1.27 2.50 0.26 | 0.13 | 0.00 |
| Br14 | 2.92 | 0.87 −2.33 −1.53 | 0.12 | −0.03 |
| Br47 | 2.93 | 2.06 1.45 −1.50 | 0.14 | 0.00 |
| Br18 | 2.97 | −1.22 0.30 −2.69 | 0.07 | −0.03 |
| Br11 | 3.03 | 0.74 −2.27 1.87 | 0.21 | −0.02 |
| Br44 | 3.07 | 1.89 1.50 1.89 | 0.21 | 0.00 |
| Br38 | 3.77 | −1.28 0.53 3.51 | 0.03 | 0.00 |
| Gd106 | 4.01 | −1.16 −3.84 −0.01 | 0.03 | 6.82 |
| Gd108 | 4.07 | 1.23 3.88 0.02 | 0.04 | −6.82 |
| Br63 | 4.42 | 4.18 −1.40 0.40 | 0.01 | −0.02 |
| Sn99 | 4.73 | 0.99 1.83 −4.25 | 0.10 | 0.00 |
| Gd105 | 4.79 | −0.39 −1.96 −4.35 | 0.05 | 6.82 |

These pairs are much closer than any of their kind in the perfect crystal: Gd–Gd at 4.01 Å.

VASP's levels round the last filled one were these, in eV.

```
 spin component 1
 k-point     1 :       0.2300    0.2700   -0.2080
  band No.  band energies     occupation
    516       0.4719      1.00000
    517       0.5531      1.00000
    518       0.6147      1.00000
    519       0.7513      1.00000
    520       0.7804      1.00000
    521       0.8164      1.00000
    522       2.9703      0.00000
    523       3.0526      0.00000
    524       3.1194      0.00000
    525       3.1418      0.00000
    526       3.1788      0.00000
    527       3.2161      0.00000
 spin component 2
 k-point     1 :       0.2300    0.2700   -0.2080
  band No.  band energies     occupation
    509       0.4726      1.00000
    510       0.5519      1.00000
    511       0.6183      1.00000
    512       0.7506      1.00000
    513       0.7796      1.00000
    514       0.8159      1.00000
    515       2.9702      0.00000
    516       3.0528      0.00000
    517       3.1200      0.00000
    518       3.1418      0.00000
    519       3.1789      0.00000
    520       3.2162      0.00000
```

The mean potential at the atoms differs from the perfect cell's so that +0.029 eV is added to each, and the perfect cell's highest filled level, 0.821 eV, is taken away. The shares are from VASP's projections on the atoms.

| Spin | Band | Level (eV) | Filling | Atoms spanned | Largest shares |
|---|---|---|---|---|---|
| up | 521 | 0.02 | 1.00 | 19.6 | Sn103 14%, Sn101 9%, Br57 7% |
| up | 522 | 2.18 | 0.00 | 4.8 | Sc4 35%, Sc3 27%, Sc7 8% |
| down | 514 | 0.02 | 1.00 | 19.9 | Sn103 14%, Sn101 8%, Br57 7% |
| down | 515 | 2.18 | 0.00 | 4.7 | Sc4 35%, Sc3 27%, Sc7 8% |

VASP's potentials at the atoms were these, in eV.

```
       1 -54.9822       2 -54.9938       3 -55.0462       4 -55.1048       5 -54.9424
       6 -54.9080       7 -54.9775       8 -54.9303       9 -68.6933      10 -68.6916
      11 -69.0357      12 -68.8477      13 -68.2667      14 -68.7397      15 -68.7682
      16 -68.7599      17 -68.6722      18 -68.5029      19 -68.4367      20 -68.5606
      21 -68.6909      22 -68.5676      23 -68.7035      24 -68.2276      25 -68.5914
      26 -68.8602      27 -68.8143      28 -68.5634      29 -68.3836      30 -68.2608
      31 -68.4893      32 -68.7536      33 -68.5867      34 -68.7284      35 -68.2233
      36 -68.4283      37 -68.7216      38 -68.9326      39 -68.5726      40 -68.5707
      41 -68.2525      42 -68.6241      43 -68.6145      44 -69.0383      45 -68.7098
      46 -68.2600      47 -68.8598      48 -68.7178      49 -68.9389      50 -68.7086
      51 -68.4682      52 -68.4725      53 -68.5273      54 -68.7019      55 -68.4975
      56 -68.6969      57 -68.1722      58 -68.3831      59 -68.6757      60 -68.7491
      61 -68.4917      62 -68.5276      63 -68.2406      64 -68.6133      65 -68.7467
      66 -68.4968      67 -68.5859      68 -68.1955      69 -68.5724      70 -68.7976
      71 -68.6982      72 -68.5194      73 -68.4740      74 -68.2532      75 -68.4758
      76 -68.6791      77 -68.6587      78 -68.7376      79 -68.1983      80 -68.4679
      81 -68.7129      82 -68.7006      83 -68.5234      84 -68.5704      85 -68.2474
      86 -68.4892      87 -68.5712      88 -68.5575      89 -68.8430      90 -68.1971
      91 -68.5414      92 -68.6800      93 -68.8293      94 -68.5068      95 -68.3716
      96 -68.2027      97-110.7806      98-110.8135      99-110.8882     100-110.7382
     101-110.7476     102-110.7923     103-110.7305     104 -51.9083     105 -51.6730
     106 -51.7667     107 -51.6361     108 -51.7671     109 -51.5756     110 -51.6053
     111 -51.5965     112 -51.5976     113 -40.4827     114 -40.4001     115 -40.3855
     116 -40.3399     117 -40.3179     118 -40.3377     119 -40.3023     120 -40.3116
```

The point-charge model gives +0.133 eV for the images. Beyond 6.74 Å the 74 far atoms' potentials differ from the model's by +0.034 V, with a scatter of 0.027 V. So E_corr = 0.133 − (+1)(0.034) = +0.099 eV.

E_defect − E_perfect = −2254.9055 − (−2232.2350) = −22.671 eV.

With the second sampling of k the same atoms gave this.

```
   1 F= -.22548915E+04 E0= -.22548915E+04  d E =-.758424E-41  mag=     6.9999
```

There the difference is −2254.8915 − (−2232.2211) = −22.670 eV. The error bar is √(0.000² + 0.027² + 0.006²), which is rounded to 0.03 eV.

Against the pure elements, with E_F = 0, E_f = −22.671 + (0.099) − (−40.371) + (−24.338) + (+1)(0.943) = −5.60 ± 0.03 eV. It becomes −5.60 − (−6.55) + (−1.24) = −0.29 eV when Br-rich and −5.60 − (−4.65) + (0.02) = −0.93 eV when Br-poor.

##### Charge 0

VASP printed this energy after each step of the relaxation, in eV, and then these last iterations.

```
   1 F= -.22514960E+04 E0= -.22514951E+04  d E =-.185089E-02  mag=     8.0000
   1 F= -.22516275E+04 E0= -.22516264E+04  d E =-.225163E+04  mag=     7.9991
   2 F= -.22518891E+04 E0= -.22518880E+04  d E =-.225189E+04  mag=     8.0009
   3 F= -.22519045E+04 E0= -.22519035E+04  d E =-.225190E+04  mag=     8.0005
   4 F= -.22519146E+04 E0= -.22519136E+04  d E =-.225191E+04  mag=     8.0001
   5 F= -.22519140E+04 E0= -.22519129E+04  d E =-.225191E+04  mag=     7.9998
   6 F= -.22519164E+04 E0= -.22519153E+04  d E =-.225192E+04  mag=     8.0004
   7 F= -.22519158E+04 E0= -.22519148E+04  d E =-.225192E+04  mag=     8.0001
   8 F= -.22519179E+04 E0= -.22519168E+04  d E =-.225192E+04  mag=     8.0000
   9 F= -.22519174E+04 E0= -.22519164E+04  d E =-.225192E+04  mag=     8.0001
  10 F= -.22519185E+04 E0= -.22519174E+04  d E =-.225192E+04  mag=     8.0001
  11 F= -.22519177E+04 E0= -.22519166E+04  d E =-.225192E+04  mag=     7.9998
  12 F= -.22519186E+04 E0= -.22519175E+04  d E =-.225192E+04  mag=     7.9996
   1 F= -.22519153E+04 E0= -.22519142E+04  d E =-.221985E-02  mag=     8.0000

       N       E                     dE             d eps       ncg     rms          rms(c)
...
DAV:   9    -0.225192012339E+04    0.13827E-01   -0.46638E-02  3945   0.695E-01    0.710E-01
DAV:  10    -0.225191707439E+04    0.30490E-02   -0.41322E-02  4080   0.554E-01    0.461E-01
DAV:  11    -0.225191687929E+04    0.19510E-03   -0.14673E-02  4080   0.449E-01    0.483E-01
DAV:  12    -0.225191574240E+04    0.11369E-02   -0.58262E-03  2985   0.305E-01    0.315E-01
DAV:  13    -0.225191527868E+04    0.46372E-03   -0.48269E-03  3030   0.239E-01    0.259E-01
DAV:  14    -0.225191527251E+04    0.61732E-05   -0.14365E-03  1740   0.226E-01
   1 F= -.22519153E+04 E0= -.22519142E+04  d E =-.221985E-02  mag=     8.0000

  free  energy   TOTEN  =     -2251.91527251 eV
  energy  without entropy=    -2251.91305266  energy(sigma->0) =    -2251.91416258
```

It started from PET-OMat's structure, with the bonds round one or two ions bent to hold the extra charge, slightly shaken. In 14 steps F fell by 0.42 eV, E0 ended at −2251.9142 eV, and the largest force ended at 0.077 eV/Å. The cell's moment is 8.00 μB, against 0.00 without the defect. The relaxation and the second sampling of k took 75 min of wall time on 60 CPU cores.

Its atoms are Sc 1 to 8, Br 9 to 96, Sn 97 to 103, Gd 104 to 112 and Ho 113 to 120. These are the relaxed atoms nearest to the defect, and any others that moved far, with the moments that VASP found in their spheres.

| Atom | From the defect (Å) | Offset x, y, z (Å) | Moved (Å) | Moment (μB) |
|---|---|---|---|---|
| Gd104 (the defect's) | 0.00 | 0.00 0.00 0.00 | 0.26 | 6.82 |
| Br19 | 2.82 | −2.48 −1.30 0.33 | 0.16 | −0.03 |
| Br52 | 2.82 | −1.29 2.49 0.23 | 0.15 | 0.00 |
| Br14 | 2.92 | 0.84 −2.33 −1.55 | 0.13 | −0.03 |
| Br47 | 2.93 | 2.03 1.46 −1.53 | 0.13 | 0.00 |
| Br18 | 2.99 | −1.25 0.29 −2.71 | 0.09 | −0.03 |
| Br11 | 3.01 | 0.73 −2.28 1.83 | 0.20 | −0.02 |
| Br44 | 3.04 | 1.89 1.51 1.84 | 0.20 | 0.00 |
| Br38 | 3.71 | −1.30 0.52 3.44 | 0.06 | 0.00 |
| Gd106 | 4.01 | −1.19 −3.83 −0.03 | 0.02 | 6.82 |
| Gd108 | 4.06 | 1.20 3.88 0.02 | 0.03 | −6.82 |
| Br63 | 4.39 | 4.15 −1.39 0.36 | 0.01 | −0.02 |
| Sn99 | 4.75 | 0.94 1.83 −4.28 | 0.11 | 0.00 |
| Gd105 | 4.82 | −0.41 −1.95 −4.39 | 0.06 | 6.82 |

These pairs are much closer than any of their kind in the perfect crystal: Gd–Gd at 4.01 Å.

VASP's levels round the last filled one were these, in eV.

```
 spin component 1
 k-point     1 :       0.2300    0.2700   -0.2080
  band No.  band energies     occupation
    517       0.4951      1.00000
    518       0.5540      1.00000
    519       0.6929      1.00000
    520       0.7164      1.00000
    521       0.7543      1.00000
    522       3.0047      0.96433
    523       3.0557      0.03567
    524       3.1515      0.00000
    525       3.1690      0.00000
    526       3.3035      0.00000
    527       3.3363      0.00000
    528       3.4459      0.00000
 spin component 2
 k-point     1 :       0.2300    0.2700   -0.2080
  band No.  band energies     occupation
    509       0.4131      1.00000
    510       0.4943      1.00000
    511       0.5579      1.00000
    512       0.6926      1.00000
    513       0.7159      1.00000
    514       0.7536      1.00000
    515       3.2069      0.00000
    516       3.3071      0.00000
    517       3.3425      0.00000
    518       3.3556      0.00000
    519       3.3807      0.00000
    520       3.4801      0.00000
```

The mean potential at the atoms differs from the perfect cell's so that +0.008 eV is added to each, and the perfect cell's highest filled level, 0.821 eV, is taken away. The shares are from VASP's projections on the atoms.

| Spin | Band | Level (eV) | Filling | Atoms spanned | Largest shares |
|---|---|---|---|---|---|
| up | 522 | 2.19 | 0.96 | 8.6 | Sc4 22%, Sc3 18%, Sc2 9% |
| up | 523 | 2.24 | 0.04 | 7.7 | Sc2 21%, Sc1 20%, Sc4 13% |
| down | 514 | −0.06 | 1.00 | 19.2 | Sn103 14%, Sn101 9%, Br57 7% |
| down | 515 | 2.39 | 0.00 | 5.8 | Sc5 27%, Sc6 25%, Sc2 13% |

The orbital that holds the electron, or part of it, spans 8.6 atoms and lies near the conduction band's edge, so the electron has gone to the band. From this start the defect doesn't localise that carrier, so this isn't counted as a charge state of its own. The carrier is taken as free, which leaves out any weaker binding.

##### Its transition levels

Only charge +1 counts as a state of its own, so no level is found.

#### The Ho vacancy, on site Ho2

##### Charge 0

VASP printed this energy after each step of the relaxation, in eV, and then these last iterations.

```
   1 F= -.21868922E+04 E0= -.21868875E+04  d E =-.951334E-02  mag=    -0.7194
   1 F= -.21895000E+04 E0= -.21894970E+04  d E =-.218950E+04  mag=    -0.9898
   2 F= -.21896348E+04 E0= -.21896327E+04  d E =-.218963E+04  mag=    -0.9999
   3 F= -.21900522E+04 E0= -.21900504E+04  d E =-.219005E+04  mag=    -1.0000
   4 F= -.21901141E+04 E0= -.21901101E+04  d E =-.219011E+04  mag=    -1.0000
   5 F= -.21902809E+04 E0= -.21902762E+04  d E =-.219028E+04  mag=    -1.0000
   6 F= -.21902235E+04 E0= -.21902187E+04  d E =-.219022E+04  mag=    -0.9953
   7 F= -.21903506E+04 E0= -.21903456E+04  d E =-.219035E+04  mag=    -0.9998
   8 F= -.21904047E+04 E0= -.21904004E+04  d E =-.219040E+04  mag=    -0.9842
   9 F= -.21905311E+04 E0= -.21905311E+04  d E =-.219053E+04  mag=    -1.0000
  10 F= -.21901279E+04 E0= -.21901279E+04  d E =-.219013E+04  mag=    -1.0000
  11 F= -.21906119E+04 E0= -.21906119E+04  d E =-.219061E+04  mag=    -1.0000
  12 F= -.21903337E+04 E0= -.21903337E+04  d E =-.219033E+04  mag=    -1.0000
  13 F= -.21906835E+04 E0= -.21906835E+04  d E =-.219068E+04  mag=    -1.0000
  14 F= -.21905645E+04 E0= -.21905645E+04  d E =-.219056E+04  mag=    -1.0000
  15 F= -.21907277E+04 E0= -.21907277E+04  d E =-.219073E+04  mag=    -1.0000
  16 F= -.21906385E+04 E0= -.21906385E+04  d E =-.219064E+04  mag=    -1.0000
  17 F= -.21907407E+04 E0= -.21907407E+04  d E =-.219074E+04  mag=    -1.0000
  18 F= -.21907014E+04 E0= -.21907014E+04  d E =-.219070E+04  mag=    -1.0000
  19 F= -.21907552E+04 E0= -.21907552E+04  d E =-.219076E+04  mag=    -1.0000
  20 F= -.21907366E+04 E0= -.21907366E+04  d E =-.219074E+04  mag=    -1.0000
  21 F= -.21907654E+04 E0= -.21907654E+04  d E =-.219077E+04  mag=    -1.0000
   1 F= -.21907788E+04 E0= -.21907788E+04  d E =-.393713E-77  mag=    -1.0000

       N       E                     dE             d eps       ncg     rms          rms(c)
DAV:   1    -0.219077825934E+04   -0.21908E+04   -0.81855E-03  1500   0.502E-01    0.258E-01
DAV:   2    -0.219077858225E+04   -0.32291E-03   -0.31506E-03  1230   0.284E-01    0.343E-01
DAV:   3    -0.219077877768E+04   -0.19543E-03   -0.18885E-03  1230   0.238E-01
   1 F= -.21907788E+04 E0= -.21907788E+04  d E =-.393713E-77  mag=    -1.0000

  free  energy   TOTEN  =     -2190.77877768 eV
  energy  without entropy=    -2190.77877768  energy(sigma->0) =    -2190.77877768
```

It has 3 holes more than the nominal charges would give. It started from PET-OMat's structure, with the bonds round one or two ions bent to hold the extra charge, slightly shaken. In 23 steps F fell by 3.89 eV, E0 ended at −2190.7788 eV, and the largest force ended at 0.250 eV/Å. The relaxation hadn't ended, with about 0.05 eV still to gain, so the energy is an upper bound. The cell's moment is −1.00 μB, against 0.00 without the defect. The relaxation and the second sampling of k took 327 min of wall time on 60 CPU cores.

Its atoms are Sc 1 to 8, Br 9 to 96, Sn 97 to 104, Gd 105 to 112 and Ho 113 to 119. These are the relaxed atoms nearest to the defect, and any others that moved far, with the moments that VASP found in their spheres.

| Atom | From the defect (Å) | Offset x, y, z (Å) | Moved (Å) | Moment (μB) |
|---|---|---|---|---|
| Br22 | 2.51 | 1.12 −0.31 −2.22 | 0.35 | −0.14 |
| Br28 | 2.79 | −1.06 0.44 2.55 | 0.11 | 0.00 |
| Br60 | 2.80 | −2.21 −1.55 −0.76 | 0.15 | −0.03 |
| Br27 | 2.92 | −0.84 2.56 −1.13 | 0.43 | −0.01 |
| Br23 | 2.96 | 2.44 1.44 0.84 | 0.22 | −0.01 |
| Br34 | 2.98 | 1.04 −2.69 0.74 | 0.22 | 0.00 |
| Sn103 | 3.70 | −1.11 −1.63 −3.13 | 1.40 | −0.26 |
| Ho113 | 3.91 | 1.32 3.68 0.11 | 0.29 | 0.00 |
| Sc7 | 4.02 | −1.02 −3.88 0.16 | 0.32 | 0.00 |
| Gd106 | 4.34 | 0.41 2.08 −3.78 | 0.64 | 6.82 |
| Br74 | 4.61 | −2.13 0.72 −4.02 | 0.17 | −0.10 |
| Br67 | 4.74 | −4.45 1.41 0.80 | 0.10 | 0.00 |
| Br83 | 4.78 | −2.34 −3.45 2.35 | 0.08 | 0.00 |
| Br10 | 4.78 | 2.34 −0.53 4.14 | 0.03 | 0.00 |
| Br25 | 5.70 | 1.34 −0.36 −5.53 | 0.48 | −0.01 |
| Br14 | 7.06 | 2.13 3.23 −5.91 | 0.33 | −0.02 |
| Br84 | 7.62 | −1.99 −1.20 −7.26 | 0.34 | 0.01 |
| Br73 | 7.66 | −0.94 2.20 −7.28 | 0.36 | −0.01 |
| Sn98 | 7.78 | 0.30 −0.03 −7.78 | 0.83 | 0.00 |
| Br24 | 8.95 | −0.25 −0.10 8.95 | 0.41 | −0.01 |
| Br35 | 9.31 | 1.19 −2.19 −8.97 | 0.38 | 0.01 |

These pairs are much closer than any of their kind in the perfect crystal: Sc–Sn at 3.99 Å.

VASP's levels round the last filled one were these, in eV.

```
 spin component 1
 k-point     1 :       0.2300    0.2700   -0.2080
  band No.  band energies     occupation
    506       0.3469      1.00000
    507       0.3920      1.00000
    508       0.4141      1.00000
    509       0.4750      1.00000
    510       0.5787      1.00000
    511       0.6306      1.00000
    512       1.2903      0.00000
    513       1.4327      0.00000
    514       3.0411      0.00000
    515       3.1914      0.00000
    516       3.2209      0.00000
    517       3.2442      0.00000
 spin component 2
 k-point     1 :       0.2300    0.2700   -0.2080
  band No.  band energies     occupation
    507       0.3871      1.00000
    508       0.3988      1.00000
    509       0.4560      1.00000
    510       0.5788      1.00000
    511       0.6308      1.00000
    512       0.7560      1.00000
    513       1.4255      0.00000
    514       3.0416      0.00000
    515       3.1959      0.00000
    516       3.2213      0.00000
    517       3.2442      0.00000
    518       3.3160      0.00000
```

The mean potential at the atoms differs from the perfect cell's so that +0.103 eV is added to each, and the perfect cell's highest filled level, 0.821 eV, is taken away. The shares are from VASP's projections on the atoms.

| Spin | Band | Level (eV) | Filling | Atoms spanned | Largest shares |
|---|---|---|---|---|---|
| up | 511 | −0.09 | 1.00 | 18.3 | Sn99 14%, Sn97 9%, Br30 7% |
| up | 512 | 0.57 | 0.00 | 5.6 | Sn103 34%, Br22 14%, Br85 13% |
| up | 513 | 0.71 | 0.00 | 5.2 | Sn98 36%, Br24 12%, Br84 12% |
| down | 512 | 0.04 | 1.00 | 7.8 | Sn103 27%, Br22 13%, Br85 12% |
| down | 513 | 0.71 | 0.00 | 5 | Sn98 37%, Br84 12%, Br24 12% |

E_defect − E_perfect = −2190.7788 − (−2232.2350) = 41.456 eV.

With the second sampling of k the same atoms gave this.

```
   1 F= -.21907421E+04 E0= -.21907421E+04  d E =-.197749E-40  mag=     1.0000
```

There the difference is −2190.7421 − (−2232.2211) = 41.479 eV. The error bar is √(0.023² + 0.054²), which is rounded to 0.06 eV.

Against the pure elements, with E_F = 0, E_f = 41.456 + (−32.634) = 8.82 ± 0.06 eV. It becomes 8.82 + (−6.64) = 2.18 eV when Br-rich and 8.82 + (−4.74) = 4.09 eV when Br-poor.

##### Charge −2

VASP printed this energy after each step of the relaxation, in eV, and then these last iterations.

```
   1 F= -.21867031E+04 E0= -.21866976E+04  d E =-.109919E-01  mag=     1.0000
   1 F= -.21879205E+04 E0= -.21879194E+04  d E =-.218792E+04  mag=     0.9972
   2 F= -.21879300E+04 E0= -.21879300E+04  d E =-.218793E+04  mag=     0.9997
   3 F= -.21881881E+04 E0= -.21881881E+04  d E =-.218819E+04  mag=     1.0000
   4 F= -.21882293E+04 E0= -.21882293E+04  d E =-.218823E+04  mag=     1.0000
   5 F= -.21882588E+04 E0= -.21882588E+04  d E =-.218826E+04  mag=     1.0000
   6 F= -.21882800E+04 E0= -.21882800E+04  d E =-.218828E+04  mag=     1.0000
   7 F= -.21882995E+04 E0= -.21882995E+04  d E =-.218830E+04  mag=     1.0000
   8 F= -.21882855E+04 E0= -.21882855E+04  d E =-.218829E+04  mag=     1.0000
   9 F= -.21882690E+04 E0= -.21882690E+04  d E =-.218827E+04  mag=     1.0000
  10 F= -.21883060E+04 E0= -.21883060E+04  d E =-.218831E+04  mag=     1.0000
  11 F= -.21884218E+04 E0= -.21884218E+04  d E =-.218842E+04  mag=     1.0000
  12 F= -.21884982E+04 E0= -.21884982E+04  d E =-.218850E+04  mag=     1.0000
  13 F= -.21883025E+04 E0= -.21883025E+04  d E =-.218830E+04  mag=     1.0000
  14 F= -.21885728E+04 E0= -.21885728E+04  d E =-.218857E+04  mag=     1.0000
  15 F= -.21884974E+04 E0= -.21884974E+04  d E =-.218850E+04  mag=     1.0000
  16 F= -.21886084E+04 E0= -.21886084E+04  d E =-.218861E+04  mag=     1.0000
  17 F= -.21885433E+04 E0= -.21885433E+04  d E =-.218854E+04  mag=     1.0000
  18 F= -.21886142E+04 E0= -.21886142E+04  d E =-.218861E+04  mag=     1.0000
  19 F= -.21884952E+04 E0= -.21884952E+04  d E =-.218850E+04  mag=     1.0000
  20 F= -.21886067E+04 E0= -.21886067E+04  d E =-.218861E+04  mag=     1.0000
  21 F= -.21885352E+04 E0= -.21885352E+04  d E =-.218854E+04  mag=     1.0000
  22 F= -.21885994E+04 E0= -.21885994E+04  d E =-.218860E+04  mag=     1.0000
  23 F= -.21885298E+04 E0= -.21885298E+04  d E =-.218853E+04  mag=     1.0000
   1 F= -.21886186E+04 E0= -.21886186E+04  d E =-.307369E-15  mag=     1.0000
   1 F= -.21885582E+04 E0= -.21885582E+04  d E =-.159589E-22  mag=     1.0000
   1 F= -.21886058E+04 E0= -.21886058E+04  d E =-.592909E-13  mag=     1.0000

       N       E                     dE             d eps       ncg     rms          rms(c)
DAV:   1    -0.218860564255E+04   -0.21886E+04   -0.83756E-03  1605   0.416E-01    0.118E+00
DAV:   2    -0.218860574452E+04   -0.10197E-03   -0.99843E-04  1245   0.225E-01    0.119E+00
DAV:   3    -0.218860579021E+04   -0.45685E-04   -0.43165E-04  1230   0.184E-01
   1 F= -.21886058E+04 E0= -.21886058E+04  d E =-.592909E-13  mag=     1.0000

  free  energy   TOTEN  =     -2188.60579021 eV
  energy  without entropy=    -2188.60579021  energy(sigma->0) =    -2188.60579021
```

It has 1 hole more than the nominal charges would give. It started from the perfect crystal's positions, with the bonds round one or two ions bent to hold the extra charge, slightly shaken. In 27 steps F fell by 1.90 eV, E0 ended at −2188.6058 eV, and the largest force ended at 0.346 eV/Å. The cell's moment is 1.00 μB, against 0.00 without the defect. The relaxation and the second sampling of k took 333 min of wall time on 60 CPU cores.

Its atoms are Sc 1 to 8, Br 9 to 96, Sn 97 to 104, Gd 105 to 112 and Ho 113 to 119. These are the relaxed atoms nearest to the defect, and any others that moved far, with the moments that VASP found in their spheres.

| Atom | From the defect (Å) | Offset x, y, z (Å) | Moved (Å) | Moment (μB) |
|---|---|---|---|---|
| Br22 | 2.60 | 1.04 −0.30 −2.36 | 0.25 | 0.12 |
| Br28 | 2.77 | −1.13 0.41 2.49 | 0.08 | 0.00 |
| Br60 | 2.83 | −2.18 −1.57 −0.90 | 0.10 | 0.03 |
| Br27 | 2.90 | −0.96 2.50 −1.13 | 0.39 | −0.01 |
| Br23 | 2.93 | 2.39 1.47 0.84 | 0.17 | 0.01 |
| Br34 | 2.96 | 1.05 −2.68 0.72 | 0.19 | 0.00 |
| Ho113 | 3.82 | 1.19 3.63 0.02 | 0.29 | 0.00 |
| Sn103 | 3.88 | −1.11 −1.65 −3.33 | 1.18 | 0.26 |
| Sc7 | 3.97 | −1.01 −3.84 0.08 | 0.25 | 0.00 |
| Gd106 | 4.56 | 0.31 1.98 −4.10 | 0.33 | 6.82 |
| Br83 | 4.71 | −2.35 −3.38 2.29 | 0.06 | 0.00 |
| Br74 | 4.71 | −2.27 0.66 −4.08 | 0.22 | 0.06 |
| Br11 | 4.78 | 2.35 3.33 −2.50 | 0.10 | −0.01 |
| Br67 | 4.79 | −4.51 1.40 0.80 | 0.07 | 0.00 |

VASP's levels round the last filled one were these, in eV.

```
 spin component 1
 k-point     1 :       0.2300    0.2700   -0.2080
  band No.  band energies     occupation
    508       0.4327      1.00000
    509       0.4959      1.00000
    510       0.5980      1.00000
    511       0.6277      1.00000
    512       0.7039      1.00000
    513       0.8975      1.00000
    514       2.9054      0.00000
    515       3.0526      0.00000
    516       3.0910      0.00000
    517       3.1907      0.00000
    518       3.1994      0.00000
    519       3.2353      0.00000
 spin component 2
 k-point     1 :       0.2300    0.2700   -0.2080
  band No.  band energies     occupation
    507       0.3807      1.00000
    508       0.4393      1.00000
    509       0.5063      1.00000
    510       0.6080      1.00000
    511       0.6363      1.00000
    512       0.8960      1.00000
    513       1.2293      0.00000
    514       2.9057      0.00000
    515       3.0587      0.00000
    516       3.0911      0.00000
    517       3.1891      0.00000
    518       3.1978      0.00000
```

The mean potential at the atoms differs from the perfect cell's so that +0.070 eV is added to each, and the perfect cell's highest filled level, 0.821 eV, is taken away. The shares are from VASP's projections on the atoms.

| Spin | Band | Level (eV) | Filling | Atoms spanned | Largest shares |
|---|---|---|---|---|---|
| up | 513 | 0.15 | 1.00 | 8.1 | Sn98 27%, Br24 13%, Br84 12% |
| up | 514 | 2.15 | 0.00 | 3 | Sc6 41%, Sc5 40%, Ho118 3% |
| down | 512 | 0.14 | 1.00 | 7.9 | Sn98 27%, Br24 12%, Br84 12% |
| down | 513 | 0.48 | 0.00 | 5.3 | Sn103 35%, Br22 16%, Br85 15% |

VASP's potentials at the atoms were these, in eV.

```
       1 -54.4612       2 -54.9306       3 -55.0909       4 -54.9119       5 -55.1498
       6 -55.1442       7 -54.6115       8 -55.0155       9 -68.5677      10 -68.8321
      11 -68.5622      12 -68.5834      13 -68.3445      14 -68.5276      15 -68.8292
      16 -68.8022      17 -68.4663      18 -68.7123      19 -68.3588      20 -68.8371
      21 -68.8846      22 -68.7416      23 -67.3852      24 -68.0032      25 -68.2950
      26 -68.7149      27 -67.8258      28 -67.6159      29 -68.6552      30 -68.4459
      31 -68.7025      32 -68.8079      33 -69.1920      34 -67.8541      35 -68.2070
      36 -68.2207      37 -68.6408      38 -68.5749      39 -68.7132      40 -68.7639
      41 -68.4490      42 -68.6868      43 -68.7491      44 -68.6612      45 -68.7947
      46 -68.3504      47 -68.6735      48 -68.8623      49 -68.9191      50 -68.6445
      51 -68.5687      52 -68.3161      53 -68.8102      54 -68.6741      55 -68.7019
      56 -68.8011      57 -68.4157      58 -68.6594      59 -68.9639      60 -68.9701
      61 -68.7165      62 -68.7627      63 -68.4680      64 -68.2154      65 -68.6553
      66 -68.6959      67 -68.7195      68 -68.4250      69 -68.7935      70 -69.0465
      71 -68.8319      72 -68.7083      73 -68.3818      74 -68.9610      75 -68.5016
      76 -68.9334      77 -68.7618      78 -68.8067      79 -68.4390      80 -68.6241
      81 -68.9144      82 -68.8661      83 -68.6590      84 -67.9981      85 -68.8071
      86 -68.6676      87 -68.7290      88 -68.7047      89 -68.7972      90 -68.3752
      91 -68.8272      92 -68.8378      93 -68.6965      94 -68.6734      95 -68.6413
      96 -68.3957      97-110.9341      98-110.6261      99-110.9897     100-110.9261
     101-111.0553     102-111.0093     103-111.6608     104-110.9894     105 -51.5877
     106 -51.7697     107 -51.7964     108 -51.7693     109 -51.8431     110 -51.8341
     111 -51.5594     112 -51.7958     113 -39.7311     114 -40.4641     115 -40.5062
     116 -40.4992     117 -40.4948     118 -40.4947     119 -40.3234
```

The point-charge model gives +0.532 eV for the images. Beyond 6.74 Å the 72 far atoms' potentials differ from the model's by +0.042 V, with a scatter of 0.127 V. So E_corr = 0.532 − (−2)(0.042) = +0.617 eV.

E_defect − E_perfect = −2188.6058 − (−2232.2350) = 43.629 eV.

With the second sampling of k the same atoms gave this.

```
   1 F= -.21885833E+04 E0= -.21885833E+04  d E =-.140211E-16  mag=     1.0000
```

There the difference is −2188.5833 − (−2232.2211) = 43.638 eV. The error bar is √(0.009² + 0.255² + 0.019²), which is rounded to 0.26 eV.

Against the pure elements, with E_F = 0, E_f = 43.629 + (0.617) + (−32.634) + (−2)(0.943) = 9.73 ± 0.26 eV. It becomes 9.73 + (−6.64) = 3.09 eV when Br-rich and 9.73 + (−4.74) = 4.99 eV when Br-poor.

##### Charge −3

VASP printed this energy after each step of the relaxation, in eV, and then these last iterations.

```
   1 F= -.21857799E+04 E0= -.21857799E+04  d E =-.157160E-44  mag=     0.0000
   1 F= -.21872530E+04 E0= -.21872530E+04  d E =-.218725E+04  mag=     0.0000
   2 F= -.21874570E+04 E0= -.21874570E+04  d E =-.218746E+04  mag=     0.0000
   3 F= -.21875443E+04 E0= -.21875443E+04  d E =-.218754E+04  mag=     0.0000
   4 F= -.21875910E+04 E0= -.21875910E+04  d E =-.218759E+04  mag=    -0.0000
   5 F= -.21876347E+04 E0= -.21876347E+04  d E =-.218763E+04  mag=     0.0000
   6 F= -.21876555E+04 E0= -.21876555E+04  d E =-.218766E+04  mag=     0.0000
   7 F= -.21876856E+04 E0= -.21876856E+04  d E =-.218769E+04  mag=     0.0000
   8 F= -.21876891E+04 E0= -.21876891E+04  d E =-.218769E+04  mag=     0.0000
   9 F= -.21876885E+04 E0= -.21876885E+04  d E =-.218769E+04  mag=     0.0000
  10 F= -.21876454E+04 E0= -.21876454E+04  d E =-.218765E+04  mag=     0.0000
  11 F= -.21876905E+04 E0= -.21876905E+04  d E =-.218769E+04  mag=     0.0000
  12 F= -.21877056E+04 E0= -.21877056E+04  d E =-.218771E+04  mag=     0.0000
  13 F= -.21877081E+04 E0= -.21877081E+04  d E =-.218771E+04  mag=     0.0000
  14 F= -.21877045E+04 E0= -.21877045E+04  d E =-.218770E+04  mag=     0.0000
  15 F= -.21877103E+04 E0= -.21877103E+04  d E =-.218771E+04  mag=     0.0000
  16 F= -.21877114E+04 E0= -.21877114E+04  d E =-.218771E+04  mag=     0.0000
  17 F= -.21877137E+04 E0= -.21877137E+04  d E =-.218771E+04  mag=     0.0000
  18 F= -.21877142E+04 E0= -.21877142E+04  d E =-.218771E+04  mag=    -0.0000
  19 F= -.21877151E+04 E0= -.21877151E+04  d E =-.218772E+04  mag=     0.0000
  20 F= -.21877142E+04 E0= -.21877142E+04  d E =-.218771E+04  mag=    -0.0000
  21 F= -.21877154E+04 E0= -.21877154E+04  d E =-.218772E+04  mag=     0.0000
  22 F= -.21877091E+04 E0= -.21877091E+04  d E =-.218771E+04  mag=     0.0000
   1 F= -.21877093E+04 E0= -.21877093E+04  d E =-.631445E-15  mag=     0.0000

       N       E                     dE             d eps       ncg     rms          rms(c)
DAV:   1    -0.218770922252E+04   -0.21877E+04   -0.51788E-04  1455   0.141E-01    0.341E-02
DAV:   2    -0.218770924812E+04   -0.25593E-04   -0.28449E-04  1365   0.120E-01    0.220E-02
DAV:   3    -0.218770926217E+04   -0.14053E-04   -0.16518E-04  1320   0.110E-01    0.194E-02
DAV:   4    -0.218770926856E+04   -0.63899E-05   -0.84042E-05  1140   0.865E-02
   1 F= -.21877093E+04 E0= -.21877093E+04  d E =-.631445E-15  mag=     0.0000

  free  energy   TOTEN  =     -2187.70926856 eV
  energy  without entropy=    -2187.70926856  energy(sigma->0) =    -2187.70926856
```

At this charge every ion could keep its nominal one. It started from the perfect crystal's positions, slightly shaken. In 24 steps F fell by 1.93 eV, E0 ended at −2187.7093 eV, and the largest force ended at 0.105 eV/Å. The cell's moment is 0.00 μB, against 0.00 without the defect. The relaxation and the second sampling of k took 99 min of wall time on 60 CPU cores.

Its atoms are Sc 1 to 8, Br 9 to 96, Sn 97 to 104, Gd 105 to 112 and Ho 113 to 119. These are the relaxed atoms nearest to the defect, and any others that moved far, with the moments that VASP found in their spheres.

| Atom | From the defect (Å) | Offset x, y, z (Å) | Moved (Å) | Moment (μB) |
|---|---|---|---|---|
| Br22 | 2.68 | 1.13 −0.12 −2.43 | 0.08 | −0.02 |
| Br28 | 2.75 | −1.10 0.41 2.49 | 0.08 | 0.00 |
| Br60 | 2.85 | −2.13 −1.60 −1.03 | 0.21 | 0.00 |
| Br34 | 2.96 | 1.02 −2.69 0.71 | 0.18 | 0.00 |
| Br27 | 2.98 | −0.95 2.60 −1.10 | 0.38 | −0.01 |
| Br23 | 3.00 | 2.42 1.55 0.88 | 0.22 | 0.00 |
| Ho113 | 3.88 | 1.21 3.68 0.01 | 0.22 | 0.00 |
| Sc7 | 3.89 | −1.08 −3.74 −0.02 | 0.19 | 0.00 |
| Sn103 | 4.14 | −0.96 −1.65 −3.68 | 0.84 | 0.00 |
| Gd106 | 4.59 | 0.34 2.03 −4.10 | 0.30 | 6.82 |
| Br83 | 4.73 | −2.39 −3.39 2.28 | 0.09 | 0.00 |
| Br74 | 4.75 | −2.23 0.82 −4.11 | 0.07 | −0.02 |
| Br67 | 4.79 | −4.50 1.42 0.81 | 0.05 | 0.00 |
| Br10 | 4.80 | 2.36 −0.53 4.15 | 0.04 | 0.00 |

VASP's levels round the last filled one were these, in eV.

```
 spin component 1
 k-point     1 :       0.2300    0.2700   -0.2080
  band No.  band energies     occupation
    508       0.4782      1.00000
    509       0.5118      1.00000
    510       0.6018      1.00000
    511       0.6503      1.00000
    512       0.8011      1.00000
    513       0.8650      1.00000
    514       2.8273      0.00000
    515       2.9958      0.00000
    516       3.0619      0.00000
    517       3.1030      0.00000
    518       3.1474      0.00000
    519       3.1741      0.00000
 spin component 2
 k-point     1 :       0.2300    0.2700   -0.2080
  band No.  band energies     occupation
    508       0.4705      1.00000
    509       0.5128      1.00000
    510       0.6042      1.00000
    511       0.6532      1.00000
    512       0.7967      1.00000
    513       0.8636      1.00000
    514       2.8275      0.00000
    515       3.0023      0.00000
    516       3.0615      0.00000
    517       3.1032      0.00000
    518       3.1488      0.00000
    519       3.1775      0.00000
```

The mean potential at the atoms differs from the perfect cell's so that +0.054 eV is added to each, and the perfect cell's highest filled level, 0.821 eV, is taken away. The shares are from VASP's projections on the atoms.

| Spin | Band | Level (eV) | Filling | Atoms spanned | Largest shares |
|---|---|---|---|---|---|
| up | 513 | 0.10 | 1.00 | 9.8 | Sn98 25%, Br24 10%, Br84 9% |
| up | 514 | 2.06 | 0.00 | 3 | Sc5 42%, Sc6 39%, Ho115 3% |
| down | 513 | 0.10 | 1.00 | 9.7 | Sn98 25%, Br24 10%, Br84 9% |
| down | 514 | 2.06 | 0.00 | 3 | Sc5 42%, Sc6 39%, Ho115 3% |

VASP's potentials at the atoms were these, in eV.

```
       1 -54.5532       2 -55.0073       3 -55.1174       4 -54.9268       5 -55.2167
       6 -55.1931       7 -54.3593       8 -54.9249       9 -68.6834      10 -68.9475
      11 -68.5307      12 -68.6171      13 -68.4185      14 -68.4404      15 -68.9126
      16 -68.8790      17 -68.5382      18 -68.7044      19 -68.3288      20 -68.8756
      21 -68.9862      22 -67.9385      23 -67.3456      24 -68.0908      25 -68.3553
      26 -68.8848      27 -67.7359      28 -67.6916      29 -68.6736      30 -68.4468
      31 -68.7668      32 -68.8878      33 -68.6974      34 -67.6790      35 -68.2238
      36 -68.1495      37 -68.7242      38 -68.5729      39 -68.7730      40 -68.8218
      41 -68.4464      42 -68.7591      43 -68.8387      44 -68.7163      45 -68.6225
      46 -68.3910      47 -68.7290      48 -68.9636      49 -68.9363      50 -68.7030
      51 -68.6036      52 -68.2809      53 -68.8479      54 -68.7387      55 -68.7477
      56 -68.7897      57 -68.4064      58 -68.6305      59 -68.9936      60 -68.2801
      61 -68.7950      62 -68.7690      63 -68.4503      64 -68.3258      65 -68.7504
      66 -68.7406      67 -68.7541      68 -68.4908      69 -68.8178      70 -69.1284
      71 -68.8876      72 -68.8018      73 -68.3488      74 -68.3278      75 -68.5225
      76 -68.9916      77 -68.8164      78 -68.8980      79 -68.4753      80 -68.6494
      81 -69.0048      82 -68.8373      83 -68.5378      84 -68.1185      85 -67.9693
      86 -68.6895      87 -68.7904      88 -68.7013      89 -68.8437      90 -68.3861
      91 -68.7421      92 -68.8785      93 -68.7070      94 -68.6935      95 -68.5605
      96 -68.4176      97-110.8772      98-110.6564      99-111.0287     100-110.9868
     101-111.0006     102-111.0600     103-110.7215     104-110.9702     105 -51.6446
     106 -51.5557     107 -51.8437     108 -51.7930     109 -51.8664     110 -51.8536
     111 -51.5853     112 -51.6251     113 -39.6845     114 -40.5432     115 -40.5852
     116 -40.5050     117 -40.5452     118 -40.5389     119 -40.3717
```

The point-charge model gives +1.197 eV for the images. Beyond 6.74 Å the 71 far atoms' potentials differ from the model's by +0.027 V, with a scatter of 0.110 V. So E_corr = 1.197 − (−3)(0.027) = +1.278 eV.

E_defect − E_perfect = −2187.7093 − (−2232.2350) = 44.526 eV.

With the second sampling of k the same atoms gave this.

```
   1 F= -.21876947E+04 E0= -.21876947E+04  d E =-.152999E-46  mag=     0.0000
```

There the difference is −2187.6947 − (−2232.2211) = 44.526 eV. The error bar is √(0.001² + 0.330² + 0.012²), which is rounded to 0.33 eV.

Against the pure elements, with E_F = 0, E_f = 44.526 + (1.278) + (−32.634) + (−3)(0.943) = 10.34 ± 0.33 eV. It becomes 10.34 + (−6.64) = 3.70 eV when Br-rich and 10.34 + (−4.74) = 5.60 eV when Br-poor.

##### Its transition levels

Its lowest states cross where E_F = (9.73 − (8.82))/2 = 0.45 eV, from 0 to −2 and E_F = (10.34 − (9.73))/1 = 0.61 eV, from −2 to −3. This leaves out charges −1 and +1, for which no run reached a usable energy, and which could add a level or replace one.

#### The Ho interstitial, from void 5

##### Charge +3

VASP printed this energy after each step of the relaxation, in eV, and then these last iterations.

```
   1 F= -.22751496E+04 E0= -.22751496E+04  d E =-.129367E-39  mag=     0.0000
   1 F= -.22754000E+04 E0= -.22754000E+04  d E =-.227540E+04  mag=     0.0000
   2 F= -.22754565E+04 E0= -.22754565E+04  d E =-.227546E+04  mag=    -0.0000
   3 F= -.22754753E+04 E0= -.22754753E+04  d E =-.227548E+04  mag=    -0.0000
   4 F= -.22754719E+04 E0= -.22754719E+04  d E =-.227547E+04  mag=    -0.0000
   5 F= -.22754770E+04 E0= -.22754770E+04  d E =-.227548E+04  mag=    -0.0000
   6 F= -.22754773E+04 E0= -.22754773E+04  d E =-.227548E+04  mag=    -0.0000
   7 F= -.22754792E+04 E0= -.22754792E+04  d E =-.227548E+04  mag=    -0.0000
   8 F= -.22754803E+04 E0= -.22754803E+04  d E =-.227548E+04  mag=    -0.0000
   9 F= -.22754814E+04 E0= -.22754814E+04  d E =-.227548E+04  mag=    -0.0000
  10 F= -.22754827E+04 E0= -.22754827E+04  d E =-.227548E+04  mag=    -0.0000
  11 F= -.22754829E+04 E0= -.22754829E+04  d E =-.227548E+04  mag=    -0.0000
  12 F= -.22754834E+04 E0= -.22754834E+04  d E =-.227548E+04  mag=    -0.0000
  13 F= -.22754818E+04 E0= -.22754818E+04  d E =-.227548E+04  mag=    -0.0000
  14 F= -.22754811E+04 E0= -.22754811E+04  d E =-.227548E+04  mag=    -0.0000
   1 F= -.22754812E+04 E0= -.22754812E+04  d E =-.150412E-13  mag=    -0.0000

       N       E                     dE             d eps       ncg     rms          rms(c)
DAV:   1    -0.227548117963E+04   -0.22755E+04   -0.51028E-04  1410   0.158E-01    0.328E-02
DAV:   2    -0.227548121268E+04   -0.33051E-04   -0.36510E-04  1350   0.131E-01    0.244E-02
DAV:   3    -0.227548123153E+04   -0.18847E-04   -0.21242E-04  1320   0.131E-01    0.212E-02
DAV:   4    -0.227548124394E+04   -0.12411E-04   -0.14580E-04  1245   0.949E-02
   1 F= -.22754812E+04 E0= -.22754812E+04  d E =-.150412E-13  mag=    -0.0000

  free  energy   TOTEN  =     -2275.48124394 eV
  energy  without entropy=    -2275.48124394  energy(sigma->0) =    -2275.48124394
```

At this charge every ion could keep its nominal one. It started from PET-OMat's structure, slightly shaken. In 16 steps F fell by 0.33 eV, E0 ended at −2275.4812 eV, and the largest force ended at 0.097 eV/Å. The cell's moment is 0.00 μB, against 0.00 without the defect. The relaxation and the second sampling of k took 105 min of wall time on 60 CPU cores.

Its atoms are Sc 1 to 8, Br 9 to 96, Sn 97 to 104, Gd 105 to 112 and Ho 113 to 121. These are the relaxed atoms nearest to the defect, and any others that moved far, with the moments that VASP found in their spheres.

| Atom | From the defect (Å) | Offset x, y, z (Å) | Moved (Å) | Moment (μB) |
|---|---|---|---|---|
| Ho121 (the defect's) | 0.00 | 0.00 0.00 0.00 |  | 0.00 |
| Br62 | 2.75 | 2.35 1.20 −0.75 | 0.08 | −0.01 |
| Br63 | 2.75 | 1.02 −0.43 2.51 | 0.10 | −0.01 |
| Br47 | 2.75 | −1.02 2.52 0.46 | 0.03 | 0.01 |
| Br14 | 2.76 | −2.28 −1.50 0.42 | 0.03 | −0.01 |
| Br29 | 2.77 | 1.23 −2.37 −0.72 | 0.05 | −0.01 |
| Br13 | 2.78 | −0.97 0.19 −2.60 | 0.07 | −0.01 |
| Sn97 | 4.28 | −3.57 1.08 2.11 | 0.33 | 0.00 |
| Gd109 | 4.36 | 3.42 −1.10 −2.47 | 0.28 | 6.82 |
| Gd110 | 4.46 | 2.60 −2.94 2.11 | 0.17 | 6.82 |
| Gd105 | 4.49 | −3.65 −1.03 −2.39 | 0.18 | 6.82 |
| Sn101 | 4.52 | 3.84 1.09 2.12 | 0.47 | 0.00 |
| Sn100 | 4.52 | −2.36 3.03 −2.40 | 0.44 | 0.00 |
| Br18 | 4.61 | −4.38 1.26 −0.70 | 0.04 | −0.01 |

VASP's levels round the last filled one were these, in eV.

```
 spin component 1
 k-point     1 :       0.2300    0.2700   -0.2080
  band No.  band energies     occupation
    514       0.4301      1.00000
    515       0.4757      1.00000
    516       0.6151      1.00000
    517       0.7352      1.00000
    518       0.7565      1.00000
    519       0.8025      1.00000
    520       3.1971      0.00000
    521       3.2498      0.00000
    522       3.3336      0.00000
    523       3.3541      0.00000
    524       3.3567      0.00000
    525       3.3836      0.00000
 spin component 2
 k-point     1 :       0.2300    0.2700   -0.2080
  band No.  band energies     occupation
    514       0.4305      1.00000
    515       0.4804      1.00000
    516       0.6141      1.00000
    517       0.7372      1.00000
    518       0.7616      1.00000
    519       0.8033      1.00000
    520       3.1974      0.00000
    521       3.2500      0.00000
    522       3.3338      0.00000
    523       3.3540      0.00000
    524       3.3566      0.00000
    525       3.3835      0.00000
```

The mean potential at the atoms differs from the perfect cell's so that −0.047 eV is added to each, and the perfect cell's highest filled level, 0.821 eV, is taken away. The shares are from VASP's projections on the atoms.

| Spin | Band | Level (eV) | Filling | Atoms spanned | Largest shares |
|---|---|---|---|---|---|
| up | 519 | −0.07 | 1.00 | 12.6 | Sn98 20%, Br35 10%, Br24 8% |
| up | 520 | 2.33 | 0.00 | 10.8 | Sc5 14%, Sc6 13%, Sc2 13% |
| down | 519 | −0.06 | 1.00 | 13.3 | Sn98 19%, Br35 10%, Br24 8% |
| down | 520 | 2.33 | 0.00 | 10.9 | Sc5 13%, Sc6 13%, Sc2 12% |

VASP's potentials at the atoms were these, in eV.

```
       1 -54.7924       2 -54.8184       3 -54.7911       4 -54.8273       5 -54.8146
       6 -54.7996       7 -54.7607       8 -54.8234       9 -68.6197      10 -68.5145
      11 -68.4818      12 -68.5340      13 -68.9154      14 -69.0846      15 -68.6445
      16 -68.5139      17 -68.4149      18 -68.4124      19 -68.4261      20 -68.5161
      21 -68.5206      22 -68.3715      23 -68.3887      24 -68.1143      25 -68.4367
      26 -68.7075      27 -68.5554      28 -68.3409      29 -69.0703      30 -68.1794
      31 -68.4656      32 -68.5367      33 -68.4411      34 -68.4723      35 -68.1234
      36 -68.3498      37 -68.4914      38 -68.6590      39 -68.3658      40 -68.5013
      41 -68.1785      42 -68.7892      43 -68.4414      44 -68.5502      45 -68.5236
      46 -68.2945      47 -69.0409      48 -68.5218      49 -68.7402      50 -68.4401
      51 -68.6448      52 -68.4574      53 -68.5223      54 -68.4765      55 -68.5728
      56 -68.5251      57 -68.2149      58 -68.2724      59 -68.6181      60 -68.4992
      61 -68.4096      62 -69.0204      63 -68.9007      64 -68.5074      65 -68.5245
      66 -68.4275      67 -68.3921      68 -68.2339      69 -68.5060      70 -68.7875
      71 -68.5335      72 -68.3684      73 -68.3777      74 -68.2059      75 -68.3296
      76 -68.5132      77 -68.4892      78 -68.4860      79 -68.4642      80 -68.3767
      81 -68.5954      82 -68.5886      83 -68.3051      84 -68.4508      85 -68.1310
      86 -68.5330      87 -68.3774      88 -68.7878      89 -68.5132      90 -68.4189
      91 -68.6845      92 -68.4892      93 -68.6412      94 -68.4323      95 -68.3344
      96 -68.2889      97-110.8955      98-110.6381      99-110.6912     100-111.0489
     101-111.0406     102-110.8657     103-110.6556     104-110.9002     105 -51.7209
     106 -51.7389     107 -51.6461     108 -51.7459     109 -51.7614     110 -51.7309
     111 -51.5365     112 -51.5420     113 -40.1927     114 -40.1153     115 -40.2454
     116 -40.1606     117 -40.1816     118 -40.1501     119 -40.1653     120 -40.1035
     121 -40.4583
```

The point-charge model gives +1.197 eV for the images. Beyond 6.74 Å the 76 far atoms' potentials differ from the model's by −0.025 V, with a scatter of 0.111 V. So E_corr = 1.197 − (+3)(−0.025) = +1.272 eV.

E_defect − E_perfect = −2275.4812 − (−2232.2350) = −43.246 eV.

With the second sampling of k the same atoms gave this.

```
   1 F= -.22754637E+04 E0= -.22754637E+04  d E =-.589758E-58  mag=    -0.0000
```

There the difference is −2275.4637 − (−2232.2211) = −43.243 eV. The error bar is √(0.004² + 0.333² + 0.008²), which is rounded to 0.33 eV.

Against the pure elements, with E_F = 0, E_f = −43.246 + (1.272) − (−32.634) + (+3)(0.943) = −6.51 ± 0.33 eV. It becomes −6.51 − (−6.64) = 0.13 eV when Br-rich and −6.51 − (−4.74) = −1.77 eV when Br-poor.

##### Charge +2

VASP printed this energy after each step of the relaxation, in eV, and then these last iterations.

```
   1 F= -.22714766E+04 E0= -.22714739E+04  d E =-.536701E-02  mag=     1.0002
   1 F= -.22720205E+04 E0= -.22720194E+04  d E =-.227202E+04  mag=    -1.0057
   2 F= -.22722403E+04 E0= -.22722393E+04  d E =-.227224E+04  mag=    -0.9868
   3 F= -.22722773E+04 E0= -.22722763E+04  d E =-.227228E+04  mag=    -0.9986
   4 F= -.22722858E+04 E0= -.22722847E+04  d E =-.227229E+04  mag=    -1.0065
   5 F= -.22722862E+04 E0= -.22722853E+04  d E =-.227229E+04  mag=    -0.9980
   6 F= -.22722914E+04 E0= -.22722904E+04  d E =-.227229E+04  mag=    -1.0009
   7 F= -.22722903E+04 E0= -.22722894E+04  d E =-.227229E+04  mag=    -0.9995
   8 F= -.22722941E+04 E0= -.22722932E+04  d E =-.227229E+04  mag=    -1.0025
   9 F= -.22722942E+04 E0= -.22722933E+04  d E =-.227229E+04  mag=    -1.0010
  10 F= -.22722955E+04 E0= -.22722945E+04  d E =-.227230E+04  mag=    -1.0001
  11 F= -.22722948E+04 E0= -.22722938E+04  d E =-.227229E+04  mag=    -0.9993
  12 F= -.22722944E+04 E0= -.22722934E+04  d E =-.227229E+04  mag=    -1.0008
  13 F= -.22722952E+04 E0= -.22722942E+04  d E =-.227230E+04  mag=    -1.0007
   1 F= -.22722966E+04 E0= -.22722957E+04  d E =-.191277E-02  mag=    -1.0000

       N       E                     dE             d eps       ncg     rms          rms(c)
...
DAV:   8    -0.227230973268E+04    0.63826E-02   -0.44778E-02  3780   0.528E-01    0.893E-01
DAV:   9    -0.227230335712E+04    0.63756E-02   -0.13711E-02  3570   0.389E-01    0.535E-01
DAV:  10    -0.227229886422E+04    0.44929E-02   -0.92588E-03  3135   0.326E-01    0.276E-01
DAV:  11    -0.227229694841E+04    0.19158E-02   -0.11862E-02  3300   0.313E-01    0.288E-01
DAV:  12    -0.227229665546E+04    0.29294E-03   -0.73456E-03  3210   0.262E-01    0.226E-01
DAV:  13    -0.227229660783E+04    0.47631E-04   -0.10457E-03  1500   0.216E-01
   1 F= -.22722966E+04 E0= -.22722957E+04  d E =-.191277E-02  mag=    -1.0000

  free  energy   TOTEN  =     -2272.29660783 eV
  energy  without entropy=    -2272.29469506  energy(sigma->0) =    -2272.29565145
```

It started from PET-OMat's structure, with the bonds round one or two ions bent to hold the extra charge, slightly shaken. In 15 steps F fell by 0.82 eV, E0 ended at −2272.2957 eV, and the largest force ended at 0.089 eV/Å. The cell's moment is −1.00 μB, against 0.00 without the defect. The relaxation and the second sampling of k took 104 min of wall time on 60 CPU cores.

Its atoms are Sc 1 to 8, Br 9 to 96, Sn 97 to 104, Gd 105 to 112 and Ho 113 to 121. These are the relaxed atoms nearest to the defect, and any others that moved far, with the moments that VASP found in their spheres.

| Atom | From the defect (Å) | Offset x, y, z (Å) | Moved (Å) | Moment (μB) |
|---|---|---|---|---|
| Ho121 (the defect's) | 0.00 | 0.00 0.00 0.00 |  | 0.00 |
| Br62 | 2.74 | 2.36 1.19 −0.75 | 0.08 | −0.01 |
| Br63 | 2.74 | 1.02 −0.43 2.51 | 0.09 | −0.01 |
| Br47 | 2.75 | −1.02 2.51 0.46 | 0.03 | 0.01 |
| Br14 | 2.76 | −2.28 −1.50 0.43 | 0.02 | −0.01 |
| Br29 | 2.77 | 1.24 −2.37 −0.71 | 0.05 | −0.01 |
| Br13 | 2.78 | −0.96 0.19 −2.60 | 0.07 | −0.01 |
| Sn97 | 4.30 | −3.56 1.08 2.16 | 0.36 | 0.00 |
| Gd109 | 4.36 | 3.41 −1.10 −2.49 | 0.29 | 6.82 |
| Gd110 | 4.46 | 2.60 −2.94 2.12 | 0.17 | 6.82 |
| Gd105 | 4.49 | −3.65 −1.02 −2.41 | 0.19 | 6.82 |
| Sn100 | 4.54 | −2.37 3.03 −2.41 | 0.45 | 0.00 |
| Sn101 | 4.54 | 3.86 1.09 2.13 | 0.50 | 0.00 |
| Br18 | 4.59 | −4.36 1.25 −0.69 | 0.06 | −0.01 |

VASP's levels round the last filled one were these, in eV.

```
 spin component 1
 k-point     1 :       0.2300    0.2700   -0.2080
  band No.  band energies     occupation
    514       0.4065      1.00000
    515       0.4535      1.00000
    516       0.5916      1.00000
    517       0.7141      1.00000
    518       0.7303      1.00000
    519       0.7762      1.00000
    520       3.4292      0.00000
    521       3.4884      0.00000
    522       3.5163      0.00000
    523       3.5473      0.00000
    524       3.5983      0.00000
    525       3.6196      0.00000
 spin component 2
 k-point     1 :       0.2300    0.2700   -0.2080
  band No.  band energies     occupation
    515       0.4576      1.00000
    516       0.5911      1.00000
    517       0.7159      1.00000
    518       0.7350      1.00000
    519       0.7766      1.00000
    520       3.1804      0.97022
    521       3.2337      0.02978
    522       3.3153      0.00000
    523       3.3335      0.00000
    524       3.4687      0.00000
    525       3.5023      0.00000
    526       3.6076      0.00000
```

The mean potential at the atoms differs from the perfect cell's so that −0.069 eV is added to each, and the perfect cell's highest filled level, 0.821 eV, is taken away. The shares are from VASP's projections on the atoms.

| Spin | Band | Level (eV) | Filling | Atoms spanned | Largest shares |
|---|---|---|---|---|---|
| up | 519 | −0.11 | 1.00 | 12 | Sn98 21%, Br35 10%, Br24 8% |
| up | 520 | 2.54 | 0.00 | 10.5 | Sc8 17%, Sc7 16%, Sc2 10% |
| down | 520 | 2.29 | 0.97 | 10.9 | Sc4 12%, Sc5 12%, Sc6 12% |
| down | 521 | 2.34 | 0.03 | 10.3 | Sc4 14%, Sc3 13%, Sc5 13% |

The orbital that holds the electron, or part of it, spans 10.9 atoms and lies near the conduction band's edge, so the electron has gone to the band. From this start the defect doesn't localise that carrier, so this isn't counted as a charge state of its own. The carrier is taken as free, which leaves out any weaker binding.

##### Charge +1

VASP printed this energy after each step of the relaxation, in eV, and then these last iterations.

```
   1 F= -.22679017E+04 E0= -.22679004E+04  d E =-.245823E-02  mag=     0.0260
   1 F= -.22687173E+04 E0= -.22687115E+04  d E =-.226872E+04  mag=    -0.9331
   2 F= -.22690219E+04 E0= -.22690209E+04  d E =-.226902E+04  mag=     0.9931
   1 F= -.22689648E+04 E0= -.22689645E+04  d E =-.578470E-03  mag=    -0.0203
   1 F= -.22690253E+04 E0= -.22690253E+04  d E =-.120303E-04  mag=    -0.0016
   1 F= -.22690253E+04 E0= -.22690253E+04  d E =-.519187E-05  mag=     0.0008
   1 F= -.22690419E+04 E0= -.22690419E+04  d E =-.628223E-05  mag=     0.0005
   1 F= -.22690319E+04 E0= -.22690319E+04  d E =-.105741E-04  mag=    -0.0020
   1 F= -.22690399E+04 E0= -.22690399E+04  d E =-.542335E-05  mag=    -0.0052
   1 F= -.22690390E+04 E0= -.22690390E+04  d E =-.171002E-04  mag=     0.0033
   1 F= -.22690436E+04 E0= -.22690436E+04  d E =-.204884E-04  mag=    -0.0005
   1 F= -.22690514E+04 E0= -.22690514E+04  d E =-.252395E-04  mag=     0.0130
   1 F= -.22690501E+04 E0= -.22690501E+04  d E =-.678726E-05  mag=     0.0074
   1 F= -.22690536E+04 E0= -.22690536E+04  d E =-.933319E-05  mag=     0.0089
   1 F= -.22690490E+04 E0= -.22690490E+04  d E =-.582423E-05  mag=    -0.0077
   1 F= -.22690500E+04 E0= -.22690500E+04  d E =-.184789E-04  mag=    -0.0010
   1 F= -.22690092E+04 E0= -.22690091E+04  d E =-.216409E-03  mag=     0.0079
   1 F= -.22690515E+04 E0= -.22690515E+04  d E =-.351878E-04  mag=     0.0088
   1 F= -.22690440E+04 E0= -.22690440E+04  d E =-.691063E-05  mag=     0.0131

       N       E                     dE             d eps       ncg     rms          rms(c)
...
DAV:  15    -0.226904609940E+04    0.26102E-02   -0.15053E-02  3810   0.462E-01    0.579E-01
DAV:  16    -0.226904596207E+04    0.13733E-03   -0.11425E-02  3465   0.290E-01    0.547E-01
DAV:  17    -0.226904532263E+04    0.63944E-03   -0.32024E-03  2010   0.284E-01    0.421E-01
DAV:  18    -0.226904365294E+04    0.16697E-02   -0.82578E-03  3750   0.347E-01    0.266E-01
DAV:  19    -0.226904384720E+04   -0.19426E-03   -0.85174E-03  2985   0.243E-01    0.246E-01
DAV:  20    -0.226904402592E+04   -0.17872E-03   -0.18226E-03  1845   0.205E-01
   1 F= -.22690440E+04 E0= -.22690440E+04  d E =-.691063E-05  mag=     0.0131

  free  energy   TOTEN  =     -2269.04402592 eV
  energy  without entropy=    -2269.04401901  energy(sigma->0) =    -2269.04402246
```

It started from PET-OMat's structure, with the bonds round one or two ions bent to hold the extra charge, slightly shaken. In 19 steps F fell by 1.14 eV, E0 ended at −2269.0440 eV, and the largest force ended at 0.092 eV/Å. The cell's moment is 0.00 μB, against 0.00 without the defect. The relaxation and the second sampling of k took 232 min of wall time on 60 CPU cores.

Its atoms are Sc 1 to 8, Br 9 to 96, Sn 97 to 104, Gd 105 to 112 and Ho 113 to 121. These are the relaxed atoms nearest to the defect, and any others that moved far, with the moments that VASP found in their spheres.

| Atom | From the defect (Å) | Offset x, y, z (Å) | Moved (Å) | Moment (μB) |
|---|---|---|---|---|
| Ho121 (the defect's) | 0.00 | 0.00 0.00 0.00 |  | 0.00 |
| Br47 | 2.75 | −1.01 2.51 0.45 | 0.03 | 0.01 |
| Br62 | 2.75 | 2.36 1.19 −0.76 | 0.08 | −0.01 |
| Br63 | 2.75 | 1.04 −0.43 2.51 | 0.10 | −0.01 |
| Br14 | 2.76 | −2.28 −1.49 0.43 | 0.01 | −0.01 |
| Br29 | 2.76 | 1.23 −2.36 −0.73 | 0.06 | −0.01 |
| Br13 | 2.79 | −0.98 0.20 −2.61 | 0.07 | −0.01 |
| Sn97 | 4.30 | −3.53 1.08 2.21 | 0.39 | 0.00 |
| Gd109 | 4.38 | 3.40 −1.09 −2.54 | 0.31 | 6.82 |
| Gd110 | 4.47 | 2.61 −2.95 2.12 | 0.19 | 6.82 |
| Gd105 | 4.51 | −3.67 −1.01 −2.41 | 0.20 | 6.82 |
| Sn100 | 4.55 | −2.38 3.03 −2.42 | 0.47 | 0.00 |
| Sn101 | 4.56 | 3.88 1.09 2.14 | 0.52 | 0.00 |
| Br18 | 4.59 | −4.36 1.25 −0.69 | 0.06 | −0.01 |
| Sn104 | 6.02 | 4.68 2.88 −2.45 | 0.33 | 0.00 |
| Sc5 | 7.54 | 2.37 −2.76 −6.61 | 0.07 | 0.22 |

VASP's levels round the last filled one were these, in eV.

```
 spin component 1
 k-point     1 :       0.2300    0.2700   -0.2080
  band No.  band energies     occupation
    515       0.4145      1.00000
    516       0.5540      1.00000
    517       0.6567      1.00000
    518       0.6872      1.00000
    519       0.7431      1.00000
    520       3.2204      0.99995
    521       3.3354      0.00001
    522       3.6307      0.00000
    523       3.6806      0.00000
    524       3.7085      0.00000
    525       3.7392      0.00000
    526       3.7717      0.00000
 spin component 2
 k-point     1 :       0.2300    0.2700   -0.2080
  band No.  band energies     occupation
    515       0.4194      1.00000
    516       0.5546      1.00000
    517       0.6579      1.00000
    518       0.6928      1.00000
    519       0.7435      1.00000
    520       3.2149      0.99999
    521       3.3307      0.00005
    522       3.6189      0.00000
    523       3.6744      0.00000
    524       3.7039      0.00000
    525       3.7420      0.00000
    526       3.7886      0.00000
```

The mean potential at the atoms differs from the perfect cell's so that −0.092 eV is added to each, and the perfect cell's highest filled level, 0.821 eV, is taken away. The shares are from VASP's projections on the atoms.

| Spin | Band | Level (eV) | Filling | Atoms spanned | Largest shares |
|---|---|---|---|---|---|
| up | 520 | 2.31 | 1.00 | 5.3 | Sc5 26%, Sc6 25%, Sc2 18% |
| up | 521 | 2.42 | 0.00 | 4.9 | Sc2 27%, Sc1 25%, Sc5 19% |
| down | 520 | 2.30 | 1.00 | 5.3 | Sc4 25%, Sc3 24%, Sc8 19% |
| down | 521 | 2.42 | 0.00 | 4.9 | Sc8 26%, Sc7 24%, Sc4 20% |

The orbital that holds the electron, or part of it, spans 5.3 atoms and lies near the conduction band's edge, so the electron has gone to the band. From this start the defect doesn't localise that carrier, so this isn't counted as a charge state of its own. The carrier is taken as free, which leaves out any weaker binding.

##### Its transition levels

Only charge +3 counts as a state of its own, so no level is found.

#### The Ho-on-Gd antisite, on site Gd1

##### Charge +2, started with one Sn oxidised by two

VASP printed this energy after each step of the relaxation, in eV, and then these last iterations.

```
   1 F= -.22247334E+04 E0= -.22247283E+04  d E =-.101199E-01  mag=    -7.0073
   1 F= -.22258521E+04 E0= -.22258521E+04  d E =-.222585E+04  mag=    -4.8680
   2 F= -.22259595E+04 E0= -.22259594E+04  d E =-.222596E+04  mag=    -6.7955
   3 F= -.22259269E+04 E0= -.22259268E+04  d E =-.222593E+04  mag=    -4.5376
   1 F= -.22260526E+04 E0= -.22260480E+04  d E =-.934302E-02  mag=    -6.9799
   1 F= -.22260592E+04 E0= -.22260542E+04  d E =-.994075E-02  mag=    -6.9744
   1 F= -.22261035E+04 E0= -.22260986E+04  d E =-.962961E-02  mag=    -7.3181
   1 F= -.22261589E+04 E0= -.22261538E+04  d E =-.103041E-01  mag=    -7.0021
   1 F= -.22261701E+04 E0= -.22261648E+04  d E =-.105355E-01  mag=    -7.0000
   1 F= -.22261822E+04 E0= -.22261769E+04  d E =-.106616E-01  mag=    -7.0004
   1 F= -.22257831E+04 E0= -.22257768E+04  d E =-.126614E-01  mag=    -7.4289
   1 F= -.22261843E+04 E0= -.22261789E+04  d E =-.108813E-01  mag=    -6.1602
   1 F= -.22262012E+04 E0= -.22261958E+04  d E =-.107035E-01  mag=    -6.2636
   1 F= -.22260970E+04 E0= -.22260947E+04  d E =-.454555E-02  mag=    -6.9974
   1 F= -.22262448E+04 E0= -.22262413E+04  d E =-.693912E-02  mag=    -7.0402
   1 F= -.22263109E+04 E0= -.22263109E+04  d E =-.127925E-11  mag=    -7.0000
   1 F= -.22262143E+04 E0= -.22262143E+04  d E =-.169986E-25  mag=    -6.9998
   1 F= -.22263736E+04 E0= -.22263736E+04  d E =-.941300E-76  mag=    -7.0000

       N       E                     dE             d eps       ncg     rms          rms(c)
...
DAV:  13    -0.222637609123E+04    0.97764E-02   -0.62891E-02  4110   0.666E-01    0.774E-01
DAV:  14    -0.222637395584E+04    0.21354E-02   -0.41999E-02  4080   0.585E-01    0.505E-01
DAV:  15    -0.222637382445E+04    0.13139E-03   -0.19113E-02  4050   0.468E-01    0.367E-01
DAV:  16    -0.222637388393E+04   -0.59476E-04   -0.93912E-03  3855   0.354E-01    0.358E-01
DAV:  17    -0.222637376338E+04    0.12055E-03   -0.34306E-03  2580   0.248E-01    0.259E-01
DAV:  18    -0.222637356684E+04    0.19654E-03   -0.22345E-03  2295   0.213E-01
   1 F= -.22263736E+04 E0= -.22263736E+04  d E =-.941300E-76  mag=    -7.0000

  free  energy   TOTEN  =     -2226.37356684 eV
  energy  without entropy=    -2226.37356684  energy(sigma->0) =    -2226.37356684
```

It has 2 holes more than the nominal charges would give. It started from the atoms of charge 0, with that cation's neighbours drawn in. In 18 steps F fell by 1.64 eV, E0 ended at −2226.3736 eV, and the largest force ended at 0.115 eV/Å. The cell's moment is −7.00 μB, against 0.00 without the defect. The relaxation and the second sampling of k took 315 min of wall time on 60 CPU cores.

Its atoms are Sc 1 to 8, Br 9 to 96, Sn 97 to 104, Gd 105 to 111 and Ho 112 to 120. These are the relaxed atoms nearest to the defect, and any others that moved far, with the moments that VASP found in their spheres.

| Atom | From the defect (Å) | Offset x, y, z (Å) | Moved (Å) | Moment (μB) |
|---|---|---|---|---|
| Ho112 (the defect's) | 0.00 | 0.00 0.00 0.00 | 0.16 | 0.00 |
| Br13 | 2.69 | 2.50 0.98 −0.23 | 0.25 | 0.00 |
| Br18 | 2.78 | −0.85 2.14 1.56 | 0.13 | 0.00 |
| Br9 | 2.89 | −0.67 2.08 −1.90 | 0.08 | 0.00 |
| Br24 | 2.93 | 1.21 −2.65 −0.26 | 0.41 | 0.00 |
| Br64 | 2.95 | −1.74 −1.45 −1.89 | 0.09 | 0.00 |
| Br73 | 3.00 | −1.94 −1.70 1.54 | 0.28 | 0.00 |
| Br14 | 3.06 | 1.14 −0.62 2.77 | 0.26 | −0.01 |
| Br26 | 3.89 | 1.46 −0.50 −3.57 | 0.05 | 0.00 |
| Sn100 | 4.08 | 1.52 3.78 0.15 | 0.05 | 0.00 |
| Sn98 | 4.11 | −0.76 −3.96 0.84 | 0.73 | 0.00 |
| Br57 | 4.25 | −4.08 1.18 −0.28 | 0.02 | −0.02 |
| Sn97 | 4.66 | 0.34 1.96 4.21 | 0.04 | 0.00 |
| Sc2 | 4.71 | 0.44 1.88 −4.30 | 0.04 | 0.00 |
| Gd105 | 5.12 | −0.65 −1.86 4.72 | 0.44 | 6.82 |
| Br25 | 5.25 | 0.40 −4.24 3.07 | 0.38 | −0.01 |
| Br84 | 6.12 | −3.02 −5.11 1.51 | 0.35 | 0.01 |
| Br35 | 6.15 | 0.12 −6.14 −0.25 | 0.40 | 0.01 |
| Sn103 | 7.81 | −2.06 −5.81 4.79 | 0.61 | 0.00 |

These pairs are much closer than any of their kind in the perfect crystal: Sn–Ho at 4.08 Å and Sn–Ho at 4.11 Å.

VASP's levels round the last filled one were these, in eV.

```
 spin component 1
 k-point     1 :       0.2300    0.2700   -0.2080
  band No.  band energies     occupation
    502       0.4167      1.00000
    503       0.5020      1.00000
    504       0.5527      1.00000
    505       0.6914      1.00000
    506       0.7642      1.00000
    507       0.8242      1.00000
    508       1.3562      0.00000
    509       3.0845      0.00000
    510       3.1549      0.00000
    511       3.2307      0.00000
    512       3.2485      0.00000
    513       3.2777      0.00000
 spin component 2
 k-point     1 :       0.2300    0.2700   -0.2080
  band No.  band energies     occupation
    509       0.4193      1.00000
    510       0.4977      1.00000
    511       0.5560      1.00000
    512       0.6968      1.00000
    513       0.7625      1.00000
    514       0.8223      1.00000
    515       1.3531      0.00000
    516       3.0844      0.00000
    517       3.1548      0.00000
    518       3.2300      0.00000
    519       3.2444      0.00000
    520       3.2774      0.00000
```

The mean potential at the atoms differs from the perfect cell's so that +0.038 eV is added to each, and the perfect cell's highest filled level, 0.821 eV, is taken away. The shares are from VASP's projections on the atoms.

| Spin | Band | Level (eV) | Filling | Atoms spanned | Largest shares |
|---|---|---|---|---|---|
| up | 507 | 0.04 | 1.00 | 14.3 | Sn99 16%, Sn101 12%, Br30 9% |
| up | 508 | 0.57 | 0.00 | 5 | Sn98 37%, Br24 13%, Br35 12% |
| down | 514 | 0.04 | 1.00 | 14.7 | Sn99 16%, Sn101 11%, Br30 9% |
| down | 515 | 0.57 | 0.00 | 5.1 | Sn98 37%, Br24 12%, Br35 12% |

VASP's potentials at the atoms were these, in eV.

```
       1 -54.8664       2 -54.9247       3 -54.8429       4 -54.8810       5 -54.8643
       6 -54.8704       7 -54.9846       8 -54.9133       9 -68.5706      10 -68.6066
      11 -68.6442      12 -68.6724      13 -68.2884      14 -68.4302      15 -68.6457
      16 -68.6155      17 -68.5194      18 -68.6665      19 -68.3326      20 -68.5109
      21 -68.5959      22 -68.7649      23 -68.6120      24 -69.4903      25 -69.6499
      26 -68.7577      27 -68.9347      28 -68.5428      29 -68.3701      30 -68.1733
      31 -68.4222      32 -68.6325      33 -68.8856      34 -68.7220      35 -69.5425
      36 -68.4097      37 -68.6038      38 -68.6662      39 -68.4101      40 -68.5160
      41 -68.1721      42 -68.4858      43 -68.4814      44 -68.5049      45 -68.7070
      46 -68.2746      47 -68.6052      48 -68.6129      49 -68.7372      50 -68.4560
      51 -68.4529      52 -68.2128      53 -68.4842      54 -68.6244      55 -68.4244
      56 -68.6197      57 -68.2506      58 -68.3724      59 -68.6082      60 -69.0110
      61 -68.4233      62 -68.5578      63 -68.1658      64 -68.5401      65 -68.6200
      66 -68.4075      67 -68.4682      68 -68.2259      69 -68.5148      70 -68.6899
      71 -68.5858      72 -68.4028      73 -69.6190      74 -68.3472      75 -68.4168
      76 -68.6020      77 -68.5086      78 -68.5860      79 -68.1852      80 -68.3679
      81 -68.6041      82 -68.6358      83 -68.5785      84 -69.5456      85 -68.5299
      86 -68.5283      87 -68.4933      88 -68.4899      89 -68.6016      90 -68.2914
      91 -68.5527      92 -68.6553      93 -68.7871      94 -68.4595      95 -68.5296
      96 -68.1261      97-110.8494      98-112.7752      99-110.7020     100-110.8633
     101-110.7157     102-110.7140     103-111.0743     104-110.8941     105 -51.8495
     106 -51.5810     107 -51.5797     108 -51.5674     109 -51.5267     110 -51.8844
     111 -51.6721     112 -40.5138     113 -40.3314     114 -40.3347     115 -40.2750
     116 -40.1937     117 -40.2354     118 -40.1785     119 -40.2946     120 -40.2017
```

The point-charge model gives +0.532 eV for the images. Beyond 6.74 Å the 72 far atoms' potentials differ from the model's by +0.037 V, with a scatter of 0.107 V. So E_corr = 0.532 − (+2)(0.037) = +0.458 eV.

E_defect − E_perfect = −2226.3736 − (−2232.2350) = 5.861 eV.

With the second sampling of k the same atoms gave this.

```
   1 F= -.22263408E+04 E0= -.22263408E+04  d E =-.534669E-65  mag=    -7.0000
```

There the difference is −2226.3408 − (−2232.2211) = 5.880 eV. The error bar is √(0.019² + 0.214² + 0.129²), which is rounded to 0.25 eV.

Against the pure elements, with E_F = 0, E_f = 5.861 + (0.458) + (−40.371) − (−32.634) + (+2)(0.943) = 0.47 ± 0.25 eV. It becomes 0.47 + (−6.55) − (−6.64) = 0.56 eV when Br-rich and 0.47 + (−4.65) − (−4.74) = 0.56 eV when Br-poor.

##### Charge +1

VASP printed this energy after each step of the relaxation, in eV, and then these last iterations.

```
   1 F= -.22247361E+04 E0= -.22247304E+04  d E =-.114835E-01  mag=    -6.0138
   1 F= -.22252834E+04 E0= -.22252781E+04  d E =-.222528E+04  mag=    -6.0050
   2 F= -.22253213E+04 E0= -.22253156E+04  d E =-.222532E+04  mag=    -6.0032
   3 F= -.22253497E+04 E0= -.22253439E+04  d E =-.222535E+04  mag=    -6.0008
   4 F= -.22253537E+04 E0= -.22253481E+04  d E =-.222535E+04  mag=    -5.9897
   5 F= -.22253562E+04 E0= -.22253506E+04  d E =-.222536E+04  mag=    -5.9975
   6 F= -.22253561E+04 E0= -.22253505E+04  d E =-.222536E+04  mag=    -5.9919
   7 F= -.22253582E+04 E0= -.22253527E+04  d E =-.222536E+04  mag=    -5.9969
   8 F= -.22253586E+04 E0= -.22253532E+04  d E =-.222536E+04  mag=    -5.9979
   9 F= -.22253601E+04 E0= -.22253548E+04  d E =-.222536E+04  mag=    -6.0001
  10 F= -.22253604E+04 E0= -.22253553E+04  d E =-.222536E+04  mag=    -6.0020
  11 F= -.22253621E+04 E0= -.22253574E+04  d E =-.222536E+04  mag=    -5.9994
  12 F= -.22253655E+04 E0= -.22253616E+04  d E =-.222537E+04  mag=    -6.0054
  13 F= -.22253695E+04 E0= -.22253670E+04  d E =-.222537E+04  mag=    -6.0041
  14 F= -.22253682E+04 E0= -.22253681E+04  d E =-.222537E+04  mag=    -6.0016
  15 F= -.22253768E+04 E0= -.22253762E+04  d E =-.222538E+04  mag=    -6.0025
  16 F= -.22253791E+04 E0= -.22253785E+04  d E =-.222538E+04  mag=    -5.9975
  17 F= -.22253892E+04 E0= -.22253892E+04  d E =-.222539E+04  mag=    -5.9994
  18 F= -.22253952E+04 E0= -.22253952E+04  d E =-.222540E+04  mag=    -6.0022
  19 F= -.22254031E+04 E0= -.22254031E+04  d E =-.222540E+04  mag=    -5.9993
  20 F= -.22254087E+04 E0= -.22254087E+04  d E =-.222541E+04  mag=    -5.9977
  21 F= -.22254170E+04 E0= -.22254170E+04  d E =-.222542E+04  mag=    -5.9993
  22 F= -.22254112E+04 E0= -.22254112E+04  d E =-.222541E+04  mag=    -5.9983
  23 F= -.22254188E+04 E0= -.22254188E+04  d E =-.222542E+04  mag=    -5.9995
  24 F= -.22254198E+04 E0= -.22254198E+04  d E =-.222542E+04  mag=    -6.0000
  25 F= -.22254218E+04 E0= -.22254218E+04  d E =-.222542E+04  mag=    -5.9994
  26 F= -.22254227E+04 E0= -.22254227E+04  d E =-.222542E+04  mag=    -6.0004
  27 F= -.22254225E+04 E0= -.22254225E+04  d E =-.222542E+04  mag=    -6.0000
  28 F= -.22254229E+04 E0= -.22254229E+04  d E =-.222542E+04  mag=    -6.0002
   1 F= -.22254242E+04 E0= -.22254242E+04  d E =-.596032E-15  mag=    -6.0000
   1 F= -.22254161E+04 E0= -.22254161E+04  d E =-.225373E-17  mag=    -6.0000

       N       E                     dE             d eps       ncg     rms          rms(c)
...
DAV:  11    -0.222542527609E+04   -0.11300E-02   -0.22566E-02  4050   0.498E-01    0.696E-01
DAV:  12    -0.222542160628E+04    0.36698E-02   -0.57806E-03  3060   0.292E-01    0.496E-01
DAV:  13    -0.222541691146E+04    0.46948E-02   -0.80575E-03  3690   0.307E-01    0.292E-01
DAV:  14    -0.222541600242E+04    0.90904E-03   -0.12521E-02  3225   0.277E-01    0.211E-01
DAV:  15    -0.222541622725E+04   -0.22483E-03   -0.49204E-03  3240   0.213E-01    0.163E-01
DAV:  16    -0.222541612003E+04    0.10722E-03   -0.59312E-04  1395   0.173E-01
   1 F= -.22254161E+04 E0= -.22254161E+04  d E =-.225373E-17  mag=    -6.0000

  free  energy   TOTEN  =     -2225.41612003 eV
  energy  without entropy=    -2225.41612003  energy(sigma->0) =    -2225.41612003
```

It has 1 hole more than the nominal charges would give. It started from the perfect crystal's positions, with the bonds round one or two ions bent to hold the extra charge, slightly shaken. In 31 steps F fell by 0.68 eV, E0 ended at −2225.4161 eV, and the largest force ended at 0.122 eV/Å. The cell's moment is −6.00 μB, against 0.00 without the defect. The relaxation and the second sampling of k took 166 min of wall time on 60 CPU cores.

Its atoms are Sc 1 to 8, Br 9 to 96, Sn 97 to 104, Gd 105 to 111 and Ho 112 to 120. These are the relaxed atoms nearest to the defect, and any others that moved far, with the moments that VASP found in their spheres.

| Atom | From the defect (Å) | Offset x, y, z (Å) | Moved (Å) | Moment (μB) |
|---|---|---|---|---|
| Ho112 (the defect's) | 0.00 | 0.00 0.00 0.00 | 0.07 | 0.00 |
| Br13 | 2.74 | 2.49 1.10 −0.28 | 0.15 | 0.01 |
| Br18 | 2.83 | −0.88 2.20 1.53 | 0.09 | 0.01 |
| Br24 | 2.85 | 1.35 −2.50 −0.32 | 0.16 | 0.10 |
| Br73 | 2.92 | −1.97 −1.50 1.55 | 0.12 | 0.08 |
| Br9 | 2.93 | −0.73 2.10 −1.91 | 0.08 | 0.00 |
| Br64 | 2.95 | −1.76 −1.41 −1.90 | 0.10 | 0.02 |
| Br14 | 3.00 | 1.20 −0.52 2.70 | 0.10 | −0.01 |
| Br26 | 3.90 | 1.43 −0.45 −3.60 | 0.05 | 0.00 |
| Sn98 | 4.00 | −0.90 −3.87 0.41 | 0.31 | 0.25 |
| Sn100 | 4.07 | 1.45 3.80 0.13 | 0.03 | 0.01 |
| Br57 | 4.35 | −4.16 1.22 −0.27 | 0.02 | −0.01 |
| Sn97 | 4.64 | 0.26 2.00 4.18 | 0.01 | 0.00 |
| Sc2 | 4.72 | 0.39 1.90 −4.30 | 0.05 | 0.00 |

These pairs are much closer than any of their kind in the perfect crystal: Sn–Ho at 4.00 Å and Sn–Ho at 4.07 Å.

VASP's levels round the last filled one were these, in eV.

```
 spin component 1
 k-point     1 :       0.2300    0.2700   -0.2080
  band No.  band energies     occupation
    503       0.4752      1.00000
    504       0.5594      1.00000
    505       0.6911      1.00000
    506       0.7197      1.00000
    507       0.7640      1.00000
    508       0.7936      1.00000
    509       3.0466      0.00000
    510       3.0973      0.00000
    511       3.1846      0.00000
    512       3.2061      0.00000
    513       3.2266      0.00000
    514       3.2611      0.00000
 spin component 2
 k-point     1 :       0.2300    0.2700   -0.2080
  band No.  band energies     occupation
    509       0.4554      1.00000
    510       0.5158      1.00000
    511       0.5958      1.00000
    512       0.7154      1.00000
    513       0.7656      1.00000
    514       0.7966      1.00000
    515       1.1167      0.00000
    516       3.0466      0.00000
    517       3.0973      0.00000
    518       3.1845      0.00000
    519       3.2061      0.00000
    520       3.2239      0.00000
```

The mean potential at the atoms differs from the perfect cell's so that +0.023 eV is added to each, and the perfect cell's highest filled level, 0.821 eV, is taken away. The shares are from VASP's projections on the atoms.

| Spin | Band | Level (eV) | Filling | Atoms spanned | Largest shares |
|---|---|---|---|---|---|
| up | 508 | 0.00 | 1.00 | 23.2 | Sn99 11%, Sn102 8%, Sn101 8% |
| up | 509 | 2.25 | 0.00 | 10.6 | Sc7 15%, Sc8 14%, Sc4 11% |
| down | 514 | 0.00 | 1.00 | 24.9 | Sn99 9%, Sn102 9%, Sn101 6% |
| down | 515 | 0.32 | 0.00 | 6.1 | Sn98 33%, Br35 12%, Br24 12% |

VASP's potentials at the atoms were these, in eV.

```
       1 -54.9431       2 -54.9340       3 -54.9240       4 -54.9242       5 -54.9203
       6 -54.9067       7 -54.9727       8 -54.9263       9 -68.5976      10 -68.6626
      11 -68.5865      12 -68.6869      13 -68.2922      14 -68.4462      15 -68.6846
      16 -68.6820      17 -68.5066      18 -68.6527      19 -68.3013      20 -68.5565
      21 -68.6622      22 -68.6168      23 -68.5894      24 -68.8105      25 -69.0656
      26 -68.8233      27 -68.7589      28 -68.5311      29 -68.3885      30 -68.2123
      31 -68.4800      32 -68.6537      33 -68.7001      34 -68.7045      35 -68.8461
      36 -68.4355      37 -68.6714      38 -68.6968      39 -68.4934      40 -68.5492
      41 -68.2171      42 -68.5276      43 -68.5438      44 -68.5658      45 -68.7129
      46 -68.2724      47 -68.6102      48 -68.6550      49 -68.8102      50 -68.4932
      51 -68.4442      52 -68.2407      53 -68.5332      54 -68.6825      55 -68.4935
      56 -68.6688      57 -68.2560      58 -68.3905      59 -68.6679      60 -68.7803
      61 -68.4726      62 -68.5715      63 -68.2271      64 -68.6284      65 -68.6948
      66 -68.4671      67 -68.5371      68 -68.2122      69 -68.5425      70 -68.7924
      71 -68.6586      72 -68.4793      73 -69.0013      74 -68.2863      75 -68.5225
      76 -68.6576      77 -68.5711      78 -68.6622      79 -68.2094      80 -68.4015
      81 -68.6742      82 -68.6842      83 -68.5464      84 -68.9643      85 -68.3921
      86 -68.5365      87 -68.5569      88 -68.5514      89 -68.6850      90 -68.2849
      91 -68.5840      92 -68.6954      93 -68.8202      94 -68.4928      95 -68.4760
      96 -68.1911      97-110.8279      98-111.6344      99-110.7564     100-110.8652
     101-110.7673     102-110.7377     103-110.9490     104-110.8487     105 -51.7401
     106 -51.6099     107 -51.6191     108 -51.5989     109 -51.5991     110 -51.7555
     111 -51.6520     112 -40.4113     113 -40.3271     114 -40.3334     115 -40.3215
     116 -40.2823     117 -40.2944     118 -40.2674     119 -40.3221     120 -40.3054
```

The point-charge model gives +0.133 eV for the images. Beyond 6.74 Å the 72 far atoms' potentials differ from the model's by +0.018 V, with a scatter of 0.052 V. So E_corr = 0.133 − (+1)(0.018) = +0.115 eV.

E_defect − E_perfect = −2225.4161 − (−2232.2350) = 6.819 eV.

With the second sampling of k the same atoms gave this.

```
   1 F= -.22253855E+04 E0= -.22253855E+04  d E =-.271979E-20  mag=    -5.9994
```

There the difference is −2225.3855 − (−2232.2211) = 6.836 eV. The error bar is √(0.017² + 0.052² + 0.014²), which is rounded to 0.06 eV.

Against the pure elements, with E_F = 0, E_f = 6.819 + (0.115) + (−40.371) − (−32.634) + (+1)(0.943) = 0.14 ± 0.06 eV. It becomes 0.14 + (−6.55) − (−6.64) = 0.23 eV when Br-rich and 0.14 + (−4.65) − (−4.74) = 0.23 eV when Br-poor.

##### Charge 0

VASP printed this energy after each step of the relaxation, in eV, and then these last iterations.

```
   1 F= -.22245007E+04 E0= -.22245007E+04  d E =-.850229E-64  mag=    -7.0000
   1 F= -.22245223E+04 E0= -.22245223E+04  d E =-.222452E+04  mag=    -7.0000
   2 F= -.22245264E+04 E0= -.22245264E+04  d E =-.222453E+04  mag=    -7.0000
   3 F= -.22245294E+04 E0= -.22245294E+04  d E =-.222453E+04  mag=    -7.0000
   4 F= -.22245288E+04 E0= -.22245288E+04  d E =-.222453E+04  mag=    -7.0000
   5 F= -.22245313E+04 E0= -.22245313E+04  d E =-.222453E+04  mag=    -7.0000
   6 F= -.22245309E+04 E0= -.22245309E+04  d E =-.222453E+04  mag=    -7.0000
   7 F= -.22245316E+04 E0= -.22245316E+04  d E =-.222453E+04  mag=    -7.0000
   8 F= -.22245314E+04 E0= -.22245314E+04  d E =-.222453E+04  mag=    -7.0000
   9 F= -.22245312E+04 E0= -.22245312E+04  d E =-.222453E+04  mag=    -7.0000
  10 F= -.22245284E+04 E0= -.22245284E+04  d E =-.222453E+04  mag=    -7.0000
  11 F= -.22245313E+04 E0= -.22245313E+04  d E =-.222453E+04  mag=    -7.0000
  12 F= -.22245291E+04 E0= -.22245291E+04  d E =-.222453E+04  mag=    -7.0000
   1 F= -.22245291E+04 E0= -.22245291E+04  d E =-.798914E-66  mag=    -7.0000

       N       E                     dE             d eps       ncg     rms          rms(c)
...
DAV:   7    -0.222453305914E+04    0.38228E-02   -0.26606E-02  4140   0.504E-01    0.663E-01
DAV:   8    -0.222453130985E+04    0.17493E-02   -0.63464E-03  3330   0.357E-01    0.486E-01
DAV:   9    -0.222453026839E+04    0.10415E-02   -0.40611E-03  3225   0.236E-01    0.316E-01
DAV:  10    -0.222452962322E+04    0.64517E-03   -0.11240E-03  1800   0.195E-01    0.183E-01
DAV:  11    -0.222452921151E+04    0.41170E-03   -0.19155E-03  2175   0.195E-01    0.945E-02
DAV:  12    -0.222452908712E+04    0.12440E-03   -0.55571E-04  1455   0.178E-01
   1 F= -.22245291E+04 E0= -.22245291E+04  d E =-.798914E-66  mag=    -7.0000

  free  energy   TOTEN  =     -2224.52908712 eV
  energy  without entropy=    -2224.52908712  energy(sigma->0) =    -2224.52908712
```

At this charge every ion could keep its nominal one. It started from PET-OMat's structure, slightly shaken. In 14 steps F fell by 0.03 eV, E0 ended at −2224.5291 eV, and the largest force ended at 0.049 eV/Å. The cell's moment is −7.00 μB, against 0.00 without the defect. The relaxation and the second sampling of k took 57 min of wall time on 60 CPU cores.

Its atoms are Sc 1 to 8, Br 9 to 96, Sn 97 to 104, Gd 105 to 111 and Ho 112 to 120. These are the relaxed atoms nearest to the defect, and any others that moved far, with the moments that VASP found in their spheres.

| Atom | From the defect (Å) | Offset x, y, z (Å) | Moved (Å) | Moment (μB) |
|---|---|---|---|---|
| Ho112 (the defect's) | 0.00 | 0.00 0.00 0.00 | 0.03 | 0.00 |
| Br13 | 2.77 | 2.49 1.19 −0.29 | 0.05 | 0.00 |
| Br24 | 2.79 | 1.40 −2.38 −0.38 | 0.05 | 0.00 |
| Br73 | 2.85 | −1.99 −1.35 1.54 | 0.03 | −0.01 |
| Br18 | 2.87 | −0.90 2.26 1.53 | 0.04 | 0.00 |
| Br64 | 2.98 | −1.82 −1.31 −1.96 | 0.05 | 0.00 |
| Br14 | 2.98 | 1.22 −0.45 2.68 | 0.01 | −0.01 |
| Br9 | 2.98 | −0.75 2.14 −1.94 | 0.06 | 0.00 |
| Br26 | 3.92 | 1.38 −0.41 −3.65 | 0.08 | 0.00 |
| Sn98 | 3.96 | −1.00 −3.83 0.09 | 0.02 | 0.00 |
| Sn100 | 4.06 | 1.40 3.81 0.11 | 0.02 | 0.00 |
| Br57 | 4.40 | −4.21 1.23 −0.29 | 0.01 | −0.02 |
| Sn97 | 4.63 | 0.20 2.01 4.16 | 0.01 | 0.00 |
| Gd105 | 4.71 | −0.77 −1.83 4.27 | 0.00 | 6.82 |

These pairs are much closer than any of their kind in the perfect crystal: Sn–Ho at 3.96 Å and Sn–Ho at 4.06 Å.

VASP's levels round the last filled one were these, in eV.

```
 spin component 1
 k-point     1 :       0.2300    0.2700   -0.2080
  band No.  band energies     occupation
    503       0.5229      1.00000
    504       0.6156      1.00000
    505       0.7633      1.00000
    506       0.7938      1.00000
    507       0.8076      1.00000
    508       0.8151      1.00000
    509       2.9977      0.00000
    510       3.0503      0.00000
    511       3.1360      0.00000
    512       3.1566      0.00000
    513       3.1881      0.00000
    514       3.2184      0.00000
 spin component 2
 k-point     1 :       0.2300    0.2700   -0.2080
  band No.  band energies     occupation
    510       0.5241      1.00000
    511       0.6171      1.00000
    512       0.7642      1.00000
    513       0.7953      1.00000
    514       0.8097      1.00000
    515       0.8172      1.00000
    516       2.9977      0.00000
    517       3.0501      0.00000
    518       3.1359      0.00000
    519       3.1566      0.00000
    520       3.1858      0.00000
    521       3.2157      0.00000
```

The mean potential at the atoms differs from the perfect cell's so that +0.005 eV is added to each, and the perfect cell's highest filled level, 0.821 eV, is taken away. The shares are from VASP's projections on the atoms.

| Spin | Band | Level (eV) | Filling | Atoms spanned | Largest shares |
|---|---|---|---|---|---|
| up | 508 | 0.00 | 1.00 | 32.3 | Sn104 8%, Sn98 6%, Sn101 5% |
| up | 509 | 2.18 | 0.00 | 10.9 | Sc3 13%, Sc7 13%, Sc4 12% |
| down | 515 | 0.00 | 1.00 | 31.2 | Sn98 9%, Sn104 7%, Sn100 6% |
| down | 516 | 2.18 | 0.00 | 11 | Sc3 13%, Sc7 13%, Sc4 12% |

E_defect − E_perfect = −2224.5291 − (−2232.2350) = 7.706 eV.

With the second sampling of k the same atoms gave this.

```
   1 F= -.22245161E+04 E0= -.22245161E+04  d E =-.299379E-15  mag=    -7.0000
```

There the difference is −2224.5161 − (−2232.2211) = 7.705 eV. The error bar is √(0.001² + 0.009²), which is rounded to 0.01 eV.

Against the pure elements, with E_F = 0, E_f = 7.706 + (−40.371) − (−32.634) = −0.03 ± 0.01 eV. It becomes −0.03 + (−6.55) − (−6.64) = 0.06 eV when Br-rich and −0.03 + (−4.65) − (−4.74) = 0.06 eV when Br-poor.

##### Charge −1

VASP printed this energy after each step of the relaxation, in eV, and then these last iterations.

```
   1 F= -.22209343E+04 E0= -.22209335E+04  d E =-.168274E-02  mag=    -6.0070
   1 F= -.22213692E+04 E0= -.22213635E+04  d E =-.222137E+04  mag=    -6.9837
   2 F= -.22214890E+04 E0= -.22214835E+04  d E =-.222149E+04  mag=    -7.0127
   3 F= -.22215042E+04 E0= -.22214993E+04  d E =-.222150E+04  mag=    -6.8935
   4 F= -.22215130E+04 E0= -.22215075E+04  d E =-.222151E+04  mag=    -7.0096
   5 F= -.22215128E+04 E0= -.22215075E+04  d E =-.222151E+04  mag=    -7.0089
   6 F= -.22215135E+04 E0= -.22215080E+04  d E =-.222151E+04  mag=    -7.0336
   7 F= -.22215123E+04 E0= -.22215066E+04  d E =-.222151E+04  mag=    -7.0321
   8 F= -.22215172E+04 E0= -.22215115E+04  d E =-.222152E+04  mag=    -7.0086
   9 F= -.22215162E+04 E0= -.22215105E+04  d E =-.222152E+04  mag=    -7.0038
  10 F= -.22215182E+04 E0= -.22215126E+04  d E =-.222152E+04  mag=    -7.0213
  11 F= -.22215169E+04 E0= -.22215113E+04  d E =-.222152E+04  mag=    -7.0500
  12 F= -.22215188E+04 E0= -.22215132E+04  d E =-.222152E+04  mag=    -7.0403
   1 F= -.22215187E+04 E0= -.22215131E+04  d E =-.110776E-01  mag=    -7.0691

       N       E                     dE             d eps       ncg     rms          rms(c)
...
DAV:   6    -0.222157974042E+04    0.99200E-01   -0.19146E-01  4260   0.103E+00    0.220E+00
DAV:   7    -0.222152863956E+04    0.51101E-01   -0.20030E-01  4305   0.104E+00    0.137E+00
DAV:   8    -0.222151888451E+04    0.97551E-02   -0.10211E-01  4275   0.890E-01    0.101E+00
DAV:   9    -0.222151916107E+04   -0.27657E-03   -0.31739E-02  4245   0.630E-01    0.992E-01
DAV:  10    -0.222151885697E+04    0.30411E-03   -0.71940E-03  3495   0.346E-01    0.804E-01
DAV:  11    -0.222151868753E+04    0.16943E-03   -0.20959E-03  2505   0.212E-01
   1 F= -.22215187E+04 E0= -.22215131E+04  d E =-.110776E-01  mag=    -7.0691

  free  energy   TOTEN  =     -2221.51868753 eV
  energy  without entropy=    -2221.50760991  energy(sigma->0) =    -2221.51314872
```

It started from the perfect crystal's positions, with the bonds round one or two ions bent to hold the extra charge, slightly shaken. In 14 steps F fell by 0.58 eV, E0 ended at −2221.5132 eV, and the largest force ended at 0.073 eV/Å. The cell's moment is −7.15 μB, against 0.00 without the defect. The relaxation and the second sampling of k took 105 min of wall time on 60 CPU cores.

Its atoms are Sc 1 to 8, Br 9 to 96, Sn 97 to 104, Gd 105 to 111 and Ho 112 to 120. These are the relaxed atoms nearest to the defect, and any others that moved far, with the moments that VASP found in their spheres.

| Atom | From the defect (Å) | Offset x, y, z (Å) | Moved (Å) | Moment (μB) |
|---|---|---|---|---|
| Ho112 (the defect's) | 0.00 | 0.00 0.00 0.00 | 0.03 | 0.00 |
| Br13 | 2.77 | 2.49 1.19 −0.28 | 0.06 | 0.00 |
| Br24 | 2.78 | 1.40 −2.37 −0.36 | 0.07 | 0.00 |
| Br73 | 2.84 | −1.97 −1.35 1.54 | 0.04 | −0.01 |
| Br18 | 2.87 | −0.90 2.26 1.53 | 0.03 | 0.00 |
| Br64 | 2.96 | −1.82 −1.31 −1.93 | 0.06 | 0.00 |
| Br9 | 2.96 | −0.75 2.13 −1.91 | 0.06 | 0.00 |
| Br14 | 2.98 | 1.23 −0.46 2.68 | 0.01 | −0.01 |
| Br26 | 3.90 | 1.40 −0.42 −3.62 | 0.06 | 0.00 |
| Sn98 | 3.96 | −0.99 −3.83 0.08 | 0.03 | 0.00 |
| Sn100 | 4.05 | 1.39 3.80 0.10 | 0.03 | 0.00 |
| Br57 | 4.39 | −4.21 1.23 −0.29 | 0.01 | −0.02 |
| Sn97 | 4.63 | 0.21 2.00 4.17 | 0.01 | 0.00 |
| Gd105 | 4.72 | −0.75 −1.84 4.28 | 0.01 | 6.82 |

These pairs are much closer than any of their kind in the perfect crystal: Sn–Ho at 3.96 Å and Sn–Ho at 4.05 Å.

VASP's levels round the last filled one were these, in eV.

```
 spin component 1
 k-point     1 :       0.2300    0.2700   -0.2080
  band No.  band energies     occupation
    503       0.4816      1.00000
    504       0.5722      1.00000
    505       0.7216      1.00000
    506       0.7494      1.00000
    507       0.7648      1.00000
    508       0.7697      1.00000
    509       3.0184      0.42386
    510       3.1391      0.00000
    511       3.2982      0.00000
    512       3.3359      0.00000
    513       3.3624      0.00000
    514       3.4398      0.00000
 spin component 2
 k-point     1 :       0.2300    0.2700   -0.2080
  band No.  band energies     occupation
    511       0.5736      1.00000
    512       0.7222      1.00000
    513       0.7506      1.00000
    514       0.7653      1.00000
    515       0.7736      1.00000
    516       3.0130      0.57614
    517       3.1331      0.00000
    518       3.2625      0.00000
    519       3.3375      0.00000
    520       3.3620      0.00000
    521       3.4028      0.00000
    522       3.4791      0.00000
```

The mean potential at the atoms differs from the perfect cell's so that −0.017 eV is added to each, and the perfect cell's highest filled level, 0.821 eV, is taken away. The shares are from VASP's projections on the atoms.

| Spin | Band | Level (eV) | Filling | Atoms spanned | Largest shares |
|---|---|---|---|---|---|
| up | 508 | −0.07 | 1.00 | 30 | Sn100 8%, Sn102 7%, Sn98 7% |
| up | 509 | 2.18 | 0.42 | 5.6 | Sc5 23%, Sc6 22%, Sc1 20% |
| down | 516 | 2.17 | 0.58 | 5.7 | Sc3 21%, Sc4 21%, Sc8 21% |
| down | 517 | 2.29 | 0.00 | 5 | Sc7 23%, Sc3 22%, Sc8 22% |

The orbital that holds the electron, or part of it, spans 5.6 atoms and lies near the conduction band's edge, so the electron has gone to the band. From this start the defect doesn't localise that carrier, so this isn't counted as a charge state of its own. The carrier is taken as free, which leaves out any weaker binding.

##### Its transition levels

Of these states, that at 0 is lowest for every Fermi level in the gap.

#### The Ho-on-Sc antisite, on site Sc1

##### Charge +2, started with one Sn oxidised by two

VASP printed this energy after each step of the relaxation, in eV, and then these last iterations.

```
   1 F= -.22548949E+04 E0= -.22548893E+04  d E =-.111605E-01  mag=    -0.8269
   1 F= -.22558862E+04 E0= -.22558815E+04  d E =-.939997E-02  mag=     0.0000
   1 F= -.22560638E+04 E0= -.22560591E+04  d E =-.937605E-02  mag=     0.0068
   1 F= -.22561424E+04 E0= -.22561380E+04  d E =-.868244E-02  mag=     0.0115
   1 F= -.22561834E+04 E0= -.22561791E+04  d E =-.860658E-02  mag=    -0.0001
   1 F= -.22562103E+04 E0= -.22562065E+04  d E =-.764789E-02  mag=     0.0001
   1 F= -.22562458E+04 E0= -.22562458E+04  d E =-.101225E-03  mag=    -0.0002
   1 F= -.22562030E+04 E0= -.22562030E+04  d E =-.149903E-11  mag=    -0.0000
   1 F= -.22563320E+04 E0= -.22563320E+04  d E =-.166793E-15  mag=    -0.0001
   1 F= -.22563550E+04 E0= -.22563550E+04  d E =-.776420E-55  mag=    -0.0000
   1 F= -.22563890E+04 E0= -.22563890E+04  d E =-.759333E-38  mag=     0.0000
   1 F= -.22563980E+04 E0= -.22563980E+04  d E =-.769658E-31  mag=    -0.0000
   1 F= -.22564048E+04 E0= -.22564048E+04  d E =-.354679E-29  mag=    -0.0000
   1 F= -.22564095E+04 E0= -.22564095E+04  d E =-.359910E-34  mag=    -0.0000
   1 F= -.22561763E+04 E0= -.22561763E+04  d E =-.833568E-45  mag=     0.0000
   1 F= -.22564075E+04 E0= -.22564075E+04  d E =-.184521E-56  mag=     0.0005
   1 F= -.22564198E+04 E0= -.22564198E+04  d E =-.268606E-32  mag=    -0.0000
   1 F= -.22564079E+04 E0= -.22564079E+04  d E =-.520748E-14  mag=     0.0000
   1 F= -.22564281E+04 E0= -.22564281E+04  d E =-.508350E-30  mag=     0.0000
   1 F= -.22563668E+04 E0= -.22563668E+04  d E =-.402786E-53  mag=    -0.0006
   1 F= -.22564336E+04 E0= -.22564336E+04  d E =-.799799E-44  mag=    -0.0000
   1 F= -.22564381E+04 E0= -.22564381E+04  d E =-.534011E-45  mag=     0.0000
   1 F= -.22561413E+04 E0= -.22561413E+04  d E =-.168358E-17  mag=     0.0002
   1 F= -.22564226E+04 E0= -.22564226E+04  d E =-.204395E-15  mag=     0.0000
   1 F= -.22564348E+04 E0= -.22564348E+04  d E =-.147128E-49  mag=     0.0000
   1 F= -.22564289E+04 E0= -.22564289E+04  d E =-.333516E-19  mag=     0.0000
   1 F= -.22562810E+04 E0= -.22562810E+04  d E =-.441785E-46  mag=     0.0000
   1 F= -.22564378E+04 E0= -.22564378E+04  d E =-.368761E-19  mag=     0.0001

       N       E                     dE             d eps       ncg     rms          rms(c)
...
DAV:  34    -0.225643893526E+04    0.47296E-03   -0.35052E-02  3930   0.471E-01    0.760E-01
DAV:  35    -0.225643874097E+04    0.19429E-03   -0.73985E-03  3375   0.434E-01    0.774E-01
DAV:  36    -0.225643780453E+04    0.93644E-03   -0.86363E-03  3045   0.345E-01    0.141E+00
DAV:  37    -0.225643769872E+04    0.10581E-03   -0.11275E-02  3180   0.317E-01    0.127E+00
DAV:  38    -0.225643786153E+04   -0.16281E-03   -0.50225E-03  3255   0.283E-01    0.789E-01
DAV:  39    -0.225643779213E+04    0.69403E-04   -0.64510E-04  1350   0.217E-01
   1 F= -.22564378E+04 E0= -.22564378E+04  d E =-.368761E-19  mag=     0.0001

  free  energy   TOTEN  =     -2256.43779213 eV
  energy  without entropy=    -2256.43779213  energy(sigma->0) =    -2256.43779213
```

It has 2 holes more than the nominal charges would give. It started from the atoms of charge 0, with that cation's neighbours drawn in. In 28 steps F fell by 1.54 eV, E0 ended at −2256.4378 eV, and the largest force ended at 0.067 eV/Å. The cell's moment is 0.00 μB, against 0.00 without the defect. The relaxation and the second sampling of k took 365 min of wall time on 60 CPU cores.

Its atoms are Sc 1 to 7, Br 8 to 95, Sn 96 to 103, Gd 104 to 111 and Ho 112 to 120. These are the relaxed atoms nearest to the defect, and any others that moved far, with the moments that VASP found in their spheres.

| Atom | From the defect (Å) | Offset x, y, z (Å) | Moved (Å) | Moment (μB) |
|---|---|---|---|---|
| Ho112 (the defect's) | 0.00 | 0.00 0.00 0.00 | 0.14 | 0.00 |
| Br63 | 2.74 | −1.06 0.39 2.49 | 0.20 | −0.01 |
| Br27 | 2.77 | 1.13 −0.37 −2.50 | 0.18 | 0.00 |
| Br53 | 2.77 | −2.24 −1.42 −0.79 | 0.22 | 0.00 |
| Br64 | 2.78 | −0.91 2.49 −0.84 | 0.16 | 0.00 |
| Br36 | 2.78 | 1.09 −2.47 0.69 | 0.20 | 0.00 |
| Br25 | 2.81 | 2.25 1.43 0.88 | 0.12 | 0.00 |
| Sc1 | 3.99 | 1.23 3.79 0.04 | 0.07 | 0.00 |
| Ho120 | 4.06 | −1.18 −3.89 −0.11 | 0.13 | 0.00 |
| Br23 | 4.57 | 2.01 −0.86 4.02 | 0.44 | −0.01 |
| Br66 | 4.67 | −2.19 0.69 −4.06 | 0.03 | 0.00 |
| Br8 | 4.68 | 0.08 4.02 2.41 | 0.12 | −0.01 |
| Gd104 | 4.72 | 0.81 1.86 4.26 | 0.18 | 6.82 |
| Br69 | 4.76 | −4.48 1.39 0.77 | 0.05 | 0.00 |
| Sn97 | 5.60 | 0.06 −2.12 5.18 | 0.73 | 0.00 |
| Br34 | 5.98 | 0.90 −4.30 4.06 | 0.39 | 0.01 |
| Br72 | 6.00 | −1.12 0.12 5.90 | 0.31 | −0.01 |
| Br83 | 6.99 | −2.21 −3.25 5.78 | 0.37 | 0.01 |
| Br24 | 7.88 | 1.22 −2.43 7.39 | 0.37 | −0.01 |
| Gd105 | 9.04 | 0.19 0.01 9.04 | 0.41 | 6.82 |
| Sn102 | 9.23 | 1.26 −2.65 −8.75 | 0.63 | 0.00 |

VASP's levels round the last filled one were these, in eV.

```
 spin component 1
 k-point     1 :       0.2300    0.2700   -0.2080
  band No.  band energies     occupation
    509       0.4524      1.00000
    510       0.5280      1.00000
    511       0.5802      1.00000
    512       0.7094      1.00000
    513       0.8031      1.00000
    514       0.8293      1.00000
    515       1.4603      0.00000
    516       3.0875      0.00000
    517       3.2077      0.00000
    518       3.2392      0.00000
    519       3.2829      0.00000
    520       3.3296      0.00000
 spin component 2
 k-point     1 :       0.2300    0.2700   -0.2080
  band No.  band energies     occupation
    509       0.4544      1.00000
    510       0.5256      1.00000
    511       0.5852      1.00000
    512       0.7130      1.00000
    513       0.8000      1.00000
    514       0.8279      1.00000
    515       1.4599      0.00000
    516       3.0873      0.00000
    517       3.2080      0.00000
    518       3.2391      0.00000
    519       3.2778      0.00000
    520       3.3275      0.00000
```

The mean potential at the atoms differs from the perfect cell's so that +0.025 eV is added to each, and the perfect cell's highest filled level, 0.821 eV, is taken away. The shares are from VASP's projections on the atoms.

| Spin | Band | Level (eV) | Filling | Atoms spanned | Largest shares |
|---|---|---|---|---|---|
| up | 514 | 0.03 | 1.00 | 21 | Sn98 12%, Sn100 9%, Sn101 7% |
| up | 515 | 0.66 | 0.00 | 4.9 | Sn97 37%, Br23 13%, Br83 13% |
| down | 514 | 0.03 | 1.00 | 21.8 | Sn98 11%, Sn100 8%, Sn101 8% |
| down | 515 | 0.66 | 0.00 | 4.9 | Sn97 37%, Br23 13%, Br83 13% |

VASP's potentials at the atoms were these, in eV.

```
       1 -54.8970       2 -54.8486       3 -54.8498       4 -54.8486       5 -54.8178
       6 -54.9801       7 -54.8712       8 -68.5915       9 -68.5908      10 -68.6053
      11 -68.6396      12 -68.2377      13 -68.3922      14 -68.6487      15 -68.6025
      16 -68.5068      17 -68.6636      18 -68.3078      19 -68.4848      20 -68.5845
      21 -68.7874      22 -68.6010      23 -69.4872      24 -69.6464      25 -68.7735
      26 -68.9019      27 -68.5854      28 -68.3481      29 -68.1591      30 -68.4108
      31 -68.6247      32 -68.8756      33 -68.7218      34 -69.4729      35 -68.3552
      36 -68.5242      37 -68.6376      38 -68.3930      39 -68.4965      40 -68.1749
      41 -68.4784      42 -68.4696      43 -68.4910      44 -68.7157      45 -68.2689
      46 -68.6085      47 -68.5936      48 -68.7334      49 -68.4103      50 -68.4257
      51 -68.2242      52 -68.4816      53 -68.5763      54 -68.4167      55 -68.6046
      56 -68.2616      57 -68.3545      58 -68.6071      59 -69.0440      60 -68.3950
      61 -68.5556      62 -68.1753      63 -68.5049      64 -68.5744      65 -68.3792
      66 -68.4805      67 -68.1705      68 -68.4889      69 -68.7106      70 -68.5734
      71 -68.3862      72 -69.5645      73 -68.3286      74 -68.3842      75 -68.5804
      76 -68.4864      77 -68.5749      78 -68.1759      79 -68.3481      80 -68.5776
      81 -68.6315      82 -68.5564      83 -69.5081      84 -68.5077      85 -68.4960
      86 -68.4705      87 -68.4880      88 -68.6009      89 -68.2589      90 -68.5692
      91 -68.6327      92 -68.7857      93 -68.4207      94 -68.5109      95 -68.1571
      96-110.8177      97-112.7392      98-110.7113      99-110.8283     100-110.7078
     101-110.6695     102-111.0375     103-110.8504     104 -51.9096     105 -51.8155
     106 -51.5760     107 -51.5644     108 -51.5445     109 -51.5267     110 -51.8473
     111 -51.6705     112 -40.1909     113 -40.3146     114 -40.3635     115 -40.2261
     116 -40.1935     117 -40.2069     118 -40.1897     119 -40.2168     120 -40.1586
```

Sn97, 5.6 Å away, lies 1.8 V from the far atoms' median. So the alignment leaves out Br24 and Br83.

The point-charge model gives +0.532 eV for the images. Beyond 6.74 Å the 71 remaining far atoms' potentials differ from the model's by +0.060 V, with a scatter of 0.107 V. So E_corr = 0.532 − (+2)(0.060) = +0.413 eV.

E_defect − E_perfect = −2256.4378 − (−2232.2350) = −24.203 eV.

With the second sampling of k the same atoms gave this.

```
   1 F= -.22564070E+04 E0= -.22564070E+04  d E =-.306526E-15  mag=     0.0000
```

There the difference is −2256.4070 − (−2232.2211) = −24.186 eV. The error bar is √(0.017² + 0.215² + 0.005²), which is rounded to 0.22 eV.

Against the pure elements, with E_F = 0, E_f = −24.203 + (0.413) − (−32.634) + (−11.084) + (+2)(0.943) = −0.35 ± 0.22 eV. It becomes −0.35 − (−6.64) + (−5.98) = 0.31 eV when Br-rich and −0.35 − (−4.74) + (−4.07) = 0.31 eV when Br-poor.

##### Charge +1

VASP printed this energy after each step of the relaxation, in eV, and then these last iterations.

```
   1 F= -.22535731E+04 E0= -.22535667E+04  d E =-.127566E-01  mag=     1.0429
   1 F= -.22551680E+04 E0= -.22551622E+04  d E =-.225517E+04  mag=    -0.9997
   2 F= -.22553190E+04 E0= -.22553132E+04  d E =-.225532E+04  mag=    -1.0007
   3 F= -.22553602E+04 E0= -.22553545E+04  d E =-.225536E+04  mag=    -1.0009
   4 F= -.22553691E+04 E0= -.22553633E+04  d E =-.225537E+04  mag=    -0.9957
   5 F= -.22553569E+04 E0= -.22553511E+04  d E =-.225536E+04  mag=    -0.9992
   6 F= -.22553696E+04 E0= -.22553639E+04  d E =-.225537E+04  mag=    -0.9974
   7 F= -.22553618E+04 E0= -.22553561E+04  d E =-.225536E+04  mag=    -0.9980
   8 F= -.22553583E+04 E0= -.22553526E+04  d E =-.225536E+04  mag=    -0.9993
   9 F= -.22553725E+04 E0= -.22553668E+04  d E =-.225537E+04  mag=    -0.9996
  10 F= -.22553790E+04 E0= -.22553733E+04  d E =-.225538E+04  mag=    -1.0002
  11 F= -.22553805E+04 E0= -.22553749E+04  d E =-.225538E+04  mag=    -1.0006
  12 F= -.22553822E+04 E0= -.22553766E+04  d E =-.225538E+04  mag=    -0.9995
  13 F= -.22553834E+04 E0= -.22553779E+04  d E =-.225538E+04  mag=    -0.9996
  14 F= -.22553852E+04 E0= -.22553797E+04  d E =-.225539E+04  mag=    -1.0000
  15 F= -.22553874E+04 E0= -.22553820E+04  d E =-.225539E+04  mag=    -1.0004
  16 F= -.22553880E+04 E0= -.22553827E+04  d E =-.225539E+04  mag=    -1.0002
  17 F= -.22553893E+04 E0= -.22553840E+04  d E =-.225539E+04  mag=    -1.0000
  18 F= -.22553903E+04 E0= -.22553850E+04  d E =-.225539E+04  mag=    -1.0000
  19 F= -.22553909E+04 E0= -.22553857E+04  d E =-.225539E+04  mag=    -1.0000
  20 F= -.22553915E+04 E0= -.22553863E+04  d E =-.225539E+04  mag=    -0.9999
   1 F= -.22553919E+04 E0= -.22553867E+04  d E =-.104022E-01  mag=    -1.0000
   1 F= -.22553531E+04 E0= -.22553482E+04  d E =-.985862E-02  mag=    -0.9950
   1 F= -.22553921E+04 E0= -.22553869E+04  d E =-.103584E-01  mag=    -1.0000

       N       E                     dE             d eps       ncg     rms          rms(c)
...
DAV:  13    -0.225540125000E+04    0.12762E-02   -0.34483E-02  4065   0.515E-01    0.900E-01
DAV:  14    -0.225539723045E+04    0.40195E-02   -0.82421E-03  3375   0.388E-01    0.648E-01
DAV:  15    -0.225539273666E+04    0.44938E-02   -0.11219E-02  3540   0.372E-01    0.392E-01
DAV:  16    -0.225539216929E+04    0.56737E-03   -0.12189E-02  3615   0.272E-01    0.387E-01
DAV:  17    -0.225539233687E+04   -0.16757E-03   -0.32383E-03  2955   0.198E-01    0.342E-01
DAV:  18    -0.225539212529E+04    0.21157E-03   -0.64551E-04  1365   0.165E-01
   1 F= -.22553921E+04 E0= -.22553869E+04  d E =-.103584E-01  mag=    -1.0000

  free  energy   TOTEN  =     -2255.39212529 eV
  energy  without entropy=    -2255.38176690  energy(sigma->0) =    -2255.38694610
```

It started from the perfect crystal's positions, with the bonds round one or two ions bent to hold the extra charge, slightly shaken. In 24 steps F fell by 1.82 eV, E0 ended at −2255.3870 eV, and the largest force ended at 0.058 eV/Å. The cell's moment is −1.00 μB, against 0.00 without the defect. The relaxation and the second sampling of k took 256 min of wall time on 60 CPU cores.

Its atoms are Sc 1 to 7, Br 8 to 95, Sn 96 to 103, Gd 104 to 111 and Ho 112 to 120. These are the relaxed atoms nearest to the defect, and any others that moved far, with the moments that VASP found in their spheres.

| Atom | From the defect (Å) | Offset x, y, z (Å) | Moved (Å) | Moment (μB) |
|---|---|---|---|---|
| Ho112 (the defect's) | 0.00 | 0.00 0.00 0.00 | 0.04 | 0.00 |
| Br27 | 2.74 | 1.13 −0.47 −2.45 | 0.09 | 0.00 |
| Br63 | 2.75 | −1.09 0.48 2.48 | 0.13 | −0.02 |
| Br64 | 2.78 | −0.94 2.48 −0.84 | 0.14 | 0.00 |
| Br53 | 2.78 | −2.28 −1.43 −0.72 | 0.15 | 0.00 |
| Br36 | 2.80 | 1.00 −2.47 0.85 | 0.11 | 0.00 |
| Br25 | 2.80 | 2.25 1.46 0.81 | 0.10 | 0.00 |
| Sc1 | 3.98 | 1.20 3.79 0.03 | 0.07 | 0.00 |
| Ho120 | 4.09 | −1.21 −3.91 −0.06 | 0.07 | 0.00 |
| Br23 | 4.60 | 2.23 −0.64 3.96 | 0.06 | −0.04 |
| Br8 | 4.69 | 0.10 4.01 2.43 | 0.06 | −0.02 |
| Br66 | 4.69 | −2.30 0.66 −4.03 | 0.00 | 0.00 |
| Gd104 | 4.76 | 0.84 1.80 4.33 | 0.03 | 6.82 |
| Br9 | 4.79 | 4.55 −1.32 −0.69 | 0.03 | 0.00 |

VASP's levels round the last filled one were these, in eV.

```
 spin component 1
 k-point     1 :       0.2300    0.2700   -0.2080
  band No.  band energies     occupation
    509       0.5113      1.00000
    510       0.5287      1.00000
    511       0.6392      1.00000
    512       0.7464      1.00000
    513       0.7648      1.00000
    514       0.8531      0.66045
    515       0.8648      0.33955
    516       3.0705      0.00000
    517       3.1392      0.00000
    518       3.2010      0.00000
    519       3.2504      0.00000
    520       3.2989      0.00000
 spin component 2
 k-point     1 :       0.2300    0.2700   -0.2080
  band No.  band energies     occupation
    510       0.4760      1.00000
    511       0.5671      1.00000
    512       0.7130      1.00000
    513       0.7340      1.00000
    514       0.7612      1.00000
    515       0.7659      1.00000
    516       3.0702      0.00000
    517       3.1392      0.00000
    518       3.2008      0.00000
    519       3.2492      0.00000
    520       3.2932      0.00000
    521       3.3582      0.00000
```

The mean potential at the atoms differs from the perfect cell's so that +0.009 eV is added to each, and the perfect cell's highest filled level, 0.821 eV, is taken away. The shares are from VASP's projections on the atoms.

| Spin | Band | Level (eV) | Filling | Atoms spanned | Largest shares |
|---|---|---|---|---|---|
| up | 514 | 0.04 | 0.66 | 23.6 | Sn103 11%, Sn99 8%, Sn97 6% |
| up | 515 | 0.05 | 0.34 | 20.4 | Sn99 12%, Sn103 8%, Sn101 8% |
| down | 515 | −0.05 | 1.00 | 22 | Sn100 12%, Sn102 8%, Br95 7% |
| down | 516 | 2.26 | 0.00 | 7.2 | Sc2 19%, Sc3 18%, Sc7 18% |

The orbital that holds the hole, or part of it, spans 23.6 atoms and lies near the valence band's edge, so the hole has gone to the band. From this start the defect doesn't localise that carrier, so this isn't counted as a charge state of its own. The carrier is taken as free, which leaves out any weaker binding.

##### Charge 0

VASP printed this energy after each step of the relaxation, in eV, and then these last iterations.

```
   1 F= -.22545005E+04 E0= -.22545005E+04  d E =-.410098E-19  mag=     0.0000
   1 F= -.22545301E+04 E0= -.22545301E+04  d E =-.225453E+04  mag=    -0.0000
   2 F= -.22545298E+04 E0= -.22545298E+04  d E =-.225453E+04  mag=     0.0000
   3 F= -.22545357E+04 E0= -.22545357E+04  d E =-.225454E+04  mag=    -0.0000
   4 F= -.22545300E+04 E0= -.22545300E+04  d E =-.225453E+04  mag=     0.0000
   5 F= -.22545362E+04 E0= -.22545362E+04  d E =-.225454E+04  mag=     0.0000
   6 F= -.22545341E+04 E0= -.22545341E+04  d E =-.225453E+04  mag=     0.0000
   7 F= -.22545374E+04 E0= -.22545374E+04  d E =-.225454E+04  mag=     0.0000
   8 F= -.22545315E+04 E0= -.22545315E+04  d E =-.225453E+04  mag=    -0.0000
   9 F= -.22545386E+04 E0= -.22545386E+04  d E =-.225454E+04  mag=     0.0000
  10 F= -.22545374E+04 E0= -.22545374E+04  d E =-.225454E+04  mag=    -0.0000
  11 F= -.22545390E+04 E0= -.22545390E+04  d E =-.225454E+04  mag=     0.0000
  12 F= -.22545390E+04 E0= -.22545390E+04  d E =-.225454E+04  mag=     0.0000
   1 F= -.22545402E+04 E0= -.22545402E+04  d E =-.766030E-32  mag=     0.0000

       N       E                     dE             d eps       ncg     rms          rms(c)
...
DAV:   5    -0.225456322444E+04    0.27045E-01   -0.24915E-02  3585   0.493E-01    0.131E+00
DAV:   6    -0.225454677977E+04    0.16445E-01   -0.37943E-02  4020   0.518E-01    0.812E-01
DAV:   7    -0.225453957893E+04    0.72008E-02   -0.35090E-02  4110   0.540E-01    0.496E-01
DAV:   8    -0.225454044335E+04   -0.86443E-03   -0.18021E-02  4050   0.416E-01    0.571E-01
DAV:   9    -0.225454030067E+04    0.14269E-03   -0.25856E-03  2115   0.267E-01    0.444E-01
DAV:  10    -0.225454021491E+04    0.85756E-04   -0.87127E-04  1650   0.193E-01
   1 F= -.22545402E+04 E0= -.22545402E+04  d E =-.766030E-32  mag=     0.0000

  free  energy   TOTEN  =     -2254.54021491 eV
  energy  without entropy=    -2254.54021491  energy(sigma->0) =    -2254.54021491
```

At this charge every ion could keep its nominal one. It started from PET-OMat's structure, slightly shaken. In 14 steps F fell by 0.04 eV, E0 ended at −2254.5402 eV, and the largest force ended at 0.062 eV/Å. The cell's moment is 0.00 μB, against 0.00 without the defect. The relaxation and the second sampling of k took 58 min of wall time on 60 CPU cores.

Its atoms are Sc 1 to 7, Br 8 to 95, Sn 96 to 103, Gd 104 to 111 and Ho 112 to 120. These are the relaxed atoms nearest to the defect, and any others that moved far, with the moments that VASP found in their spheres.

| Atom | From the defect (Å) | Offset x, y, z (Å) | Moved (Å) | Moment (μB) |
|---|---|---|---|---|
| Ho112 (the defect's) | 0.00 | 0.00 0.00 0.00 | 0.02 | 0.00 |
| Br63 | 2.74 | −1.09 0.48 2.47 | 0.12 | −0.01 |
| Br27 | 2.74 | 1.12 −0.48 −2.46 | 0.09 | 0.00 |
| Br64 | 2.78 | −0.95 2.47 −0.87 | 0.13 | 0.00 |
| Br53 | 2.79 | −2.28 −1.43 −0.73 | 0.14 | 0.00 |
| Br25 | 2.79 | 2.25 1.46 0.78 | 0.11 | 0.00 |
| Br36 | 2.80 | 1.00 −2.48 0.84 | 0.12 | 0.00 |
| Sc1 | 3.97 | 1.18 3.80 0.02 | 0.07 | 0.00 |
| Ho120 | 4.10 | −1.22 −3.91 −0.05 | 0.07 | 0.00 |
| Br23 | 4.59 | 2.24 −0.65 3.95 | 0.03 | −0.02 |
| Br8 | 4.65 | 0.08 3.98 2.40 | 0.03 | −0.01 |
| Br66 | 4.70 | −2.31 0.66 −4.04 | 0.01 | 0.00 |
| Gd104 | 4.77 | 0.84 1.78 4.34 | 0.02 | 6.82 |
| Br9 | 4.79 | 4.55 −1.33 −0.70 | 0.01 | 0.00 |

VASP's levels round the last filled one were these, in eV.

```
 spin component 1
 k-point     1 :       0.2300    0.2700   -0.2080
  band No.  band energies     occupation
    510       0.5413      1.00000
    511       0.6336      1.00000
    512       0.7805      1.00000
    513       0.8089      1.00000
    514       0.8257      1.00000
    515       0.8293      1.00000
    516       3.0203      0.00000
    517       3.0766      0.00000
    518       3.1554      0.00000
    519       3.2057      0.00000
    520       3.2579      0.00000
    521       3.2922      0.00000
 spin component 2
 k-point     1 :       0.2300    0.2700   -0.2080
  band No.  band energies     occupation
    510       0.5412      1.00000
    511       0.6336      1.00000
    512       0.7807      1.00000
    513       0.8090      1.00000
    514       0.8256      1.00000
    515       0.8294      1.00000
    516       3.0202      0.00000
    517       3.0767      0.00000
    518       3.1553      0.00000
    519       3.2057      0.00000
    520       3.2522      0.00000
    521       3.2921      0.00000
```

The mean potential at the atoms differs from the perfect cell's so that −0.010 eV is added to each, and the perfect cell's highest filled level, 0.821 eV, is taken away. The shares are from VASP's projections on the atoms.

| Spin | Band | Level (eV) | Filling | Atoms spanned | Largest shares |
|---|---|---|---|---|---|
| up | 515 | 0.00 | 1.00 | 29.7 | Sn99 9%, Sn101 6%, Sn98 5% |
| up | 516 | 2.19 | 0.00 | 8.3 | Sc6 17%, Sc7 16%, Sc2 16% |
| down | 515 | 0.00 | 1.00 | 28.8 | Sn99 9%, Sn101 6%, Sn98 5% |
| down | 516 | 2.19 | 0.00 | 8.3 | Sc6 17%, Sc7 17%, Sc2 16% |

E_defect − E_perfect = −2254.5402 − (−2232.2350) = −22.305 eV.

With the second sampling of k the same atoms gave this.

```
   1 F= -.22545261E+04 E0= -.22545261E+04  d E =-.110934E-30  mag=    -0.0000
```

There the difference is −2254.5261 − (−2232.2211) = −22.305 eV. The error bar is √(0.000² + 0.005²), which is rounded to 0.01 eV.

Against the pure elements, with E_F = 0, E_f = −22.305 − (−32.634) + (−11.084) = −0.76 ± 0.01 eV. It becomes −0.76 − (−6.64) + (−5.98) = −0.09 eV when Br-rich and −0.76 − (−4.74) + (−4.07) = −0.09 eV when Br-poor.

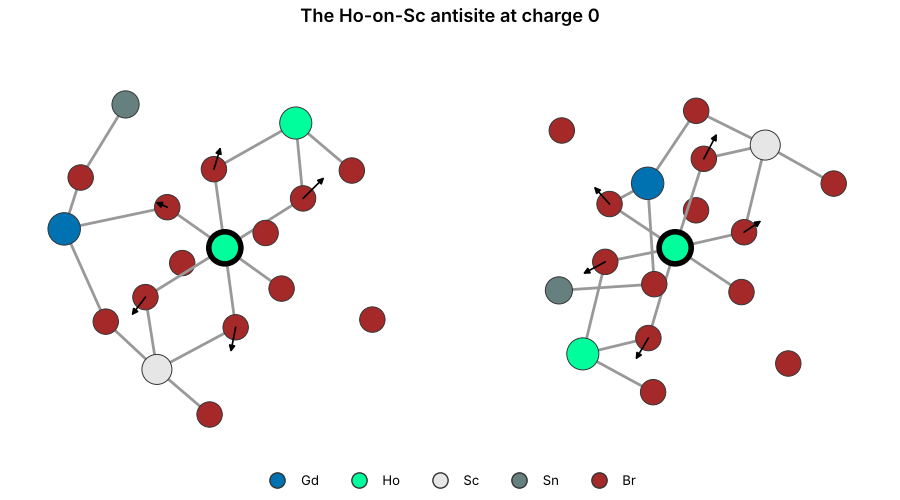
The relaxed atoms within 5.0 Å of the Ho-on-Sc antisite at charge 0, in two views. The defect's own atom has a thick black ring. An arrow starts at an atom's new place and shows the move that brought it there, 6 times enlarged, where that is over 0.1 Å.

##### Charge −1

VASP printed this energy after each step of the relaxation, in eV, and then these last iterations.

```
   1 F= -.22513636E+04 E0= -.22513629E+04  d E =-.154392E-02  mag=     0.9978
   1 F= -.22514695E+04 E0= -.22514683E+04  d E =-.225147E+04  mag=     1.0001
   2 F= -.22514968E+04 E0= -.22514957E+04  d E =-.225150E+04  mag=     1.0000
   3 F= -.22515029E+04 E0= -.22515017E+04  d E =-.225150E+04  mag=     0.9999
   4 F= -.22515010E+04 E0= -.22514997E+04  d E =-.225150E+04  mag=     0.9999
   5 F= -.22515069E+04 E0= -.22515056E+04  d E =-.225151E+04  mag=     1.0000
   6 F= -.22515072E+04 E0= -.22515059E+04  d E =-.225151E+04  mag=     1.0000
   7 F= -.22515078E+04 E0= -.22515065E+04  d E =-.225151E+04  mag=     1.0001
   8 F= -.22515076E+04 E0= -.22515064E+04  d E =-.225151E+04  mag=     1.0000
   9 F= -.22515089E+04 E0= -.22515077E+04  d E =-.225151E+04  mag=     1.0000
  10 F= -.22515081E+04 E0= -.22515068E+04  d E =-.225151E+04  mag=     1.0000
  11 F= -.22515086E+04 E0= -.22515074E+04  d E =-.225151E+04  mag=     1.0000
  12 F= -.22515057E+04 E0= -.22515046E+04  d E =-.225151E+04  mag=     1.0000
   1 F= -.22515059E+04 E0= -.22515048E+04  d E =-.213971E-02  mag=     1.0000

       N       E                     dE             d eps       ncg     rms          rms(c)
DAV:   1    -0.225150742781E+04   -0.22515E+04   -0.15091E-02  1770   0.214E-01    0.694E-01
DAV:   2    -0.225150591661E+04    0.15112E-02   -0.44475E-02  3060   0.342E-01    0.804E-01
DAV:   3    -0.225150559102E+04    0.32560E-03   -0.13289E-02  2895   0.218E-01    0.815E-02
DAV:   4    -0.225150597626E+04   -0.38525E-03   -0.19320E-03  1635   0.108E-01    0.260E-01
DAV:   5    -0.225150587120E+04    0.10506E-03   -0.19783E-03  1485   0.102E-01
   1 F= -.22515059E+04 E0= -.22515048E+04  d E =-.213971E-02  mag=     1.0000

  free  energy   TOTEN  =     -2251.50587120 eV
  energy  without entropy=    -2251.50373149  energy(sigma->0) =    -2251.50480134
```

It started from the perfect crystal's positions, with the bonds round one or two ions bent to hold the extra charge, slightly shaken. In 14 steps F fell by 0.14 eV, E0 ended at −2251.5048 eV, and the largest force ended at 0.065 eV/Å. The cell's moment is 1.00 μB, against 0.00 without the defect. The relaxation and the second sampling of k took 67 min of wall time on 60 CPU cores.

Its atoms are Sc 1 to 7, Br 8 to 95, Sn 96 to 103, Gd 104 to 111 and Ho 112 to 120. These are the relaxed atoms nearest to the defect, and any others that moved far, with the moments that VASP found in their spheres.

| Atom | From the defect (Å) | Offset x, y, z (Å) | Moved (Å) | Moment (μB) |
|---|---|---|---|---|
| Ho112 (the defect's) | 0.00 | 0.00 0.00 0.00 | 0.03 | 0.00 |
| Br27 | 2.74 | 1.12 −0.47 −2.45 | 0.09 | 0.00 |
| Br63 | 2.74 | −1.08 0.47 2.47 | 0.12 | −0.01 |
| Br64 | 2.78 | −0.96 2.46 −0.85 | 0.14 | 0.00 |
| Br53 | 2.79 | −2.28 −1.43 −0.72 | 0.14 | 0.00 |
| Br25 | 2.80 | 2.25 1.46 0.79 | 0.11 | 0.00 |
| Br36 | 2.80 | 0.98 −2.48 0.85 | 0.11 | 0.00 |
| Sc1 | 3.97 | 1.17 3.79 0.02 | 0.07 | 0.03 |
| Ho120 | 4.11 | −1.23 −3.93 −0.06 | 0.08 | 0.00 |
| Br23 | 4.61 | 2.25 −0.65 3.97 | 0.03 | −0.02 |
| Br8 | 4.65 | 0.07 3.98 2.41 | 0.03 | −0.01 |
| Br66 | 4.71 | −2.31 0.66 −4.04 | 0.01 | 0.00 |
| Gd104 | 4.76 | 0.83 1.78 4.34 | 0.03 | 6.82 |
| Br9 | 4.78 | 4.54 −1.34 −0.69 | 0.02 | 0.00 |

VASP's levels round the last filled one were these, in eV.

```
 spin component 1
 k-point     1 :       0.2300    0.2700   -0.2080
  band No.  band energies     occupation
    511       0.5850      1.00000
    512       0.7315      1.00000
    513       0.7597      1.00000
    514       0.7739      1.00000
    515       0.7845      1.00000
    516       3.0454      0.96589
    517       3.0970      0.03411
    518       3.1831      0.00000
    519       3.2840      0.00000
    520       3.3808      0.00000
    521       3.4098      0.00000
    522       3.4779      0.00000
 spin component 2
 k-point     1 :       0.2300    0.2700   -0.2080
  band No.  band energies     occupation
    510       0.4935      1.00000
    511       0.5852      1.00000
    512       0.7323      1.00000
    513       0.7598      1.00000
    514       0.7745      1.00000
    515       0.7844      1.00000
    516       3.2935      0.00000
    517       3.3946      0.00000
    518       3.4174      0.00000
    519       3.4560      0.00000
    520       3.4753      0.00000
    521       3.5104      0.00000
```

The mean potential at the atoms differs from the perfect cell's so that −0.032 eV is added to each, and the perfect cell's highest filled level, 0.821 eV, is taken away. The shares are from VASP's projections on the atoms.

| Spin | Band | Level (eV) | Filling | Atoms spanned | Largest shares |
|---|---|---|---|---|---|
| up | 516 | 2.19 | 0.97 | 9.1 | Sc6 14%, Sc2 14%, Sc3 14% |
| up | 517 | 2.24 | 0.03 | 6.1 | Sc4 27%, Sc5 25%, Sc6 8% |
| down | 515 | −0.07 | 1.00 | 26.2 | Sn103 9%, Sn101 9%, Sn100 6% |
| down | 516 | 2.44 | 0.00 | 3.7 | Sc1 50%, Sc4 9%, Sc5 8% |

The orbital that holds the electron, or part of it, spans 9.1 atoms and lies near the conduction band's edge, so the electron has gone to the band. From this start the defect doesn't localise that carrier, so this isn't counted as a charge state of its own. The carrier is taken as free, which leaves out any weaker binding.

##### Its transition levels

Of these states, that at 0 is lowest for every Fermi level in the gap.

#### The Ho-on-Sn antisite, on site Sn1

##### Charge +1

VASP printed this energy after each step of the relaxation, in eV, and then these last iterations.

```
   1 F= -.22465170E+04 E0= -.22465170E+04  d E =-.205062E-15  mag=     0.0000
   1 F= -.22469815E+04 E0= -.22469815E+04  d E =-.224698E+04  mag=     0.0000
   2 F= -.22471451E+04 E0= -.22471451E+04  d E =-.224715E+04  mag=    -0.0000
   3 F= -.22471731E+04 E0= -.22471731E+04  d E =-.224717E+04  mag=    -0.0000
   4 F= -.22471902E+04 E0= -.22471902E+04  d E =-.224719E+04  mag=    -0.0000
   5 F= -.22471944E+04 E0= -.22471944E+04  d E =-.224719E+04  mag=    -0.0000
   6 F= -.22471958E+04 E0= -.22471958E+04  d E =-.224720E+04  mag=    -0.0000
   7 F= -.22471960E+04 E0= -.22471960E+04  d E =-.224720E+04  mag=    -0.0000
   8 F= -.22471967E+04 E0= -.22471967E+04  d E =-.224720E+04  mag=    -0.0000
   9 F= -.22471958E+04 E0= -.22471958E+04  d E =-.224720E+04  mag=    -0.0000
  10 F= -.22471971E+04 E0= -.22471971E+04  d E =-.224720E+04  mag=    -0.0000
  11 F= -.22471958E+04 E0= -.22471958E+04  d E =-.224720E+04  mag=    -0.0000
  12 F= -.22471973E+04 E0= -.22471973E+04  d E =-.224720E+04  mag=    -0.0000
   1 F= -.22472024E+04 E0= -.22472024E+04  d E =-.267849E-34  mag=    -0.0000

       N       E                     dE             d eps       ncg     rms          rms(c)
...
DAV:   5    -0.224725604014E+04    0.63888E-01   -0.60123E-02  4110   0.772E-01    0.183E+00
DAV:   6    -0.224721749061E+04    0.38550E-01   -0.10092E-01  4080   0.814E-01    0.106E+00
DAV:   7    -0.224720146200E+04    0.16029E-01   -0.79992E-02  4110   0.812E-01    0.552E-01
DAV:   8    -0.224720245784E+04   -0.99585E-03   -0.45469E-02  4095   0.628E-01    0.645E-01
DAV:   9    -0.224720246066E+04   -0.28138E-05   -0.65400E-03  3570   0.450E-01    0.581E-01
DAV:  10    -0.224720235265E+04    0.10801E-03   -0.13364E-03  1815   0.244E-01
   1 F= -.22472024E+04 E0= -.22472024E+04  d E =-.267849E-34  mag=    -0.0000

  free  energy   TOTEN  =     -2247.20235265 eV
  energy  without entropy=    -2247.20235265  energy(sigma->0) =    -2247.20235265
```

At this charge every ion could keep its nominal one. It started from the perfect crystal's positions, slightly shaken. In 14 steps F fell by 0.69 eV, E0 ended at −2247.2024 eV, and the largest force ended at 0.062 eV/Å. The cell's moment is 0.00 μB, against 0.00 without the defect. The relaxation and the second sampling of k took 154 min of wall time on 60 CPU cores.

Its atoms are Sc 1 to 8, Br 9 to 96, Sn 97 to 103, Gd 104 to 111 and Ho 112 to 120. These are the relaxed atoms nearest to the defect, and any others that moved far, with the moments that VASP found in their spheres.

| Atom | From the defect (Å) | Offset x, y, z (Å) | Moved (Å) | Moment (μB) |
|---|---|---|---|---|
| Ho112 (the defect's) | 0.00 | 0.00 0.00 0.00 | 0.20 | 0.00 |
| Br19 | 2.77 | −2.43 −1.26 0.42 | 0.20 | −0.01 |
| Br52 | 2.77 | −1.26 2.44 0.33 | 0.19 | 0.01 |
| Br14 | 2.86 | 0.87 −2.30 −1.46 | 0.15 | −0.02 |
| Br47 | 2.87 | 2.04 1.43 −1.43 | 0.16 | 0.01 |
| Br18 | 2.91 | −1.23 0.30 −2.62 | 0.07 | −0.01 |
| Br11 | 3.00 | 0.72 −2.20 1.91 | 0.28 | −0.01 |
| Br44 | 3.05 | 1.84 1.46 1.94 | 0.27 | 0.01 |
| Br38 | 3.92 | −1.33 0.55 3.64 | 0.09 | 0.00 |
| Gd105 | 3.99 | −1.17 −3.82 0.06 | 0.01 | 6.82 |
| Gd107 | 4.05 | 1.22 3.86 0.10 | 0.01 | −6.82 |
| Br63 | 4.43 | 4.17 −1.40 0.47 | 0.02 | −0.02 |
| Sn99 | 4.68 | 0.98 1.82 −4.20 | 0.11 | 0.00 |
| Gd104 | 4.74 | −0.40 −1.96 −4.29 | 0.06 | 6.82 |

These pairs are much closer than any of their kind in the perfect crystal: Ho–Gd at 3.99 Å and Ho–Gd at 4.05 Å.

VASP's levels round the last filled one were these, in eV.

```
 spin component 1
 k-point     1 :       0.2300    0.2700   -0.2080
  band No.  band energies     occupation
    508       0.4669      1.00000
    509       0.5408      1.00000
    510       0.6025      1.00000
    511       0.7441      1.00000
    512       0.7800      1.00000
    513       0.8112      1.00000
    514       2.9811      0.00000
    515       3.0325      0.00000
    516       3.1277      0.00000
    517       3.1447      0.00000
    518       3.1526      0.00000
    519       3.2037      0.00000
 spin component 2
 k-point     1 :       0.2300    0.2700   -0.2080
  band No.  band energies     occupation
    508       0.4685      1.00000
    509       0.5401      1.00000
    510       0.6066      1.00000
    511       0.7443      1.00000
    512       0.7788      1.00000
    513       0.8106      1.00000
    514       2.9810      0.00000
    515       3.0325      0.00000
    516       3.1273      0.00000
    517       3.1442      0.00000
    518       3.1524      0.00000
    519       3.2045      0.00000
```

The mean potential at the atoms differs from the perfect cell's so that +0.035 eV is added to each, and the perfect cell's highest filled level, 0.821 eV, is taken away. The shares are from VASP's projections on the atoms.

| Spin | Band | Level (eV) | Filling | Atoms spanned | Largest shares |
|---|---|---|---|---|---|
| up | 513 | 0.02 | 1.00 | 21.2 | Sn100 13%, Sn103 8%, Br96 7% |
| up | 514 | 2.19 | 0.00 | 8.5 | Sc4 21%, Sc3 21%, Sc1 8% |
| down | 513 | 0.02 | 1.00 | 21.3 | Sn100 13%, Sn103 8%, Br96 7% |
| down | 514 | 2.19 | 0.00 | 8.4 | Sc4 21%, Sc3 21%, Sc1 8% |

VASP's potentials at the atoms were these, in eV.

```
       1 -55.0209       2 -55.0043       3 -55.0517       4 -55.0620       5 -54.9865
       6 -54.9345       7 -54.9881       8 -54.9131       9 -68.6904      10 -68.7279
      11 -69.0055      12 -68.8174      13 -68.2628      14 -68.7572      15 -68.7714
      16 -68.7687      17 -68.6573      18 -68.5075      19 -68.4183      20 -68.5816
      21 -68.7158      22 -68.5747      23 -68.6896      24 -68.2393      25 -68.6062
      26 -68.8846      27 -68.8125      28 -68.5855      29 -68.4051      30 -68.2612
      31 -68.5132      32 -68.7608      33 -68.5987      34 -68.7393      35 -68.2479
      36 -68.4385      37 -68.7634      38 -68.8492      39 -68.5934      40 -68.5948
      41 -68.2510      42 -68.6269      43 -68.6332      44 -69.0040      45 -68.7064
      46 -68.2494      47 -68.8730      48 -68.7335      49 -68.9255      50 -68.6710
      51 -68.4633      52 -68.4692      53 -68.5316      54 -68.7387      55 -68.4835
      56 -68.6809      57 -68.1743      58 -68.3721      59 -68.6989      60 -68.7595
      61 -68.5016      62 -68.5287      63 -68.2312      64 -68.6285      65 -68.7621
      66 -68.4999      67 -68.5883      68 -68.2093      69 -68.5755      70 -68.8301
      71 -68.6922      72 -68.5477      73 -68.4732      74 -68.2433      75 -68.5072
      76 -68.6934      77 -68.6494      78 -68.7481      79 -68.2031      80 -68.4536
      81 -68.7469      82 -68.6792      83 -68.5469      84 -68.5899      85 -68.2495
      86 -68.5061      87 -68.6055      88 -68.5463      89 -68.8186      90 -68.2035
      91 -68.5343      92 -68.7169      93 -68.8236      94 -68.5098      95 -68.3869
      96 -68.1882      97-110.8029      98-110.8237      99-110.8731     100-110.7082
     101-110.7735     102-110.8133     103-110.7364     104 -51.6735     105 -51.7604
     106 -51.6501     107 -51.7548     108 -51.5907     109 -51.5895     110 -51.6237
     111 -51.5950     112 -40.5102     113 -40.4427     114 -40.4066     115 -40.3892
     116 -40.3811     117 -40.3023     118 -40.3516     119 -40.3364     120 -40.3647
```

The point-charge model gives +0.133 eV for the images. Beyond 6.74 Å the 75 far atoms' potentials differ from the model's by +0.048 V, with a scatter of 0.024 V. So E_corr = 0.133 − (+1)(0.048) = +0.085 eV.

E_defect − E_perfect = −2247.2024 − (−2232.2350) = −14.967 eV.

With the second sampling of k the same atoms gave this.

```
   1 F= -.22471827E+04 E0= -.22471827E+04  d E =-.182160E-21  mag=     0.0000
```

There the difference is −2247.1827 − (−2232.2211) = −14.962 eV. The error bar is √(0.006² + 0.024² + 0.004²), which is rounded to 0.03 eV.

Against the pure elements, with E_F = 0, E_f = −14.967 + (0.085) − (−32.634) + (−24.338) + (+1)(0.943) = −5.64 ± 0.03 eV. It becomes −5.64 − (−6.64) + (−1.24) = −0.25 eV when Br-rich and −5.64 − (−4.74) + (0.02) = −0.88 eV when Br-poor.

##### Charge 0

VASP printed this energy after each step of the relaxation, in eV, and then these last iterations.

```
   1 F= -.22437516E+04 E0= -.22437508E+04  d E =-.168525E-02  mag=    -0.9997
   1 F= -.22439399E+04 E0= -.22439387E+04  d E =-.224394E+04  mag=    -0.9987
   2 F= -.22441468E+04 E0= -.22441422E+04  d E =-.224415E+04  mag=     0.7721
   1 F= -.22441240E+04 E0= -.22441229E+04  d E =-.201172E-02  mag=     1.0006
   1 F= -.22441929E+04 E0= -.22441918E+04  d E =-.227696E-02  mag=     0.9997
   1 F= -.22441900E+04 E0= -.22441889E+04  d E =-.221154E-02  mag=     1.0000
   1 F= -.22442027E+04 E0= -.22442015E+04  d E =-.227130E-02  mag=     1.0000
   1 F= -.22441949E+04 E0= -.22441937E+04  d E =-.232996E-02  mag=     1.0000
   1 F= -.22442028E+04 E0= -.22442017E+04  d E =-.226727E-02  mag=     1.0000
   1 F= -.22441814E+04 E0= -.22441803E+04  d E =-.217770E-02  mag=     1.0000
   1 F= -.22442073E+04 E0= -.22442062E+04  d E =-.216960E-02  mag=     1.0000
   1 F= -.22442080E+04 E0= -.22442069E+04  d E =-.221544E-02  mag=     1.0000
   1 F= -.22441886E+04 E0= -.22441875E+04  d E =-.224842E-02  mag=     1.0000
   1 F= -.22442032E+04 E0= -.22442021E+04  d E =-.231759E-02  mag=     1.0000

       N       E                     dE             d eps       ncg     rms          rms(c)
...
DAV:  11    -0.224421312279E+04   -0.11674E-02   -0.26998E-02  3900   0.508E-01    0.608E-01
DAV:  12    -0.224421153905E+04    0.15837E-02   -0.70607E-03  3060   0.322E-01    0.467E-01
DAV:  13    -0.224420545674E+04    0.60823E-02   -0.99543E-03  3375   0.327E-01    0.268E-01
DAV:  14    -0.224420256443E+04    0.28923E-02   -0.17209E-02  3495   0.350E-01    0.209E-01
DAV:  15    -0.224420319453E+04   -0.63011E-03   -0.12229E-02  3345   0.267E-01    0.172E-01
DAV:  16    -0.224420324011E+04   -0.45574E-04   -0.22448E-03  2010   0.233E-01
   1 F= -.22442032E+04 E0= -.22442021E+04  d E =-.231759E-02  mag=     1.0000

  free  energy   TOTEN  =     -2244.20324011 eV
  energy  without entropy=    -2244.20092252  energy(sigma->0) =    -2244.20208131
```

It started from PET-OMat's structure, with the bonds round one or two ions bent to hold the extra charge, slightly shaken. In 14 steps F fell by 0.45 eV, E0 ended at −2244.2021 eV, and the largest force ended at 0.136 eV/Å. The cell's moment is 1.00 μB, against 0.00 without the defect. The relaxation and the second sampling of k took 118 min of wall time on 60 CPU cores.

Its atoms are Sc 1 to 8, Br 9 to 96, Sn 97 to 103, Gd 104 to 111 and Ho 112 to 120. These are the relaxed atoms nearest to the defect, and any others that moved far, with the moments that VASP found in their spheres.

| Atom | From the defect (Å) | Offset x, y, z (Å) | Moved (Å) | Moment (μB) |
|---|---|---|---|---|
| Ho112 (the defect's) | 0.00 | 0.00 0.00 0.00 | 0.21 | 0.00 |
| Br52 | 2.77 | −1.27 2.44 0.31 | 0.20 | 0.01 |
| Br19 | 2.78 | −2.45 −1.25 0.40 | 0.21 | −0.01 |
| Br14 | 2.86 | 0.86 −2.29 −1.48 | 0.15 | −0.02 |
| Br47 | 2.88 | 2.03 1.43 −1.46 | 0.16 | 0.01 |
| Br18 | 2.93 | −1.23 0.31 −2.64 | 0.09 | −0.01 |
| Br11 | 2.99 | 0.71 −2.20 1.89 | 0.28 | −0.01 |
| Br44 | 3.03 | 1.85 1.45 1.90 | 0.27 | 0.01 |
| Br38 | 3.88 | −1.34 0.54 3.60 | 0.07 | 0.00 |
| Gd105 | 3.98 | −1.18 −3.81 0.06 | 0.02 | 6.82 |
| Gd107 | 4.04 | 1.21 3.85 0.09 | 0.01 | −6.82 |
| Br63 | 4.42 | 4.17 −1.40 0.45 | 0.02 | −0.02 |
| Sn99 | 4.71 | 0.96 1.82 −4.23 | 0.13 | 0.00 |
| Gd104 | 4.77 | −0.42 −1.94 −4.34 | 0.09 | 6.82 |

These pairs are much closer than any of their kind in the perfect crystal: Ho–Gd at 3.98 Å and Ho–Gd at 4.04 Å.

VASP's levels round the last filled one were these, in eV.

```
 spin component 1
 k-point     1 :       0.2300    0.2700   -0.2080
  band No.  band energies     occupation
    509       0.4897      1.00000
    510       0.5438      1.00000
    511       0.6972      1.00000
    512       0.7234      1.00000
    513       0.7561      1.00000
    514       2.9937      0.96240
    515       3.0440      0.03760
    516       3.1410      0.00000
    517       3.1582      0.00000
    518       3.2978      0.00000
    519       3.3301      0.00000
    520       3.4364      0.00000
 spin component 2
 k-point     1 :       0.2300    0.2700   -0.2080
  band No.  band energies     occupation
    508       0.4120      1.00000
    509       0.4900      1.00000
    510       0.5477      1.00000
    511       0.6975      1.00000
    512       0.7220      1.00000
    513       0.7556      1.00000
    514       3.2006      0.00000
    515       3.2992      0.00000
    516       3.3359      0.00000
    517       3.3544      0.00000
    518       3.3763      0.00000
    519       3.4721      0.00000
```

The mean potential at the atoms differs from the perfect cell's so that +0.013 eV is added to each, and the perfect cell's highest filled level, 0.821 eV, is taken away. The shares are from VASP's projections on the atoms.

| Spin | Band | Level (eV) | Filling | Atoms spanned | Largest shares |
|---|---|---|---|---|---|
| up | 514 | 2.19 | 0.96 | 9 | Sc4 21%, Sc3 18%, Sc2 10% |
| up | 515 | 2.24 | 0.04 | 7.8 | Sc2 21%, Sc1 20%, Sc4 13% |
| down | 513 | −0.05 | 1.00 | 20 | Sn103 13%, Sn101 8%, Br57 7% |
| down | 514 | 2.39 | 0.00 | 5.7 | Sc5 28%, Sc6 26%, Sc2 11% |

The orbital that holds the electron, or part of it, spans 9 atoms and lies near the conduction band's edge, so the electron has gone to the band. From this start the defect doesn't localise that carrier, so this isn't counted as a charge state of its own. The carrier is taken as free, which leaves out any weaker binding.

##### Its transition levels

Only charge +1 counts as a state of its own, so no level is found.

#### The Sc vacancy, on site Sc2

##### Charge −2

VASP printed this energy after each step of the relaxation, in eV, and then these last iterations.

```
   1 F= -.22086921E+04 E0= -.22086914E+04  d E =-.143659E-02  mag=     0.9786
   1 F= -.22098455E+04 E0= -.22098438E+04  d E =-.220985E+04  mag=     0.9915
   2 F= -.22101240E+04 E0= -.22101221E+04  d E =-.221012E+04  mag=     1.0100
   3 F= -.22103132E+04 E0= -.22103080E+04  d E =-.221031E+04  mag=    -0.7386
   4 F= -.22104737E+04 E0= -.22104736E+04  d E =-.221047E+04  mag=    -1.3190
   5 F= -.22105304E+04 E0= -.22105304E+04  d E =-.221053E+04  mag=    -0.9970
   6 F= -.22105570E+04 E0= -.22105570E+04  d E =-.221056E+04  mag=    -1.0118
   7 F= -.22105642E+04 E0= -.22105642E+04  d E =-.221056E+04  mag=    -0.9817
   8 F= -.22105693E+04 E0= -.22105693E+04  d E =-.221057E+04  mag=    -0.9859
   9 F= -.22105747E+04 E0= -.22105747E+04  d E =-.221057E+04  mag=    -0.9908
  10 F= -.22105695E+04 E0= -.22105695E+04  d E =-.221057E+04  mag=    -1.0096
  11 F= -.22105748E+04 E0= -.22105748E+04  d E =-.221057E+04  mag=    -1.0047
  12 F= -.22105618E+04 E0= -.22105618E+04  d E =-.221056E+04  mag=    -0.9856
  13 F= -.22105746E+04 E0= -.22105746E+04  d E =-.221057E+04  mag=    -0.9943
  14 F= -.22105721E+04 E0= -.22105721E+04  d E =-.221057E+04  mag=    -1.0083
  15 F= -.22105799E+04 E0= -.22105799E+04  d E =-.221058E+04  mag=    -1.0015
  16 F= -.22105762E+04 E0= -.22105762E+04  d E =-.221058E+04  mag=    -0.9979
   1 F= -.22105764E+04 E0= -.22105764E+04  d E =-.676118E-16  mag=    -1.0000

       N       E                     dE             d eps       ncg     rms          rms(c)
DAV:   1    -0.221057631363E+04   -0.22106E+04   -0.40687E-04  1440   0.114E-01    0.262E-02
DAV:   2    -0.221057633515E+04   -0.21521E-04   -0.24171E-04  1335   0.966E-02    0.220E-02
DAV:   3    -0.221057634494E+04   -0.97830E-05   -0.11817E-04  1230   0.981E-02    0.233E-02
DAV:   4    -0.221057635119E+04   -0.62506E-05   -0.65578E-05  1140   0.692E-02
   1 F= -.22105764E+04 E0= -.22105764E+04  d E =-.676118E-16  mag=    -1.0000

  free  energy   TOTEN  =     -2210.57635119 eV
  energy  without entropy=    -2210.57635119  energy(sigma->0) =    -2210.57635119
```

It has 1 hole more than the nominal charges would give. It started from the perfect crystal's positions, with the bonds round one or two ions bent to hold the extra charge, slightly shaken. In 18 steps F fell by 1.88 eV, E0 ended at −2210.5763 eV, and the largest force ended at 0.079 eV/Å. The cell's moment is −1.00 μB, against 0.00 without the defect. The relaxation and the second sampling of k took 103 min of wall time on 60 CPU cores.

Its atoms are Sc 1 to 7, Br 8 to 95, Sn 96 to 103, Gd 104 to 111 and Ho 112 to 119. These are the relaxed atoms nearest to the defect, and any others that moved far, with the moments that VASP found in their spheres.

| Atom | From the defect (Å) | Offset x, y, z (Å) | Moved (Å) | Moment (μB) |
|---|---|---|---|---|
| Br16 | 2.67 | 1.15 −0.23 −2.40 | 0.02 | 0.00 |
| Br8 | 2.68 | −0.82 0.50 2.50 | 0.41 | −0.15 |
| Br64 | 2.82 | −2.26 −1.47 −0.82 | 0.18 | 0.00 |
| Br25 | 2.82 | 0.86 −2.43 1.16 | 0.45 | −0.01 |
| Br14 | 2.92 | 2.36 1.52 0.80 | 0.26 | 0.00 |
| Br31 | 3.01 | −1.17 2.64 −0.85 | 0.35 | 0.00 |
| Sc1 | 3.72 | −1.19 −3.52 0.04 | 0.23 | 0.00 |
| Ho114 | 3.81 | 1.13 3.64 −0.13 | 0.22 | 0.00 |
| Gd104 | 4.48 | −0.28 −1.98 4.01 | 0.29 | 6.82 |
| Br63 | 4.72 | −2.36 −3.29 2.44 | 0.19 | −0.02 |
| Sn99 | 4.73 | 0.91 1.72 4.31 | 0.26 | −0.24 |
| Br12 | 4.74 | 2.27 −0.62 4.12 | 0.15 | −0.07 |
| Br27 | 4.80 | −0.01 −4.21 −2.31 | 0.10 | 0.00 |
| Br58 | 4.83 | −4.57 1.34 0.80 | 0.03 | 0.00 |

VASP's levels round the last filled one were these, in eV.

```
 spin component 1
 k-point     1 :       0.2300    0.2700   -0.2080
  band No.  band energies     occupation
    506       0.4605      1.00000
    507       0.4929      1.00000
    508       0.5680      1.00000
    509       0.6080      1.00000
    510       0.6567      1.00000
    511       0.6692      1.00000
    512       1.0796      0.00000
    513       2.9071      0.00000
    514       3.0267      0.00000
    515       3.0441      0.00000
    516       3.0819      0.00000
    517       3.1565      0.00000
 spin component 2
 k-point     1 :       0.2300    0.2700   -0.2080
  band No.  band energies     occupation
    507       0.4863      1.00000
    508       0.5695      1.00000
    509       0.6031      1.00000
    510       0.6465      1.00000
    511       0.6634      1.00000
    512       0.7113      1.00000
    513       2.9068      0.00000
    514       3.0266      0.00000
    515       3.0443      0.00000
    516       3.0807      0.00000
    517       3.1505      0.00000
    518       3.2207      0.00000
```

The mean potential at the atoms differs from the perfect cell's so that +0.064 eV is added to each, and the perfect cell's highest filled level, 0.821 eV, is taken away. The shares are from VASP's projections on the atoms.

| Spin | Band | Level (eV) | Filling | Atoms spanned | Largest shares |
|---|---|---|---|---|---|
| up | 511 | −0.09 | 1.00 | 16.5 | Sn96 16%, Br14 9%, Br51 7% |
| up | 512 | 0.32 | 0.00 | 6 | Sn99 33%, Br8 15%, Br45 14% |
| down | 512 | −0.05 | 1.00 | 10.2 | Sn99 24%, Br45 11%, Br8 11% |
| down | 513 | 2.15 | 0.00 | 5.3 | Sc7 26%, Sc6 26%, Sc2 19% |

VASP's potentials at the atoms were these, in eV.

```
       1 -54.2859       2 -55.1205       3 -54.9696       4 -55.0688       5 -55.0640
       6 -55.1102       7 -55.1029       8 -68.4895       9 -68.7530      10 -68.4738
      11 -68.7550      12 -68.7828      13 -68.4051      14 -67.2550      15 -68.9443
      16 -67.3365      17 -68.8952      18 -68.3700      19 -68.7866      20 -68.7988
      21 -68.6072      22 -68.6201      23 -68.3982      24 -68.7304      25 -67.9808
      26 -68.7377      27 -68.4455      28 -68.6478      29 -68.4340      30 -68.6434
      31 -67.1982      32 -68.7722      33 -68.8567      34 -68.3756      35 -68.5950
      36 -68.4466      37 -68.7625      38 -68.6897      39 -68.8187      40 -68.4771
      41 -68.5592      42 -68.3253      43 -68.7113      44 -68.8709      45 -68.6777
      46 -68.5949      47 -68.4631      48 -68.9902      49 -68.4877      50 -68.7533
      51 -68.2969      52 -68.7518      53 -68.4580      54 -68.7582      55 -68.8645
      56 -68.4390      57 -68.6498      58 -68.8003      59 -68.8920      60 -68.7031
      61 -68.8016      62 -68.4810      63 -68.6223      64 -67.5551      65 -68.7382
      66 -68.7976      67 -68.4660      68 -68.8042      69 -68.9457      70 -68.9207
      71 -68.7233      72 -68.4886      73 -68.4220      74 -68.6349      75 -68.7705
      76 -68.7887      77 -68.9260      78 -68.4632      79 -68.6322      80 -68.7916
      81 -68.9087      82 -68.6700      83 -68.7270      84 -68.3943      85 -68.6980
      86 -68.6216      87 -68.7735      88 -68.8612      89 -68.4524      90 -68.7728
      91 -68.7508      92 -69.0147      93 -68.6913      94 -68.6146      95 -68.4585
      96-110.9185      97-110.9744      98-111.0195      99-111.6406     100-111.0388
     101-111.0743     102-110.9776     103-110.9959     104 -51.7796     105 -51.7130
     106 -51.8180     107 -51.7562     108 -51.8356     109 -51.8641     110 -51.7984
     111 -51.8237     112 -39.9140     113 -40.3989     114 -39.4699     115 -40.2597
     116 -40.5470     117 -40.5413     118 -40.4461     119 -40.2647
```

The point-charge model gives +0.532 eV for the images. Beyond 6.74 Å the 72 far atoms' potentials differ from the model's by +0.089 V, with a scatter of 0.072 V. So E_corr = 0.532 − (−2)(0.089) = +0.710 eV.

E_defect − E_perfect = −2210.5763 − (−2232.2350) = 21.659 eV.

With the second sampling of k the same atoms gave this.

```
   1 F= -.22105513E+04 E0= -.22105513E+04  d E =-.200313E-24  mag=    -1.0002
```

There the difference is −2210.5513 − (−2232.2211) = 21.670 eV. The error bar is √(0.011² + 0.144² + 0.009²), which is rounded to 0.15 eV.

Against the pure elements, with E_F = 0, E_f = 21.659 + (0.710) + (−11.084) + (−2)(0.943) = 9.40 ± 0.15 eV. It becomes 9.40 + (−5.98) = 3.42 eV when Br-rich and 9.40 + (−4.07) = 5.32 eV when Br-poor.

##### Charge −3

VASP printed this energy after each step of the relaxation, in eV, and then these last iterations.

```
   1 F= -.22077745E+04 E0= -.22077745E+04  d E =-.755522E-23  mag=     0.0000
   1 F= -.22093430E+04 E0= -.22093430E+04  d E =-.220934E+04  mag=    -0.0000
   2 F= -.22095805E+04 E0= -.22095805E+04  d E =-.220958E+04  mag=    -0.0000
   3 F= -.22096894E+04 E0= -.22096894E+04  d E =-.220969E+04  mag=    -0.0000
   4 F= -.22097465E+04 E0= -.22097465E+04  d E =-.220975E+04  mag=    -0.0000
   5 F= -.22097960E+04 E0= -.22097960E+04  d E =-.220980E+04  mag=     0.0000
   6 F= -.22098359E+04 E0= -.22098359E+04  d E =-.220984E+04  mag=     0.0000
   7 F= -.22098607E+04 E0= -.22098607E+04  d E =-.220986E+04  mag=     0.0000
   8 F= -.22098714E+04 E0= -.22098714E+04  d E =-.220987E+04  mag=     0.0000
   9 F= -.22098678E+04 E0= -.22098678E+04  d E =-.220987E+04  mag=     0.0000
  10 F= -.22098773E+04 E0= -.22098773E+04  d E =-.220988E+04  mag=     0.0000
  11 F= -.22098770E+04 E0= -.22098770E+04  d E =-.220988E+04  mag=     0.0000
  12 F= -.22098795E+04 E0= -.22098795E+04  d E =-.220988E+04  mag=     0.0000
  13 F= -.22098788E+04 E0= -.22098788E+04  d E =-.220988E+04  mag=     0.0000
  14 F= -.22098803E+04 E0= -.22098803E+04  d E =-.220988E+04  mag=     0.0000
  15 F= -.22098802E+04 E0= -.22098802E+04  d E =-.220988E+04  mag=     0.0000
  16 F= -.22098802E+04 E0= -.22098802E+04  d E =-.220988E+04  mag=     0.0000
  17 F= -.22098793E+04 E0= -.22098793E+04  d E =-.220988E+04  mag=     0.0000
   1 F= -.22098795E+04 E0= -.22098795E+04  d E =-.853533E-60  mag=     0.0000

       N       E                     dE             d eps       ncg     rms          rms(c)
...
DAV:   8    -0.220988115237E+04    0.66397E-04   -0.10875E-02  3750   0.378E-01    0.563E-01
DAV:   9    -0.220988086101E+04    0.29137E-03   -0.18172E-03  1815   0.274E-01    0.470E-01
DAV:  10    -0.220988032483E+04    0.53618E-03   -0.82987E-04  1545   0.190E-01    0.323E-01
DAV:  11    -0.220987971665E+04    0.60817E-03   -0.70923E-04  1395   0.201E-01    0.192E-01
DAV:  12    -0.220987946092E+04    0.25574E-03   -0.40317E-03  2220   0.205E-01    0.108E-01
DAV:  13    -0.220987945212E+04    0.87964E-05   -0.93284E-04  1485   0.219E-01
   1 F= -.22098795E+04 E0= -.22098795E+04  d E =-.853533E-60  mag=     0.0000

  free  energy   TOTEN  =     -2209.87945212 eV
  energy  without entropy=    -2209.87945212  energy(sigma->0) =    -2209.87945212
```

At this charge every ion could keep its nominal one. It started from the perfect crystal's positions, slightly shaken. In 19 steps F fell by 2.11 eV, E0 ended at −2209.8794 eV, and the largest force ended at 0.075 eV/Å. The cell's moment is 0.00 μB, against 0.00 without the defect. The relaxation and the second sampling of k took 83 min of wall time on 60 CPU cores.

Its atoms are Sc 1 to 7, Br 8 to 95, Sn 96 to 103, Gd 104 to 111 and Ho 112 to 119. These are the relaxed atoms nearest to the defect, and any others that moved far, with the moments that VASP found in their spheres.

| Atom | From the defect (Å) | Offset x, y, z (Å) | Moved (Å) | Moment (μB) |
|---|---|---|---|---|
| Br8 | 2.65 | −1.11 0.21 2.40 | 0.03 | −0.02 |
| Br16 | 2.67 | 1.20 −0.24 −2.37 | 0.05 | 0.00 |
| Br64 | 2.87 | −2.27 −1.52 −0.88 | 0.22 | 0.00 |
| Br25 | 2.88 | 0.90 −2.51 1.07 | 0.38 | −0.01 |
| Br14 | 2.89 | 2.21 1.55 1.04 | 0.29 | 0.00 |
| Br31 | 2.99 | −1.13 2.64 −0.84 | 0.33 | 0.00 |
| Sc1 | 3.73 | −1.18 −3.54 0.03 | 0.19 | 0.00 |
| Ho114 | 3.92 | 1.10 3.75 −0.13 | 0.16 | 0.00 |
| Sn99 | 4.15 | 1.01 1.71 3.65 | 0.82 | 0.00 |
| Gd104 | 4.50 | −0.31 −1.96 4.04 | 0.27 | 6.82 |
| Br12 | 4.70 | 2.27 −0.77 4.05 | 0.06 | −0.02 |
| Br63 | 4.77 | −2.35 −3.38 2.41 | 0.19 | −0.01 |
| Br58 | 4.83 | −4.58 1.34 0.79 | 0.04 | 0.00 |
| Br55 | 4.83 | −2.20 0.91 −4.21 | 0.04 | 0.00 |

VASP's levels round the last filled one were these, in eV.

```
 spin component 1
 k-point     1 :       0.2300    0.2700   -0.2080
  band No.  band energies     occupation
    507       0.4831      1.00000
    508       0.5214      1.00000
    509       0.6088      1.00000
    510       0.6538      1.00000
    511       0.8182      1.00000
    512       0.8760      1.00000
    513       2.8476      0.00000
    514       2.9511      0.00000
    515       2.9880      0.00000
    516       3.0193      0.00000
    517       3.1049      0.00000
    518       3.1726      0.00000
 spin component 2
 k-point     1 :       0.2300    0.2700   -0.2080
  band No.  band energies     occupation
    507       0.4748      1.00000
    508       0.5221      1.00000
    509       0.6112      1.00000
    510       0.6562      1.00000
    511       0.8144      1.00000
    512       0.8747      1.00000
    513       2.8475      0.00000
    514       2.9514      0.00000
    515       2.9878      0.00000
    516       3.0187      0.00000
    517       3.1010      0.00000
    518       3.1690      0.00000
```

The mean potential at the atoms differs from the perfect cell's so that +0.045 eV is added to each, and the perfect cell's highest filled level, 0.821 eV, is taken away. The shares are from VASP's projections on the atoms.

| Spin | Band | Level (eV) | Filling | Atoms spanned | Largest shares |
|---|---|---|---|---|---|
| up | 512 | 0.10 | 1.00 | 10.9 | Sn96 23%, Br18 9%, Br46 9% |
| up | 513 | 2.07 | 0.00 | 4.7 | Sc7 32%, Sc6 29%, Sc2 13% |
| down | 512 | 0.10 | 1.00 | 10.8 | Sn96 23%, Br18 9%, Br46 9% |
| down | 513 | 2.07 | 0.00 | 4.7 | Sc7 32%, Sc6 29%, Sc2 13% |

VASP's potentials at the atoms were these, in eV.

```
       1 -54.1958       2 -55.1391       3 -54.9841       4 -55.1213       5 -55.1310
       6 -55.1575       7 -55.1745       8 -67.8884       9 -68.8526      10 -68.3314
      11 -68.7955      12 -68.3167      13 -68.3542      14 -68.1703      15 -68.9870
      16 -67.3940      17 -68.3424      18 -68.0999      19 -68.8142      20 -68.8959
      21 -68.6158      22 -68.6680      23 -68.3025      24 -68.6976      25 -67.8405
      26 -68.7805      27 -68.4708      28 -68.6357      29 -68.4143      30 -68.6426
      31 -67.4209      32 -68.8192      33 -68.9264      34 -68.2971      35 -68.5934
      36 -68.4561      37 -68.7651      38 -68.7331      39 -68.7514      40 -68.3896
      41 -68.6365      42 -68.5474      43 -68.5999      44 -68.9494      45 -67.9365
      46 -68.1101      47 -68.5607      48 -68.9936      49 -68.5673      50 -68.1534
      51 -68.2087      52 -68.8061      53 -68.4720      54 -68.7963      55 -68.9511
      56 -68.4311      57 -68.6662      58 -68.8843      59 -68.9534      60 -68.7799
      61 -68.8169      62 -68.4889      63 -68.5223      64 -67.5301      65 -68.7679
      66 -68.8579      67 -68.4307      68 -68.7775      69 -69.0218      70 -68.9768
      71 -68.7888      72 -68.4375      73 -68.4194      74 -68.6545      75 -68.8899
      76 -68.7694      77 -68.9677      78 -68.4181      79 -68.5986      80 -68.8917
      81 -68.9838      82 -68.7320      83 -68.7139      84 -68.3743      85 -68.7354
      86 -68.7113      87 -68.8262      88 -68.9031      89 -68.4503      90 -68.8017
      91 -68.8187      92 -69.0842      93 -68.7685      94 -68.6431      95 -68.4726
      96-110.6487      97-110.8699      98-110.9651      99-110.6841     100-111.0526
     101-110.9895     102-110.9685     103-111.0235     104 -51.5064     105 -51.6346
     106 -51.6087     107 -51.5882     108 -51.8381     109 -51.8606     110 -51.7911
     111 -51.8400     112 -39.9754     113 -40.4096     114 -39.8095     115 -40.3466
     116 -40.6130     117 -40.5773     118 -40.5169     119 -40.2722
```

The point-charge model gives +1.197 eV for the images. Beyond 6.74 Å the 72 far atoms' potentials differ from the model's by +0.024 V, with a scatter of 0.104 V. So E_corr = 1.197 − (−3)(0.024) = +1.269 eV.

E_defect − E_perfect = −2209.8794 − (−2232.2350) = 22.356 eV.

With the second sampling of k the same atoms gave this.

```
   1 F= -.22098651E+04 E0= -.22098651E+04  d E =-.259853E-21  mag=     0.0000
```

There the difference is −2209.8651 − (−2232.2211) = 22.356 eV. The error bar is √(0.000² + 0.311² + 0.006²), which is rounded to 0.31 eV.

Against the pure elements, with E_F = 0, E_f = 22.356 + (1.269) + (−11.084) + (−3)(0.943) = 9.71 ± 0.31 eV. It becomes 9.71 + (−5.98) = 3.73 eV when Br-rich and 9.71 + (−4.07) = 5.64 eV when Br-poor.

##### Its transition levels

Its lowest states cross where E_F = (9.71 − (9.40))/1 = 0.31 eV, from −2 to −3. This leaves out charges −1 and 0, for which no run reached a usable energy, and which could add a level or replace one.

#### The Sc interstitial, from void 5

##### Charge +3

VASP printed this energy after each step of the relaxation, in eV, and then these last iterations.

```
   1 F= -.22529365E+04 E0= -.22529365E+04  d E =-.225896E-55  mag=     0.0000
   1 F= -.22531930E+04 E0= -.22531930E+04  d E =-.225319E+04  mag=     0.0000
   2 F= -.22532346E+04 E0= -.22532346E+04  d E =-.225323E+04  mag=    -0.0000
   3 F= -.22532559E+04 E0= -.22532559E+04  d E =-.225326E+04  mag=    -0.0000
   4 F= -.22532620E+04 E0= -.22532620E+04  d E =-.225326E+04  mag=    -0.0000
   5 F= -.22532632E+04 E0= -.22532632E+04  d E =-.225326E+04  mag=    -0.0000
   6 F= -.22532641E+04 E0= -.22532641E+04  d E =-.225326E+04  mag=    -0.0000
   7 F= -.22532655E+04 E0= -.22532655E+04  d E =-.225327E+04  mag=    -0.0000
   8 F= -.22532660E+04 E0= -.22532660E+04  d E =-.225327E+04  mag=    -0.0000
   9 F= -.22532667E+04 E0= -.22532667E+04  d E =-.225327E+04  mag=    -0.0000
  10 F= -.22532667E+04 E0= -.22532667E+04  d E =-.225327E+04  mag=    -0.0000
  11 F= -.22532612E+04 E0= -.22532612E+04  d E =-.225326E+04  mag=    -0.0000
  12 F= -.22532646E+04 E0= -.22532646E+04  d E =-.225326E+04  mag=    -0.0000
   1 F= -.22532648E+04 E0= -.22532648E+04  d E =-.632847E-58  mag=    -0.0000

       N       E                     dE             d eps       ncg     rms          rms(c)
DAV:   1    -0.225326474563E+04   -0.22533E+04   -0.57665E-04  1500   0.156E-01    0.467E-02
DAV:   2    -0.225326477546E+04   -0.29829E-04   -0.35965E-04  1425   0.132E-01    0.324E-02
DAV:   3    -0.225326478974E+04   -0.14287E-04   -0.17829E-04  1305   0.114E-01    0.309E-02
DAV:   4    -0.225326479983E+04   -0.10091E-04   -0.12604E-04  1275   0.951E-02
   1 F= -.22532648E+04 E0= -.22532648E+04  d E =-.632847E-58  mag=    -0.0000

  free  energy   TOTEN  =     -2253.26479983 eV
  energy  without entropy=    -2253.26479983  energy(sigma->0) =    -2253.26479983
```

At this charge every ion could keep its nominal one. It started from PET-OMat's structure, slightly shaken. In 14 steps F fell by 0.33 eV, E0 ended at −2253.2648 eV, and the largest force ended at 0.094 eV/Å. The cell's moment is 0.00 μB, against 0.00 without the defect. The relaxation and the second sampling of k took 150 min of wall time on 60 CPU cores.

Its atoms are Sc 1 to 9, Br 10 to 97, Sn 98 to 105, Gd 106 to 113 and Ho 114 to 121. These are the relaxed atoms nearest to the defect, and any others that moved far, with the moments that VASP found in their spheres.

| Atom | From the defect (Å) | Offset x, y, z (Å) | Moved (Å) | Moment (μB) |
|---|---|---|---|---|
| Sc9 (the defect's) | 0.00 | 0.00 0.00 0.00 |  | 0.00 |
| Br63 | 2.63 | 2.24 1.19 −0.69 | 0.10 | −0.01 |
| Br64 | 2.63 | 0.90 −0.39 2.44 | 0.12 | −0.01 |
| Br48 | 2.65 | −1.02 2.40 0.49 | 0.13 | 0.01 |
| Br30 | 2.66 | 1.15 −2.30 −0.67 | 0.11 | −0.01 |
| Br15 | 2.67 | −2.22 −1.40 0.46 | 0.12 | −0.01 |
| Br14 | 2.67 | −0.93 0.19 −2.50 | 0.08 | −0.01 |
| Gd110 | 4.29 | 3.37 −1.08 −2.43 | 0.27 | 6.82 |
| Sn98 | 4.30 | −3.57 1.08 2.13 | 0.30 | 0.00 |
| Gd111 | 4.41 | 2.52 −2.91 2.16 | 0.12 | 6.82 |
| Sn101 | 4.44 | −2.32 3.00 −2.31 | 0.35 | 0.00 |
| Gd106 | 4.44 | −3.64 −1.01 −2.34 | 0.14 | 6.82 |
| Sn102 | 4.47 | 3.74 1.11 2.17 | 0.42 | 0.00 |
| Br19 | 4.63 | −4.40 1.27 −0.66 | 0.04 | −0.01 |

VASP's levels round the last filled one were these, in eV.

```
 spin component 1
 k-point     1 :       0.2300    0.2700   -0.2080
  band No.  band energies     occupation
    515       0.4396      1.00000
    516       0.4965      1.00000
    517       0.6073      1.00000
    518       0.7168      1.00000
    519       0.7513      1.00000
    520       0.7864      1.00000
    521       3.1513      0.00000
    522       3.1806      0.00000
    523       3.2151      0.00000
    524       3.2266      0.00000
    525       3.2355      0.00000
    526       3.3187      0.00000
 spin component 2
 k-point     1 :       0.2300    0.2700   -0.2080
  band No.  band energies     occupation
    515       0.4422      1.00000
    516       0.4991      1.00000
    517       0.6056      1.00000
    518       0.7198      1.00000
    519       0.7551      1.00000
    520       0.7872      1.00000
    521       3.1703      0.00000
    522       3.1809      0.00000
    523       3.2254      0.00000
    524       3.2341      0.00000
    525       3.2372      0.00000
    526       3.3188      0.00000
```

The mean potential at the atoms differs from the perfect cell's so that −0.036 eV is added to each, and the perfect cell's highest filled level, 0.821 eV, is taken away. The shares are from VASP's projections on the atoms.

| Spin | Band | Level (eV) | Filling | Atoms spanned | Largest shares |
|---|---|---|---|---|---|
| up | 520 | −0.07 | 1.00 | 15.6 | Sn99 16%, Sn104 10%, Br36 8% |
| up | 521 | 2.29 | 0.00 | 1.5 | Sc9 83% |
| down | 520 | −0.07 | 1.00 | 16.2 | Sn99 15%, Sn104 10%, Br36 8% |
| down | 521 | 2.31 | 0.00 | 1.5 | Sc9 83% |

VASP's potentials at the atoms were these, in eV.

```
       1 -54.8179       2 -54.8285       3 -54.8133       4 -54.8367       5 -54.8414
       6 -54.8120       7 -54.7821       8 -54.8490       9 -55.0810      10 -68.6180
      11 -68.5433      12 -68.4806      13 -68.5345      14 -68.9767      15 -69.0353
      16 -68.6472      17 -68.5447      18 -68.4239      19 -68.3876      20 -68.3691
      21 -68.5248      22 -68.5316      23 -68.3715      24 -68.3944      25 -68.1224
      26 -68.4530      27 -68.7220      28 -68.5572      29 -68.3572      30 -69.0663
      31 -68.1978      32 -68.4749      33 -68.5593      34 -68.4556      35 -68.4870
      36 -68.1307      37 -68.3384      38 -68.5285      39 -68.6282      40 -68.3916
      41 -68.5124      42 -68.2077      43 -68.7739      44 -68.4645      45 -68.5348
      46 -68.5488      47 -68.2956      48 -69.0327      49 -68.5523      50 -68.7467
      51 -68.4527      52 -68.6784      53 -68.4005      54 -68.5150      55 -68.4985
      56 -68.5986      57 -68.5565      58 -68.1889      59 -68.2544      60 -68.5999
      61 -68.5108      62 -68.4501      63 -69.0424      64 -68.9438      65 -68.5108
      66 -68.5411      67 -68.4380      68 -68.4220      69 -68.2287      70 -68.5249
      71 -68.7841      72 -68.5894      73 -68.3972      74 -68.4021      75 -68.1995
      76 -68.3400      77 -68.5249      78 -68.5040      79 -68.5091      80 -68.4924
      81 -68.3980      82 -68.6267      83 -68.6154      84 -68.3240      85 -68.4496
      86 -68.1376      87 -68.5388      88 -68.3959      89 -68.7977      90 -68.5395
      91 -68.4187      92 -68.6984      93 -68.5094      94 -68.6603      95 -68.4521
      96 -68.3450      97 -68.3012      98-110.8373      99-110.6579     100-110.7163
     101-111.0374     102-111.0545     103-110.8902     104-110.6652     105-110.8881
     106 -51.7239     107 -51.7302     108 -51.6611     109 -51.7540     110 -51.7414
     111 -51.7544     112 -51.5432     113 -51.5446     114 -40.1963     115 -40.1312
     116 -40.2614     117 -40.1890     118 -40.2086     119 -40.1841     120 -40.1821
     121 -40.1285
```

The point-charge model gives +1.197 eV for the images. Beyond 6.74 Å the 76 far atoms' potentials differ from the model's by −0.010 V, with a scatter of 0.107 V. So E_corr = 1.197 − (+3)(−0.010) = +1.228 eV.

E_defect − E_perfect = −2253.2648 − (−2232.2350) = −21.030 eV.

With the second sampling of k the same atoms gave this.

```
   1 F= -.22532469E+04 E0= -.22532469E+04  d E =-.127678E-48  mag=     0.0000
```

There the difference is −2253.2469 − (−2232.2211) = −21.026 eV. The error bar is √(0.004² + 0.320² + 0.008²), which is rounded to 0.32 eV.

Against the pure elements, with E_F = 0, E_f = −21.030 + (1.228) − (−11.084) + (+3)(0.943) = −5.89 ± 0.32 eV. It becomes −5.89 − (−5.98) = 0.09 eV when Br-rich and −5.89 − (−4.07) = −1.81 eV when Br-poor.

##### Charge +2

VASP printed this energy after each step of the relaxation, in eV, and then these last iterations.

```
   1 F= -.22497687E+04 E0= -.22497653E+04  d E =-.686142E-02  mag=    -1.0000
   1 F= -.22500183E+04 E0= -.22500130E+04  d E =-.225002E+04  mag=    -1.0001
   2 F= -.22500625E+04 E0= -.22500591E+04  d E =-.225006E+04  mag=    -1.0012
   3 F= -.22500713E+04 E0= -.22500691E+04  d E =-.225007E+04  mag=    -1.0006
   4 F= -.22500818E+04 E0= -.22500797E+04  d E =-.225008E+04  mag=    -1.0005
   5 F= -.22500820E+04 E0= -.22500804E+04  d E =-.225008E+04  mag=    -1.0008
   6 F= -.22500851E+04 E0= -.22500829E+04  d E =-.225009E+04  mag=    -1.0003
   7 F= -.22500915E+04 E0= -.22500901E+04  d E =-.225009E+04  mag=    -1.0000
   8 F= -.22500858E+04 E0= -.22500835E+04  d E =-.225009E+04  mag=    -1.0000
   1 F= -.22500989E+04 E0= -.22500934E+04  d E =-.110976E-01  mag=    -0.9997
   1 F= -.22501096E+04 E0= -.22501046E+04  d E =-.994246E-02  mag=     1.0000
   1 F= -.22501004E+04 E0= -.22500952E+04  d E =-.104231E-01  mag=     1.0001
   1 F= -.22501124E+04 E0= -.22501071E+04  d E =-.105958E-01  mag=     1.0000
   1 F= -.22501115E+04 E0= -.22501064E+04  d E =-.101482E-01  mag=     1.0000
   1 F= -.22501135E+04 E0= -.22501082E+04  d E =-.106148E-01  mag=     1.0000
   1 F= -.22501060E+04 E0= -.22501007E+04  d E =-.105879E-01  mag=     1.0000
   1 F= -.22501140E+04 E0= -.22501088E+04  d E =-.104791E-01  mag=     1.0002
   1 F= -.22501137E+04 E0= -.22501085E+04  d E =-.104558E-01  mag=     1.0001
   1 F= -.22501177E+04 E0= -.22501124E+04  d E =-.225012E+04  mag=     1.0000
   2 F= -.22501190E+04 E0= -.22501138E+04  d E =-.225012E+04  mag=     1.0000
   3 F= -.22501190E+04 E0= -.22501140E+04  d E =-.225012E+04  mag=     1.0000
   4 F= -.22501188E+04 E0= -.22501137E+04  d E =-.225012E+04  mag=     1.0000
   5 F= -.22501187E+04 E0= -.22501136E+04  d E =-.225012E+04  mag=     1.0000
   1 F= -.22501181E+04 E0= -.22501128E+04  d E =-.105318E-01  mag=     1.0000
   1 F= -.22500903E+04 E0= -.22500851E+04  d E =-.103204E-01  mag=     1.0000
   1 F= -.22501183E+04 E0= -.22501131E+04  d E =-.104147E-01  mag=     1.0000
   1 F= -.22501179E+04 E0= -.22501127E+04  d E =-.105091E-01  mag=     0.9998
   1 F= -.22500941E+04 E0= -.22500888E+04  d E =-.106558E-01  mag=     0.9998
   1 F= -.22501133E+04 E0= -.22501080E+04  d E =-.106483E-01  mag=     0.9999
   1 F= -.22501180E+04 E0= -.22501127E+04  d E =-.105678E-01  mag=     1.0000

       N       E                     dE             d eps       ncg     rms          rms(c)
...
DAV:  26    -0.225011770600E+04    0.17819E-03   -0.64790E-03  1400   0.188E-01    0.266E-01
DAV:  27    -0.225011801179E+04   -0.30580E-03   -0.58029E-03  1312   0.181E-01    0.429E-01
DAV:  28    -0.225011770902E+04    0.30277E-03   -0.39607E-03  1264   0.164E-01    0.145E-01
DAV:  29    -0.225011804099E+04   -0.33197E-03   -0.32640E-03  1256   0.168E-01    0.376E-01
DAV:  30    -0.225011780126E+04    0.23973E-03   -0.31965E-03  1240   0.142E-01    0.148E-01
DAV:  31    -0.225011797269E+04   -0.17143E-03   -0.17835E-03  1232   0.156E-01
   1 F= -.22501180E+04 E0= -.22501127E+04  d E =-.105678E-01  mag=     1.0000

  free  energy   TOTEN  =     -2250.11797269 eV
  energy  without entropy=    -2250.10740487  energy(sigma->0) =    -2250.11268878
```

It has 1 electron more than the nominal charges would give. It started from PET-OMat's structure, with the bonds round one or two ions bent to hold the extra charge, slightly shaken. In 30 steps F fell by 0.35 eV, E0 ended at −2250.1127 eV, and the largest force ended at 0.060 eV/Å. The cell's moment is 1.00 μB, against 0.00 without the defect. The last 13 of those steps, a run of their own, and the second sampling of k took 274 min of wall time on 16 CPU cores.

Its atoms are Sc 1 to 9, Br 10 to 97, Sn 98 to 105, Gd 106 to 113 and Ho 114 to 121. These are the relaxed atoms nearest to the defect, and any others that moved far, with the moments that VASP found in their spheres.

| Atom | From the defect (Å) | Offset x, y, z (Å) | Moved (Å) | Moment (μB) |
|---|---|---|---|---|
| Sc9 (the defect's) | 0.00 | 0.00 0.00 0.00 |  | 0.31 |
| Br63 | 2.67 | 2.28 1.23 −0.65 | 0.06 | −0.01 |
| Br64 | 2.68 | 0.95 −0.38 2.47 | 0.08 | −0.01 |
| Br30 | 2.68 | 1.17 −2.33 −0.63 | 0.06 | −0.02 |
| Br14 | 2.69 | −0.95 0.22 −2.50 | 0.05 | −0.01 |
| Br15 | 2.70 | −2.26 −1.41 0.46 | 0.07 | −0.01 |
| Br48 | 2.71 | −1.03 2.46 0.50 | 0.09 | 0.00 |
| Gd110 | 4.20 | 3.31 −1.04 −2.37 | 0.19 | 6.83 |
| Sn98 | 4.26 | −3.53 1.09 2.12 | 0.26 | 0.00 |
| Gd111 | 4.40 | 2.52 −2.88 2.17 | 0.12 | 6.82 |
| Gd106 | 4.43 | −3.63 −0.98 −2.33 | 0.15 | 6.82 |
| Sn101 | 4.44 | −2.32 3.02 −2.28 | 0.35 | 0.00 |
| Sn102 | 4.45 | 3.74 1.11 2.15 | 0.38 | 0.00 |
| Br19 | 4.64 | −4.41 1.29 −0.65 | 0.02 | −0.01 |

VASP's levels round the last filled one were these, in eV.

```
 spin component 1
 k-point     1 :       0.2300    0.2700   -0.2080
  band No.  band energies     occupation
    516       0.4847      1.00000
    517       0.6073      1.00000
    518       0.7108      1.00000
    519       0.7303      1.00000
    520       0.7689      1.00000
    521       3.1622      0.64158
    522       3.1724      0.35838
    523       3.2229      0.00004
    524       3.3023      0.00000
    525       3.3210      0.00000
    526       3.3979      0.00000
    527       3.4274      0.00000
 spin component 2
 k-point     1 :       0.2300    0.2700   -0.2080
  band No.  band energies     occupation
    515       0.4317      1.00000
    516       0.4896      1.00000
    517       0.6080      1.00000
    518       0.7146      1.00000
    519       0.7347      1.00000
    520       0.7701      1.00000
    521       3.2985      0.00000
    522       3.3651      0.00000
    523       3.4240      0.00000
    524       3.4363      0.00000
    525       3.4555      0.00000
    526       3.4843      0.00000
```

The mean potential at the atoms differs from the perfect cell's so that −0.051 eV is added to each, and the perfect cell's highest filled level, 0.821 eV, is taken away. The shares are from VASP's projections on the atoms.

| Spin | Band | Level (eV) | Filling | Atoms spanned | Largest shares |
|---|---|---|---|---|---|
| up | 521 | 2.29 | 0.64 | 8.1 | Sc9 28%, Sc2 10%, Sc5 10% |
| up | 522 | 2.30 | 0.36 | 3.6 | Sc9 51%, Sc4 8%, Sc8 8% |
| down | 520 | −0.10 | 1.00 | 15.2 | Sn99 18%, Br36 9%, Sn104 8% |
| down | 521 | 2.43 | 0.00 | 9.3 | Sc8 17%, Sc7 16%, Sc4 14% |

Some of these orbitals are only partly filled, so a further distortion or another spin state could lower the energy.

VASP's potentials at the atoms were these, in eV.

```
       1 -54.6721       2 -54.6622       3 -54.6956       4 -54.7046       5 -54.6689
       6 -54.6537       7 -54.6973       8 -54.7264       9 -54.1128      10 -68.5927
      11 -68.4965      12 -68.5099      13 -68.5308      14 -68.9026      15 -68.9817
      16 -68.5962      17 -68.5207      18 -68.4230      19 -68.4372      20 -68.3913
      21 -68.5163      22 -68.5252      23 -68.4027      24 -68.4115      25 -68.1518
      26 -68.4762      27 -68.6899      28 -68.5757      29 -68.3646      30 -69.0101
      31 -68.2092      32 -68.4763      33 -68.5190      34 -68.4647      35 -68.4793
      36 -68.1522      37 -68.3698      38 -68.4904      39 -68.6040      40 -68.3875
      41 -68.5154      42 -68.2141      43 -68.7366      44 -68.4364      45 -68.5523
      46 -68.5341      47 -68.3005      48 -68.9470      49 -68.5264      50 -68.7250
      51 -68.4391      52 -68.6664      53 -68.4178      54 -68.5193      55 -68.4728
      56 -68.5963      57 -68.5371      58 -68.2134      59 -68.3061      60 -68.5789
      61 -68.5024      62 -68.4258      63 -68.9782      64 -68.8404      65 -68.5060
      66 -68.5250      67 -68.4532      68 -68.4268      69 -68.2484      70 -68.5197
      71 -68.7201      72 -68.5925      73 -68.3866      74 -68.4108      75 -68.2288
      76 -68.3638      77 -68.5028      78 -68.5136      79 -68.4977      80 -68.4783
      81 -68.3995      82 -68.5789      83 -68.5933      84 -68.3394      85 -68.4764
      86 -68.1611      87 -68.5359      88 -68.3894      89 -68.7423      90 -68.5305
      91 -68.4248      92 -68.7006      93 -68.5002      94 -68.6430      95 -68.4443
      96 -68.3483      97 -68.2960      98-110.8660      99-110.6909     100-110.7379
     101-111.0281     102-111.0387     103-110.8935     104-110.7068     105-110.9116
     106 -51.7192     107 -51.7394     108 -51.6718     109 -51.7649     110 -51.7091
     111 -51.7362     112 -51.5776     113 -51.5664     114 -40.1854     115 -40.1278
     116 -40.2279     117 -40.1636     118 -40.1859     119 -40.1621     120 -40.1693
     121 -40.1141
```

The point-charge model gives +0.532 eV for the images. Beyond 6.74 Å the 76 far atoms' potentials differ from the model's by −0.068 V, with a scatter of 0.114 V. So E_corr = 0.532 − (+2)(−0.068) = +0.668 eV.

E_defect − E_perfect = −2250.1127 − (−2232.2350) = −17.878 eV.

With the second sampling of k the same atoms gave this.

```
   1 F= -.22501130E+04 E0= -.22501097E+04  d E =-.662720E-02  mag=     1.0000
```

There the difference is −2250.1097 − (−2232.2211) = −17.889 eV. The error bar is √(0.011² + 0.229² + 0.007²), which is rounded to 0.23 eV.

Against the pure elements, with E_F = 0, E_f = −17.878 + (0.668) − (−11.084) + (+2)(0.943) = −4.24 ± 0.23 eV. It becomes −4.24 − (−5.98) = 1.74 eV when Br-rich and −4.24 − (−4.07) = −0.17 eV when Br-poor.

##### Its transition levels

Its lowest states cross where E_F = (−4.24 − (−5.89))/1 = 1.65 eV, from +3 to +2. This leaves out charge +1, for which no run reached a usable energy, and which could add a level or replace one.

#### The Sc-on-Gd antisite, on site Gd1

##### Charge +2, started with one Sn oxidised by two

VASP printed this energy after each step of the relaxation, in eV, and then these last iterations.

```
   1 F= -.22020769E+04 E0= -.22020715E+04  d E =-.108640E-01  mag=    -7.7871
   1 F= -.22032355E+04 E0= -.22032299E+04  d E =-.220324E+04  mag=    -7.2182
   2 F= -.22033034E+04 E0= -.22033001E+04  d E =-.220330E+04  mag=    -5.8984
   3 F= -.22039102E+04 E0= -.22039102E+04  d E =-.220391E+04  mag=    -6.8927
   4 F= -.22030164E+04 E0= -.22030164E+04  d E =-.220302E+04  mag=    -9.9771
   5 F= -.22034538E+04 E0= -.22034489E+04  d E =-.220345E+04  mag=    -7.0572
   6 F= -.22034999E+04 E0= -.22034951E+04  d E =-.220350E+04  mag=    -7.0134
   7 F= -.22035133E+04 E0= -.22035083E+04  d E =-.220351E+04  mag=    -7.0231
   8 F= -.22035418E+04 E0= -.22035372E+04  d E =-.220354E+04  mag=    -7.0318
   9 F= -.22035780E+04 E0= -.22035749E+04  d E =-.220358E+04  mag=    -7.0205
  10 F= -.22036452E+04 E0= -.22036452E+04  d E =-.220365E+04  mag=    -7.0065
  11 F= -.22037120E+04 E0= -.22037120E+04  d E =-.220371E+04  mag=    -6.9862
  12 F= -.22037480E+04 E0= -.22037480E+04  d E =-.220375E+04  mag=    -7.0013
   1 F= -.22037478E+04 E0= -.22037478E+04  d E =-.777314E-56  mag=    -7.0000
   1 F= -.22034796E+04 E0= -.22034750E+04  d E =-.926572E-02  mag=    -7.0312
   1 F= -.22034781E+04 E0= -.22034725E+04  d E =-.111979E-01  mag=    -7.8515
   1 F= -.22035115E+04 E0= -.22035060E+04  d E =-.220351E+04  mag=    -7.8589
   2 F= -.22035331E+04 E0= -.22035278E+04  d E =-.220353E+04  mag=    -7.6843
   3 F= -.22035382E+04 E0= -.22035338E+04  d E =-.220354E+04  mag=    -7.4580
   4 F= -.22035896E+04 E0= -.22035894E+04  d E =-.220359E+04  mag=    -7.0912
   5 F= -.22034431E+04 E0= -.22034431E+04  d E =-.220344E+04  mag=    -6.9134
   6 F= -.22036782E+04 E0= -.22036782E+04  d E =-.220368E+04  mag=    -6.9661
   7 F= -.22034479E+04 E0= -.22034479E+04  d E =-.220345E+04  mag=    -6.9967
   8 F= -.22037306E+04 E0= -.22037306E+04  d E =-.220373E+04  mag=    -7.0053
   9 F= -.22037535E+04 E0= -.22037535E+04  d E =-.220375E+04  mag=    -7.0030
  10 F= -.22037983E+04 E0= -.22037983E+04  d E =-.220380E+04  mag=    -6.9990
  11 F= -.22038233E+04 E0= -.22038233E+04  d E =-.220382E+04  mag=    -7.0016
  12 F= -.22038477E+04 E0= -.22038477E+04  d E =-.220385E+04  mag=    -7.0022
  13 F= -.22038575E+04 E0= -.22038575E+04  d E =-.220386E+04  mag=    -7.0002
  14 F= -.22038584E+04 E0= -.22038584E+04  d E =-.220386E+04  mag=    -7.0010
  15 F= -.22038609E+04 E0= -.22038609E+04  d E =-.220386E+04  mag=    -6.9997
  16 F= -.22038641E+04 E0= -.22038641E+04  d E =-.220386E+04  mag=    -7.0000
  17 F= -.22038652E+04 E0= -.22038652E+04  d E =-.220387E+04  mag=    -7.0002
  18 F= -.22038657E+04 E0= -.22038657E+04  d E =-.220387E+04  mag=    -6.9987
  19 F= -.22038679E+04 E0= -.22038679E+04  d E =-.220387E+04  mag=    -6.9993
  20 F= -.22038669E+04 E0= -.22038669E+04  d E =-.220387E+04  mag=    -7.0005
  21 F= -.22038677E+04 E0= -.22038677E+04  d E =-.220387E+04  mag=    -7.0001
  22 F= -.22038678E+04 E0= -.22038678E+04  d E =-.220387E+04  mag=    -6.9997
  23 F= -.22038680E+04 E0= -.22038680E+04  d E =-.220387E+04  mag=    -6.9999
   1 F= -.22038677E+04 E0= -.22038677E+04  d E =-.399512E-11  mag=    -7.0000

       N       E                     dE             d eps       ncg     rms          rms(c)
...
DAV:   7    -0.220387070364E+04    0.23324E-02   -0.19241E-02  3984   0.756E-01    0.959E-01
DAV:   8    -0.220386933149E+04    0.13722E-02   -0.11556E-02  3136   0.414E-01    0.651E-01
DAV:   9    -0.220386862676E+04    0.70473E-03   -0.55301E-03  2816   0.410E-01    0.408E-01
DAV:  10    -0.220386813342E+04    0.49334E-03   -0.23791E-03  2232   0.290E-01    0.330E-01
DAV:  11    -0.220386778728E+04    0.34615E-03   -0.77314E-04  1368   0.282E-01    0.244E-01
DAV:  12    -0.220386769655E+04    0.90725E-04   -0.56118E-04  1232   0.207E-01
   1 F= -.22038677E+04 E0= -.22038677E+04  d E =-.399512E-11  mag=    -7.0000

  free  energy   TOTEN  =     -2203.86769655 eV
  energy  without entropy=    -2203.86769655  energy(sigma->0) =    -2203.86769655
```

It has 2 holes more than the nominal charges would give. It started from the atoms of charge 0, with that cation's neighbours drawn in. In 40 steps F fell by 1.79 eV, E0 ended at −2203.8677 eV, and the largest force ended at 0.044 eV/Å. The cell's moment is −7.00 μB, against 0.00 without the defect. The last 25 of those steps, a run of their own, and the second sampling of k took 268 min of wall time on 16 CPU cores.

Its atoms are Sc 1 to 9, Br 10 to 97, Sn 98 to 105, Gd 106 to 112 and Ho 113 to 120. These are the relaxed atoms nearest to the defect, and any others that moved far, with the moments that VASP found in their spheres.

| Atom | From the defect (Å) | Offset x, y, z (Å) | Moved (Å) | Moment (μB) |
|---|---|---|---|---|
| Sc5 (the defect's) | 0.00 | 0.00 0.00 0.00 | 0.66 | 0.00 |
| Br14 | 2.53 | 2.27 0.94 −0.60 | 0.21 | 0.00 |
| Br19 | 2.62 | −1.15 2.03 1.18 | 0.17 | 0.00 |
| Br15 | 2.68 | 0.97 −0.65 2.41 | 0.24 | −0.01 |
| Br25 | 2.75 | 0.95 −2.47 −0.76 | 0.30 | 0.00 |
| Br10 | 2.75 | −1.01 1.35 −2.18 | 0.68 | 0.00 |
| Br74 | 2.83 | −2.20 −1.48 0.99 | 0.15 | 0.00 |
| Sn101 | 3.90 | 1.09 3.73 −0.32 | 0.17 | 0.00 |
| Sn99 | 3.96 | −1.27 −3.75 −0.11 | 0.45 | 0.00 |
| Br65 | 4.08 | −2.26 −2.48 −2.31 | 0.95 | 0.00 |
| Sn98 | 4.35 | −0.06 1.92 3.90 | 0.29 | 0.00 |
| Br27 | 4.39 | 1.09 −0.89 −4.16 | 0.27 | 0.00 |
| Br48 | 4.61 | 2.19 3.34 2.29 | 0.09 | 0.01 |
| Br58 | 4.69 | −4.50 1.03 −0.80 | 0.03 | −0.02 |
| Gd106 | 4.69 | −1.05 −1.96 4.13 | 0.39 | 6.82 |
| Br66 | 5.80 | −2.16 0.12 −5.38 | 0.41 | 0.00 |
| Br36 | 6.13 | −0.34 −6.04 −0.95 | 0.67 | 0.01 |
| Br85 | 6.14 | −3.41 −5.04 0.76 | 0.64 | 0.01 |
| Br38 | 6.31 | −0.03 −4.59 −4.32 | 0.38 | 0.00 |
| Br33 | 6.63 | −1.06 3.86 −5.29 | 0.36 | 0.00 |
| Sn104 | 7.56 | −2.45 −5.87 4.08 | 0.43 | 0.00 |
| Br37 | 8.36 | −3.49 7.30 2.11 | 0.34 | 0.02 |

These pairs are much closer than any of their kind in the perfect crystal: Sn–Sc at 3.90 Å and Sn–Sc at 3.96 Å.

VASP's levels round the last filled one were these, in eV.

```
 spin component 1
 k-point     1 :       0.2300    0.2700   -0.2080
  band No.  band energies     occupation
    503       0.3860      1.00000
    504       0.4961      1.00000
    505       0.5516      1.00000
    506       0.6709      1.00000
    507       0.7850      1.00000
    508       0.8127      1.00000
    509       1.6615      0.00000
    510       3.0586      0.00000
    511       3.1001      0.00000
    512       3.1459      0.00000
    513       3.1981      0.00000
    514       3.2399      0.00000
 spin component 2
 k-point     1 :       0.2300    0.2700   -0.2080
  band No.  band energies     occupation
    510       0.3860      1.00000
    511       0.4956      1.00000
    512       0.5576      1.00000
    513       0.6770      1.00000
    514       0.7783      1.00000
    515       0.8105      1.00000
    516       1.6586      0.00000
    517       3.0584      0.00000
    518       3.0999      0.00000
    519       3.1455      0.00000
    520       3.1980      0.00000
    521       3.2400      0.00000
```

The mean potential at the atoms differs from the perfect cell's so that +0.046 eV is added to each, and the perfect cell's highest filled level, 0.821 eV, is taken away. The shares are from VASP's projections on the atoms.

| Spin | Band | Level (eV) | Filling | Atoms spanned | Largest shares |
|---|---|---|---|---|---|
| up | 508 | 0.04 | 1.00 | 17.5 | Sn100 14%, Sn102 10%, Br31 8% |
| up | 509 | 0.89 | 0.00 | 5.6 | Sn99 36%, Br36 10%, Br85 10% |
| down | 515 | 0.04 | 1.00 | 18.2 | Sn100 14%, Sn102 9%, Br31 7% |
| down | 516 | 0.88 | 0.00 | 5.7 | Sn99 35%, Br36 10%, Br85 10% |

VASP's potentials at the atoms were these, in eV.

```
       1 -55.0498       2 -55.0646       3 -54.8929       4 -54.9348       5 -54.9605
       6 -54.8764       7 -54.8540       8 -54.9767       9 -54.8823      10 -68.6186
      11 -68.5964      12 -68.6038      13 -68.6840      14 -68.5115      15 -68.7450
      16 -68.7093      17 -68.6188      18 -68.5540      19 -68.8121      20 -68.3392
      21 -68.5011      22 -68.6149      23 -68.7964      24 -68.6431      25 -69.2634
      26 -69.1424      27 -68.7462      28 -68.8944      29 -68.6213      30 -68.3795
      31 -68.1757      32 -68.4677      33 -68.6412      34 -68.8602      35 -68.7418
      36 -69.2371      37 -68.4713      38 -68.6966      39 -68.7494      40 -68.4530
      41 -68.5038      42 -68.1796      43 -68.5755      44 -68.4815      45 -68.6066
      46 -68.7063      47 -68.3611      48 -68.6067      49 -68.6184      50 -68.7784
      51 -68.5128      52 -68.5610      53 -68.3573      54 -68.5053      55 -68.6669
      56 -68.4222      57 -68.6068      58 -68.1727      59 -68.3359      60 -68.6348
      61 -68.9347      62 -68.4193      63 -68.5350      64 -68.1824      65 -69.0451
      66 -68.7215      67 -68.4007      68 -68.4708      69 -68.1881      70 -68.5039
      71 -68.7271      72 -68.5867      73 -68.4042      74 -69.4075      75 -68.3286
      76 -68.3667      77 -68.6087      78 -68.5498      79 -68.6049      80 -68.1871
      81 -68.3744      82 -68.5908      83 -68.6335      84 -68.5666      85 -69.2071
      86 -68.4500      87 -68.4465      88 -68.5032      89 -68.4704      90 -68.6601
      91 -68.2457      92 -68.5500      93 -68.6600      94 -68.7790      95 -68.4153
      96 -68.4842      97 -68.1524      98-110.9053      99-112.5000     100-110.7082
     101-110.9105     102-110.7243     103-110.6842     104-111.0587     105-110.8389
     106 -51.8534     107 -51.6112     108 -51.6129     109 -51.5268     110 -51.5378
     111 -51.8903     112 -51.7010     113 -40.3859     114 -40.4093     115 -40.3823
     116 -40.2539     117 -40.2225     118 -40.2100     119 -40.2321     120 -40.1937
```

The point-charge model gives +0.532 eV for the images. Beyond 6.74 Å the 76 far atoms' potentials differ from the model's by +0.042 V, with a scatter of 0.093 V. So E_corr = 0.532 − (+2)(0.042) = +0.449 eV.

E_defect − E_perfect = −2203.8677 − (−2232.2350) = 28.367 eV.

With the second sampling of k the same atoms gave this.

```
   1 F= -.22038479E+04 E0= -.22038479E+04  d E =-.394253E-43  mag=    -7.0001
```

There the difference is −2203.8479 − (−2232.2211) = 28.373 eV. The error bar is √(0.006² + 0.187² + 0.004²), which is rounded to 0.19 eV.

Against the pure elements, with E_F = 0, E_f = 28.367 + (0.449) + (−40.371) − (−11.084) + (+2)(0.943) = 1.42 ± 0.19 eV. It becomes 1.42 + (−6.55) − (−5.98) = 0.84 eV when Br-rich and 1.42 + (−4.65) − (−4.07) = 0.84 eV when Br-poor.

##### Charge +2, another start, from the atoms of charge +1

VASP printed this energy after each step of the relaxation, in eV, and then these last iterations.

```
   1 F= -.22034787E+04 E0= -.22034723E+04  d E =-.126644E-01  mag=    -7.0002
   1 F= -.22035294E+04 E0= -.22035261E+04  d E =-.220353E+04  mag=    -7.0006
   2 F= -.22035437E+04 E0= -.22035412E+04  d E =-.220354E+04  mag=    -6.9985
   3 F= -.22035532E+04 E0= -.22035515E+04  d E =-.220355E+04  mag=    -6.9949
   4 F= -.22035614E+04 E0= -.22035607E+04  d E =-.220356E+04  mag=    -7.0020
   5 F= -.22028656E+04 E0= -.22028653E+04  d E =-.220287E+04  mag=    -6.9785
   6 F= -.22035541E+04 E0= -.22035540E+04  d E =-.220355E+04  mag=    -6.9930
   7 F= -.22035752E+04 E0= -.22035752E+04  d E =-.220358E+04  mag=    -7.0019
   8 F= -.22035851E+04 E0= -.22035851E+04  d E =-.220359E+04  mag=    -7.0049
   9 F= -.22035969E+04 E0= -.22035969E+04  d E =-.220360E+04  mag=    -7.0002
  10 F= -.22036157E+04 E0= -.22036157E+04  d E =-.220362E+04  mag=    -7.0017
  11 F= -.22036009E+04 E0= -.22036009E+04  d E =-.220360E+04  mag=    -7.0023
  12 F= -.22036353E+04 E0= -.22036353E+04  d E =-.220364E+04  mag=    -6.9987
  13 F= -.22036401E+04 E0= -.22036401E+04  d E =-.220364E+04  mag=    -7.0007
  14 F= -.22036448E+04 E0= -.22036448E+04  d E =-.220364E+04  mag=    -7.0005
  15 F= -.22036470E+04 E0= -.22036470E+04  d E =-.220365E+04  mag=    -7.0000
  16 F= -.22036479E+04 E0= -.22036479E+04  d E =-.220365E+04  mag=    -7.0000
  17 F= -.22036486E+04 E0= -.22036486E+04  d E =-.220365E+04  mag=    -6.9998
  18 F= -.22036489E+04 E0= -.22036489E+04  d E =-.220365E+04  mag=    -6.9997
   1 F= -.22036496E+04 E0= -.22036496E+04  d E =-.128788E-29  mag=    -7.0000

       N       E                     dE             d eps       ncg     rms          rms(c)
...
DAV:   7    -0.220365669748E+04    0.19888E-02   -0.13867E-02  4230   0.426E-01    0.739E-01
DAV:   8    -0.220365392366E+04    0.27738E-02   -0.45603E-03  2895   0.305E-01    0.455E-01
DAV:   9    -0.220365179879E+04    0.21249E-02   -0.47231E-03  3135   0.229E-01    0.302E-01
DAV:  10    -0.220364973729E+04    0.20615E-02   -0.25675E-03  2340   0.251E-01    0.114E-01
DAV:  11    -0.220364963212E+04    0.10517E-03   -0.67292E-03  3165   0.223E-01    0.136E-01
DAV:  12    -0.220364963909E+04   -0.69689E-05   -0.65311E-04  1455   0.196E-01
   1 F= -.22036496E+04 E0= -.22036496E+04  d E =-.128788E-29  mag=    -7.0000

  free  energy   TOTEN  =     -2203.64963909 eV
  energy  without entropy=    -2203.64963909  energy(sigma->0) =    -2203.64963909
```

It has 2 holes more than the nominal charges would give. It started from an earlier relaxed structure of charge +1, whose atoms had ended in other places. In 20 steps F fell by 0.17 eV, E0 ended at −2203.6496 eV, and the largest force ended at 0.064 eV/Å. The cell's moment is −7.00 μB, against 0.00 without the defect. The relaxation and the second sampling of k took 156 min of wall time on 60 CPU cores.

Its atoms are Sc 1 to 9, Br 10 to 97, Sn 98 to 105, Gd 106 to 112 and Ho 113 to 120. These are the relaxed atoms nearest to the defect, and any others that moved far, with the moments that VASP found in their spheres.

| Atom | From the defect (Å) | Offset x, y, z (Å) | Moved (Å) | Moment (μB) |
|---|---|---|---|---|
| Sc5 (the defect's) | 0.00 | 0.00 0.00 0.00 | 0.15 | 0.00 |
| Br14 | 2.60 | 2.37 1.03 −0.32 | 0.27 | −0.02 |
| Br19 | 2.71 | −0.88 2.14 1.41 | 0.14 | −0.01 |
| Br25 | 2.73 | 1.29 −2.38 −0.38 | 0.21 | −0.10 |
| Br74 | 2.81 | −1.95 −1.41 1.44 | 0.03 | −0.10 |
| Br10 | 2.89 | −0.69 2.00 −1.96 | 0.20 | −0.01 |
| Br15 | 2.93 | 1.17 −0.50 2.64 | 0.12 | −0.01 |
| Br65 | 2.93 | −1.71 −1.37 −1.95 | 0.18 | −0.03 |
| Sn99 | 3.93 | −0.95 −3.80 0.29 | 0.30 | −0.24 |
| Sn101 | 4.02 | 1.39 3.77 0.04 | 0.07 | −0.01 |
| Br27 | 4.08 | 1.45 −0.46 −3.79 | 0.13 | 0.00 |
| Br58 | 4.37 | −4.18 1.22 −0.37 | 0.03 | −0.02 |
| Sn98 | 4.56 | 0.24 1.97 4.10 | 0.06 | 0.01 |
| Sc2 | 4.79 | 0.36 1.89 −4.39 | 0.07 | 0.00 |
| Sn100 | 8.17 | 4.55 −5.65 3.76 | 0.32 | 0.26 |

These pairs are much closer than any of their kind in the perfect crystal: Sn–Sc at 3.93 Å.

VASP's levels round the last filled one were these, in eV.

```
 spin component 1
 k-point     1 :       0.2300    0.2700   -0.2080
  band No.  band energies     occupation
    503       0.3786      1.00000
    504       0.4596      1.00000
    505       0.5286      1.00000
    506       0.6614      1.00000
    507       0.6803      1.00000
    508       0.7101      1.00000
    509       1.1129      0.00000
    510       3.0897      0.00000
    511       3.1420      0.00000
    512       3.2225      0.00000
    513       3.2438      0.00000
    514       3.2487      0.00000
 spin component 2
 k-point     1 :       0.2300    0.2700   -0.2080
  band No.  band energies     occupation
    510       0.3716      1.00000
    511       0.4618      1.00000
    512       0.5445      1.00000
    513       0.6562      1.00000
    514       0.6853      1.00000
    515       0.7246      1.00000
    516       1.1591      0.00000
    517       3.0897      0.00000
    518       3.1419      0.00000
    519       3.2224      0.00000
    520       3.2419      0.00000
    521       3.2480      0.00000
```

The mean potential at the atoms differs from the perfect cell's so that +0.049 eV is added to each, and the perfect cell's highest filled level, 0.821 eV, is taken away. The shares are from VASP's projections on the atoms.

| Spin | Band | Level (eV) | Filling | Atoms spanned | Largest shares |
|---|---|---|---|---|---|
| up | 508 | −0.06 | 1.00 | 18.6 | Sn100 13%, Sn102 11%, Br31 6% |
| up | 509 | 0.34 | 0.00 | 6.3 | Sn99 33%, Br36 12%, Br25 11% |
| down | 515 | −0.05 | 1.00 | 16.4 | Sn99 17%, Sn105 8%, Br36 7% |
| down | 516 | 0.39 | 0.00 | 5.6 | Sn100 35%, Br31 13%, Br42 12% |

VASP's potentials at the atoms were these, in eV.

```
       1 -54.8614       2 -54.8639       3 -54.9175       4 -54.9263       5 -55.1353
       6 -54.9287       7 -54.8856       8 -54.9352       9 -54.8881      10 -68.5243
      11 -68.6379      12 -68.5996      13 -68.6536      14 -68.4566      15 -68.5156
      16 -68.6430      17 -68.6085      18 -68.4430      19 -68.7789      20 -68.3569
      21 -68.6630      22 -68.6436      23 -68.5905      24 -68.5413      25 -68.8461
      26 -69.0026      27 -68.6665      28 -68.7374      29 -68.4453      30 -68.3998
      31 -68.8376      32 -68.5952      33 -68.6171      34 -68.6529      35 -68.6447
      36 -68.7806      37 -68.4286      38 -68.5969      39 -68.6686      40 -68.4949
      41 -69.0568      42 -68.7990      43 -68.5753      44 -68.5295      45 -68.6035
      46 -68.6381      47 -68.3481      48 -68.6750      49 -68.7143      50 -68.8188
      51 -68.4893      52 -68.5060      53 -68.2960      54 -68.5097      55 -68.6083
      56 -68.4996      57 -68.6009      58 -68.2163      59 -68.4605      60 -68.6286
      61 -68.7147      62 -68.4396      63 -68.5780      64 -68.2815      65 -68.5628
      66 -68.6107      67 -68.4934      68 -68.4932      69 -68.3873      70 -68.9552
      71 -68.7630      72 -68.6349      73 -68.4970      74 -69.0103      75 -68.2810
      76 -68.4731      77 -68.6081      78 -68.5898      79 -68.6312      80 -68.2690
      81 -68.9780      82 -68.7300      83 -68.6340      84 -68.4797      85 -68.9209
      86 -68.3786      87 -68.4783      88 -68.4908      89 -68.5098      90 -68.6493
      91 -68.2634      92 -68.5892      93 -68.6290      94 -68.7594      95 -68.4346
      96 -68.4540      97 -68.2435      98-110.9112      99-111.5927     100-111.6253
     101-110.9694     102-110.8442     103-110.9279     104-110.9136     105-110.8262
     106 -51.7341     107 -51.7444     108 -51.8122     109 -51.6319     110 -51.7323
     111 -51.7302     112 -51.6498     113 -40.2980     114 -40.2916     115 -40.3086
     116 -40.3023     117 -40.2658     118 -40.2415     119 -40.2652     120 -40.2385
```

The point-charge model gives +0.532 eV for the images. Beyond 6.74 Å the 72 far atoms' potentials differ from the model's by +0.082 V, with a scatter of 0.169 V. So E_corr = 0.532 − (+2)(0.082) = +0.367 eV.

E_defect − E_perfect = −2203.6496 − (−2232.2350) = 28.585 eV.

With the second sampling of k the same atoms gave this.

```
   1 F= -.22036043E+04 E0= -.22036043E+04  d E =-.149286E-41  mag=    -7.0000
```

There the difference is −2203.6043 − (−2232.2211) = 28.617 eV. The error bar is √(0.031² + 0.338² + 0.002²), which is rounded to 0.34 eV.

Against the pure elements, with E_F = 0, E_f = 28.585 + (0.367) + (−40.371) − (−11.084) + (+2)(0.943) = 1.55 ± 0.34 eV. It becomes 1.55 + (−6.55) − (−5.98) = 0.98 eV when Br-rich and 1.55 + (−4.65) − (−4.07) = 0.98 eV when Br-poor. The first start shown for this charge has a formation energy lower by 0.137 eV, and that one counts.

##### Charge +1

VASP printed this energy after each step of the relaxation, in eV, and then these last iterations.

```
   1 F= -.22019514E+04 E0= -.22019457E+04  d E =-.114740E-01  mag=    -6.0002
   1 F= -.22025749E+04 E0= -.22025700E+04  d E =-.220257E+04  mag=    -5.9951
   2 F= -.22026417E+04 E0= -.22026367E+04  d E =-.220264E+04  mag=    -6.0055
   3 F= -.22026938E+04 E0= -.22026887E+04  d E =-.220269E+04  mag=    -6.0072
   4 F= -.22027009E+04 E0= -.22026964E+04  d E =-.220270E+04  mag=    -5.9959
   5 F= -.22027076E+04 E0= -.22027036E+04  d E =-.220271E+04  mag=    -5.9969
   6 F= -.22027084E+04 E0= -.22027060E+04  d E =-.220271E+04  mag=    -5.9974
   7 F= -.22027199E+04 E0= -.22027184E+04  d E =-.220272E+04  mag=    -5.9941
   8 F= -.22027259E+04 E0= -.22027254E+04  d E =-.220273E+04  mag=    -5.9949
   9 F= -.22027294E+04 E0= -.22027292E+04  d E =-.220273E+04  mag=    -5.9910
  10 F= -.22027319E+04 E0= -.22027318E+04  d E =-.220273E+04  mag=    -6.0019
  11 F= -.22027352E+04 E0= -.22027351E+04  d E =-.220274E+04  mag=    -6.0035
  12 F= -.22027357E+04 E0= -.22027357E+04  d E =-.220274E+04  mag=    -5.9978
  13 F= -.22027387E+04 E0= -.22027387E+04  d E =-.220274E+04  mag=    -5.9986
  14 F= -.22027403E+04 E0= -.22027403E+04  d E =-.220274E+04  mag=    -6.0008
  15 F= -.22027424E+04 E0= -.22027424E+04  d E =-.220274E+04  mag=    -5.9982
  16 F= -.22027435E+04 E0= -.22027435E+04  d E =-.220274E+04  mag=    -5.9992
  17 F= -.22027486E+04 E0= -.22027486E+04  d E =-.220275E+04  mag=    -5.9995
  18 F= -.22027511E+04 E0= -.22027511E+04  d E =-.220275E+04  mag=    -6.0000
  19 F= -.22027529E+04 E0= -.22027529E+04  d E =-.220275E+04  mag=    -5.9999
  20 F= -.22027565E+04 E0= -.22027565E+04  d E =-.220276E+04  mag=    -6.0001
  21 F= -.22027598E+04 E0= -.22027598E+04  d E =-.220276E+04  mag=    -5.9992
  22 F= -.22027597E+04 E0= -.22027597E+04  d E =-.220276E+04  mag=    -5.9995
  23 F= -.22027616E+04 E0= -.22027616E+04  d E =-.220276E+04  mag=    -5.9995
  24 F= -.22027598E+04 E0= -.22027598E+04  d E =-.220276E+04  mag=    -5.9997
  25 F= -.22027625E+04 E0= -.22027625E+04  d E =-.220276E+04  mag=    -5.9998
  26 F= -.22027617E+04 E0= -.22027617E+04  d E =-.220276E+04  mag=    -5.9994
  27 F= -.22027636E+04 E0= -.22027636E+04  d E =-.220276E+04  mag=    -5.9999
  28 F= -.22027619E+04 E0= -.22027619E+04  d E =-.220276E+04  mag=    -6.0004
   1 F= -.22027630E+04 E0= -.22027630E+04  d E =-.219629E-15  mag=    -6.0000

       N       E                     dE             d eps       ncg     rms          rms(c)
...
DAV:   7    -0.220276662052E+04    0.41573E-02   -0.43159E-02  4200   0.548E-01    0.640E-01
DAV:   8    -0.220276537043E+04    0.12501E-02   -0.10819E-02  4170   0.397E-01    0.495E-01
DAV:   9    -0.220276472759E+04    0.64284E-03   -0.38198E-03  3195   0.278E-01    0.421E-01
DAV:  10    -0.220276363870E+04    0.10889E-02   -0.13903E-03  1935   0.206E-01    0.235E-01
DAV:  11    -0.220276315660E+04    0.48211E-03   -0.19886E-03  2115   0.188E-01    0.138E-01
DAV:  12    -0.220276295423E+04    0.20237E-03   -0.74112E-04  1440   0.202E-01
   1 F= -.22027630E+04 E0= -.22027630E+04  d E =-.219629E-15  mag=    -6.0000

  free  energy   TOTEN  =     -2202.76295423 eV
  energy  without entropy=    -2202.76295423  energy(sigma->0) =    -2202.76295423
```

It has 1 hole more than the nominal charges would give. It started from the perfect crystal's positions, with the bonds round one or two ions bent to hold the extra charge, slightly shaken. In 30 steps F fell by 0.81 eV, E0 ended at −2202.7629 eV, and the largest force ended at 0.067 eV/Å. The cell's moment is −6.00 μB, against 0.00 without the defect. The relaxation and the second sampling of k took 112 min of wall time on 60 CPU cores.

Its atoms are Sc 1 to 9, Br 10 to 97, Sn 98 to 105, Gd 106 to 112 and Ho 113 to 120. These are the relaxed atoms nearest to the defect, and any others that moved far, with the moments that VASP found in their spheres.

| Atom | From the defect (Å) | Offset x, y, z (Å) | Moved (Å) | Moment (μB) |
|---|---|---|---|---|
| Sc5 (the defect's) | 0.00 | 0.00 0.00 0.00 | 0.13 | 0.00 |
| Br14 | 2.59 | 2.34 1.04 −0.36 | 0.26 | 0.02 |
| Br19 | 2.70 | −0.91 2.12 1.40 | 0.17 | 0.01 |
| Br25 | 2.72 | 1.28 −2.37 −0.40 | 0.17 | 0.09 |
| Br74 | 2.81 | −1.97 −1.41 1.43 | 0.06 | 0.08 |
| Br15 | 2.89 | 1.15 −0.49 2.61 | 0.08 | −0.01 |
| Br10 | 2.92 | −0.74 2.02 −1.98 | 0.19 | 0.01 |
| Br65 | 2.95 | −1.74 −1.36 −1.96 | 0.17 | 0.03 |
| Sn99 | 3.93 | −0.96 −3.80 0.28 | 0.29 | 0.24 |
| Sn101 | 4.03 | 1.35 3.79 0.03 | 0.06 | 0.02 |
| Br27 | 4.08 | 1.41 −0.44 −3.81 | 0.15 | 0.00 |
| Br58 | 4.42 | −4.22 1.24 −0.38 | 0.03 | −0.01 |
| Sn98 | 4.56 | 0.21 2.00 4.10 | 0.04 | 0.00 |
| Gd106 | 4.77 | −0.77 −1.82 4.35 | 0.17 | 6.82 |

These pairs are much closer than any of their kind in the perfect crystal: Sn–Sc at 3.93 Å.

VASP's levels round the last filled one were these, in eV.

```
 spin component 1
 k-point     1 :       0.2300    0.2700   -0.2080
  band No.  band energies     occupation
    504       0.4605      1.00000
    505       0.5439      1.00000
    506       0.6843      1.00000
    507       0.7120      1.00000
    508       0.7430      1.00000
    509       0.7782      1.00000
    510       3.0490      0.00000
    511       3.1004      0.00000
    512       3.1831      0.00000
    513       3.2045      0.00000
    514       3.2095      0.00000
    515       3.2458      0.00000
 spin component 2
 k-point     1 :       0.2300    0.2700   -0.2080
  band No.  band energies     occupation
    510       0.4196      1.00000
    511       0.4952      1.00000
    512       0.5684      1.00000
    513       0.7046      1.00000
    514       0.7439      1.00000
    515       0.7793      1.00000
    516       1.0826      0.00000
    517       3.0490      0.00000
    518       3.1005      0.00000
    519       3.1831      0.00000
    520       3.2035      0.00000
    521       3.2090      0.00000
```

The mean potential at the atoms differs from the perfect cell's so that +0.030 eV is added to each, and the perfect cell's highest filled level, 0.821 eV, is taken away. The shares are from VASP's projections on the atoms.

| Spin | Band | Level (eV) | Filling | Atoms spanned | Largest shares |
|---|---|---|---|---|---|
| up | 509 | −0.01 | 1.00 | 17.5 | Sn100 14%, Sn102 11%, Br31 8% |
| up | 510 | 2.26 | 0.00 | 10.3 | Sc8 16%, Sc9 14%, Sc4 12% |
| down | 515 | −0.01 | 1.00 | 19.5 | Sn100 14%, Sn102 9%, Br31 7% |
| down | 516 | 0.29 | 0.00 | 6.6 | Sn99 32%, Br36 12%, Br25 11% |

VASP's potentials at the atoms were these, in eV.

```
       1 -54.9102       2 -54.9051       3 -54.9287       4 -54.9313       5 -55.1407
       6 -54.9326       7 -54.9223       8 -54.9700       9 -54.9300      10 -68.5609
      11 -68.6505      12 -68.6098      13 -68.6955      14 -68.4834      15 -68.5088
      16 -68.6916      17 -68.6788      18 -68.4997      19 -68.7655      20 -68.3225
      21 -68.5621      22 -68.6706      23 -68.6124      24 -68.6003      25 -68.8725
      26 -69.0273      27 -68.7163      28 -68.7651      29 -68.4992      30 -68.3952
      31 -68.2103      32 -68.4768      33 -68.6807      34 -68.6861      35 -68.7002
      36 -68.8075      37 -68.4687      38 -68.6568      39 -68.7045      40 -68.4875
      41 -68.5596      42 -68.2216      43 -68.5542      44 -68.5456      45 -68.5780
      46 -68.7105      47 -68.2973      48 -68.6403      49 -68.6737      50 -68.8096
      51 -68.5137      52 -68.5186      53 -68.2686      54 -68.5542      55 -68.6758
      56 -68.4890      57 -68.6736      58 -68.2510      59 -68.3994      60 -68.6932
      61 -68.7660      62 -68.4914      63 -68.5841      64 -68.2368      65 -68.6045
      66 -68.6940      67 -68.4598      68 -68.5430      69 -68.2137      70 -68.5528
      71 -68.7995      72 -68.6577      73 -68.4896      74 -69.0300      75 -68.2986
      76 -68.5265      77 -68.6692      78 -68.5673      79 -68.6628      80 -68.2244
      81 -68.4109      82 -68.6731      83 -68.6834      84 -68.5379      85 -68.9583
      86 -68.3914      87 -68.5431      88 -68.5578      89 -68.5471      90 -68.6900
      91 -68.3012      92 -68.5985      93 -68.6991      94 -68.8163      95 -68.5092
      96 -68.4845      97 -68.2020      98-110.8591      99-111.6168     100-110.7631
     101-110.9554     102-110.7785     103-110.7563     104-110.9509     105-110.8659
     106 -51.7465     107 -51.6315     108 -51.6360     109 -51.6021     110 -51.5989
     111 -51.7637     112 -51.6664     113 -40.3261     114 -40.3267     115 -40.3281
     116 -40.2847     117 -40.2951     118 -40.2735     119 -40.3325     120 -40.2980
```

The point-charge model gives +0.133 eV for the images. Beyond 6.74 Å the 72 far atoms' potentials differ from the model's by +0.022 V, with a scatter of 0.052 V. So E_corr = 0.133 − (+1)(0.022) = +0.111 eV.

E_defect − E_perfect = −2202.7629 − (−2232.2350) = 29.472 eV.

With the second sampling of k the same atoms gave this.

```
   1 F= -.22027325E+04 E0= -.22027325E+04  d E =-.752106E-25  mag=    -5.9998
```

There the difference is −2202.7325 − (−2232.2211) = 29.489 eV. The error bar is √(0.017² + 0.052² + 0.007²), which is rounded to 0.06 eV.

Against the pure elements, with E_F = 0, E_f = 29.472 + (0.111) + (−40.371) − (−11.084) + (+1)(0.943) = 1.24 ± 0.06 eV. It becomes 1.24 + (−6.55) − (−5.98) = 0.67 eV when Br-rich and 1.24 + (−4.65) − (−4.07) = 0.67 eV when Br-poor.

##### Charge +1, another start, from the atoms of charge +2

VASP printed this energy after each step of the relaxation, in eV, and then these last iterations.

```
   1 F= -.22018901E+04 E0= -.22018901E+04  d E =-.555210E-16  mag=    -5.9993
   1 F= -.22025186E+04 E0= -.22025186E+04  d E =-.220252E+04  mag=    -6.0001
   2 F= -.22026124E+04 E0= -.22026124E+04  d E =-.220261E+04  mag=    -6.0003
   3 F= -.22026677E+04 E0= -.22026677E+04  d E =-.220267E+04  mag=    -5.9997
   4 F= -.22026971E+04 E0= -.22026971E+04  d E =-.220270E+04  mag=    -5.9996
   5 F= -.22027124E+04 E0= -.22027124E+04  d E =-.220271E+04  mag=    -6.0000
   6 F= -.22027190E+04 E0= -.22027190E+04  d E =-.220272E+04  mag=    -6.0003
   7 F= -.22027232E+04 E0= -.22027232E+04  d E =-.220272E+04  mag=    -6.0002
   8 F= -.22027284E+04 E0= -.22027284E+04  d E =-.220273E+04  mag=    -6.0002
   9 F= -.22027286E+04 E0= -.22027286E+04  d E =-.220273E+04  mag=    -6.0001
  10 F= -.22027315E+04 E0= -.22027315E+04  d E =-.220273E+04  mag=    -6.0001
  11 F= -.22027312E+04 E0= -.22027312E+04  d E =-.220273E+04  mag=    -6.0000
  12 F= -.22027321E+04 E0= -.22027321E+04  d E =-.220273E+04  mag=    -6.0002
  13 F= -.22027331E+04 E0= -.22027331E+04  d E =-.220273E+04  mag=    -5.9999
  14 F= -.22027335E+04 E0= -.22027335E+04  d E =-.220273E+04  mag=    -5.9999
  15 F= -.22027273E+04 E0= -.22027273E+04  d E =-.220273E+04  mag=    -5.9999
   1 F= -.22027275E+04 E0= -.22027275E+04  d E =-.494531E-21  mag=    -6.0000

       N       E                     dE             d eps       ncg     rms          rms(c)
DAV:   1    -0.220272745991E+04   -0.22027E+04   -0.51341E-04  1515   0.166E-01    0.452E-02
DAV:   2    -0.220272748384E+04   -0.23930E-04   -0.29322E-04  1365   0.123E-01    0.257E-02
DAV:   3    -0.220272749347E+04   -0.96353E-05   -0.13321E-04  1260   0.114E-01    0.190E-02
DAV:   4    -0.220272749958E+04   -0.61025E-05   -0.96282E-05  1230   0.894E-02
   1 F= -.22027275E+04 E0= -.22027275E+04  d E =-.494531E-21  mag=    -6.0000

  free  energy   TOTEN  =     -2202.72749958 eV
  energy  without entropy=    -2202.72749958  energy(sigma->0) =    -2202.72749958
```

It has 1 hole more than the nominal charges would give. It started from an earlier relaxed structure of charge +2, whose atoms had ended in other places. In 17 steps F fell by 0.84 eV, E0 ended at −2202.7275 eV, and the largest force ended at 0.131 eV/Å. The cell's moment is −6.00 μB, against 0.00 without the defect. The relaxation and the second sampling of k took 90 min of wall time on 60 CPU cores.

Its atoms are Sc 1 to 9, Br 10 to 97, Sn 98 to 105, Gd 106 to 112 and Ho 113 to 120. These are the relaxed atoms nearest to the defect, and any others that moved far, with the moments that VASP found in their spheres.

| Atom | From the defect (Å) | Offset x, y, z (Å) | Moved (Å) | Moment (μB) |
|---|---|---|---|---|
| Sc5 (the defect's) | 0.00 | 0.00 0.00 0.00 | 0.48 | 0.00 |
| Br14 | 2.57 | 2.28 1.05 −0.51 | 0.15 | 0.01 |
| Br19 | 2.67 | −1.07 2.11 1.26 | 0.13 | 0.01 |
| Br25 | 2.69 | 1.03 −2.38 −0.73 | 0.23 | 0.07 |
| Br15 | 2.71 | 1.03 −0.55 2.45 | 0.14 | −0.01 |
| Br74 | 2.77 | −2.14 −1.37 1.11 | 0.16 | 0.07 |
| Br10 | 2.84 | −0.94 1.64 −2.11 | 0.48 | 0.00 |
| Br65 | 3.70 | −2.19 −1.83 −2.35 | 0.39 | 0.07 |
| Sn101 | 3.95 | 1.16 3.77 −0.20 | 0.10 | 0.01 |
| Sn99 | 3.96 | −1.24 −3.76 −0.10 | 0.26 | 0.24 |
| Br27 | 4.29 | 1.13 −0.68 −4.09 | 0.21 | 0.00 |
| Sn98 | 4.43 | −0.01 1.98 3.97 | 0.20 | 0.00 |
| Br58 | 4.63 | −4.43 1.15 −0.66 | 0.03 | −0.01 |
| Gd106 | 4.64 | −0.97 −1.90 4.12 | 0.23 | 6.82 |
| Br36 | 6.30 | −0.19 −6.26 −0.69 | 0.32 | 0.13 |

These pairs are much closer than any of their kind in the perfect crystal: Sn–Sc at 3.95 Å and Sn–Sc at 3.96 Å.

VASP's levels round the last filled one were these, in eV.

```
 spin component 1
 k-point     1 :       0.2300    0.2700   -0.2080
  band No.  band energies     occupation
    504       0.4611      1.00000
    505       0.5397      1.00000
    506       0.6693      1.00000
    507       0.7025      1.00000
    508       0.7432      1.00000
    509       0.7808      1.00000
    510       3.0610      0.00000
    511       3.1187      0.00000
    512       3.1952      0.00000
    513       3.2051      0.00000
    514       3.2292      0.00000
    515       3.2568      0.00000
 spin component 2
 k-point     1 :       0.2300    0.2700   -0.2080
  band No.  band energies     occupation
    510       0.3991      1.00000
    511       0.4919      1.00000
    512       0.5627      1.00000
    513       0.6859      1.00000
    514       0.7399      1.00000
    515       0.7796      1.00000
    516       1.0652      0.00000
    517       3.0610      0.00000
    518       3.1190      0.00000
    519       3.1952      0.00000
    520       3.2055      0.00000
    521       3.2301      0.00000
```

The mean potential at the atoms differs from the perfect cell's so that +0.030 eV is added to each, and the perfect cell's highest filled level, 0.821 eV, is taken away. The shares are from VASP's projections on the atoms.

| Spin | Band | Level (eV) | Filling | Atoms spanned | Largest shares |
|---|---|---|---|---|---|
| up | 509 | −0.01 | 1.00 | 17 | Sn102 14%, Sn100 11%, Br97 7% |
| up | 510 | 2.27 | 0.00 | 9.1 | Sc4 17%, Sc3 17%, Sc8 15% |
| down | 515 | −0.01 | 1.00 | 18.6 | Sn102 13%, Sn100 11%, Br97 6% |
| down | 516 | 0.27 | 0.00 | 6.7 | Sn99 31%, Br36 13%, Br74 9% |

VASP's potentials at the atoms were these, in eV.

```
       1 -54.7930       2 -54.9583       3 -54.9427       4 -54.9494       5 -55.0468
       6 -54.9330       7 -54.9107       8 -54.9351       9 -54.9018      10 -68.5971
      11 -68.6460      12 -68.5890      13 -68.6875      14 -68.5256      15 -68.7137
      16 -68.7090      17 -68.6942      18 -68.4826      19 -68.7938      20 -68.3414
      21 -68.5657      22 -68.6680      23 -68.6178      24 -68.5986      25 -68.9415
      26 -68.9345      27 -68.6642      28 -68.7940      29 -68.4130      30 -68.4175
      31 -68.2285      32 -68.5098      33 -68.6441      34 -68.6518      35 -68.7112
      36 -68.7784      37 -68.4919      38 -68.6376      39 -68.7290      40 -68.5188
      41 -68.5694      42 -68.2313      43 -68.5784      44 -68.5394      45 -68.6200
      46 -68.6731      47 -68.3429      48 -68.6372      49 -68.6663      50 -68.8227
      51 -68.5286      52 -68.5517      53 -68.3596      54 -68.5568      55 -68.6233
      56 -68.4921      57 -68.6565      58 -68.2160      59 -68.4034      60 -68.6792
      61 -68.7382      62 -68.4801      63 -68.5756      64 -68.2242      65 -68.4764
      66 -68.6646      67 -68.4733      68 -68.5471      69 -68.2466      70 -68.5586
      71 -68.7958      72 -68.6567      73 -68.4932      74 -69.0389      75 -68.3192
      76 -68.5013      77 -68.6640      78 -68.5984      79 -68.6706      80 -68.2326
      81 -68.4251      82 -68.6772      83 -68.6688      84 -68.4964      85 -68.9483
      86 -68.3722      87 -68.5200      88 -68.5570      89 -68.5150      90 -68.6893
      91 -68.2890      92 -68.5949      93 -68.6885      94 -68.7733      95 -68.4745
      96 -68.4758      97 -68.1999      98-110.9013      99-111.6332     100-110.7710
     101-110.9484     102-110.7591     103-110.7588     104-110.9287     105-110.8592
     106 -51.7935     107 -51.6453     108 -51.6563     109 -51.6042     110 -51.5983
     111 -51.7599     112 -51.6644     113 -40.3364     114 -40.3106     115 -40.3651
     116 -40.3036     117 -40.2844     118 -40.2786     119 -40.2997     120 -40.2452
```

The point-charge model gives +0.133 eV for the images. Beyond 6.74 Å the 76 far atoms' potentials differ from the model's by +0.016 V, with a scatter of 0.054 V. So E_corr = 0.133 − (+1)(0.016) = +0.117 eV.

E_defect − E_perfect = −2202.7275 − (−2232.2350) = 29.507 eV.

With the second sampling of k the same atoms gave this.

```
   1 F= -.22026984E+04 E0= -.22026984E+04  d E =-.232364E-19  mag=    -5.9979
```

There the difference is −2202.6984 − (−2232.2211) = 29.523 eV. The error bar is √(0.015² + 0.054² + 0.012²), which is rounded to 0.06 eV.

Against the pure elements, with E_F = 0, E_f = 29.507 + (0.117) + (−40.371) − (−11.084) + (+1)(0.943) = 1.28 ± 0.06 eV. It becomes 1.28 + (−6.55) − (−5.98) = 0.71 eV when Br-rich and 1.28 + (−4.65) − (−4.07) = 0.71 eV when Br-poor. The first start shown for this charge has a formation energy lower by 0.041 eV, and that one counts.

##### Charge 0

VASP printed this energy after each step of the relaxation, in eV, and then these last iterations.

```
   1 F= -.22018474E+04 E0= -.22018474E+04  d E =-.277594E-16  mag=    -7.0000
   1 F= -.22018749E+04 E0= -.22018749E+04  d E =-.220187E+04  mag=    -7.0000
   2 F= -.22018713E+04 E0= -.22018713E+04  d E =-.220187E+04  mag=    -7.0000
   3 F= -.22018768E+04 E0= -.22018768E+04  d E =-.220188E+04  mag=    -7.0000
   4 F= -.22018730E+04 E0= -.22018730E+04  d E =-.220187E+04  mag=    -7.0000
   5 F= -.22018794E+04 E0= -.22018794E+04  d E =-.220188E+04  mag=    -7.0000
   6 F= -.22018705E+04 E0= -.22018705E+04  d E =-.220187E+04  mag=    -7.0000
   7 F= -.22018632E+04 E0= -.22018632E+04  d E =-.220186E+04  mag=    -7.0000
   8 F= -.22018653E+04 E0= -.22018653E+04  d E =-.220187E+04  mag=    -7.0000
   9 F= -.22018766E+04 E0= -.22018766E+04  d E =-.220188E+04  mag=    -7.0000
  10 F= -.22018832E+04 E0= -.22018832E+04  d E =-.220188E+04  mag=    -7.0000
  11 F= -.22018831E+04 E0= -.22018831E+04  d E =-.220188E+04  mag=    -7.0000
  12 F= -.22018854E+04 E0= -.22018854E+04  d E =-.220189E+04  mag=    -7.0000
  13 F= -.22018872E+04 E0= -.22018872E+04  d E =-.220189E+04  mag=    -7.0000
  14 F= -.22018867E+04 E0= -.22018867E+04  d E =-.220189E+04  mag=    -7.0000
  15 F= -.22018880E+04 E0= -.22018880E+04  d E =-.220189E+04  mag=    -7.0000
  16 F= -.22018862E+04 E0= -.22018862E+04  d E =-.220189E+04  mag=    -7.0000
  17 F= -.22018878E+04 E0= -.22018878E+04  d E =-.220189E+04  mag=    -7.0000
   1 F= -.22018862E+04 E0= -.22018862E+04  d E =-.129933E-26  mag=    -7.0000

       N       E                     dE             d eps       ncg     rms          rms(c)
...
DAV:   9    -0.220189122672E+04    0.22677E-03   -0.84661E-03  3990   0.408E-01    0.894E-01
DAV:  10    -0.220189052713E+04    0.69959E-03   -0.22221E-03  2460   0.205E-01    0.830E-01
DAV:  11    -0.220188863739E+04    0.18897E-02   -0.29705E-03  2955   0.183E-01    0.497E-01
DAV:  12    -0.220188702873E+04    0.16087E-02   -0.34665E-03  2880   0.210E-01    0.360E-01
DAV:  13    -0.220188645068E+04    0.57804E-03   -0.24935E-03  2100   0.196E-01    0.191E-01
DAV:  14    -0.220188623420E+04    0.21648E-03   -0.81596E-04  1440   0.186E-01
   1 F= -.22018862E+04 E0= -.22018862E+04  d E =-.129933E-26  mag=    -7.0000

  free  energy   TOTEN  =     -2201.88623420 eV
  energy  without entropy=    -2201.88623420  energy(sigma->0) =    -2201.88623420
```

At this charge every ion could keep its nominal one. It started from PET-OMat's structure, slightly shaken. In 19 steps F fell by 0.04 eV, E0 ended at −2201.8862 eV, and the largest force ended at 0.069 eV/Å. The cell's moment is −7.00 μB, against 0.00 without the defect. The relaxation and the second sampling of k took 122 min of wall time on 60 CPU cores.

Its atoms are Sc 1 to 9, Br 10 to 97, Sn 98 to 105, Gd 106 to 112 and Ho 113 to 120. These are the relaxed atoms nearest to the defect, and any others that moved far, with the moments that VASP found in their spheres.

| Atom | From the defect (Å) | Offset x, y, z (Å) | Moved (Å) | Moment (μB) |
|---|---|---|---|---|
| Sc5 (the defect's) | 0.00 | 0.00 0.00 0.00 | 0.19 | 0.00 |
| Br14 | 2.63 | 2.33 1.15 −0.41 | 0.16 | 0.00 |
| Br25 | 2.64 | 1.29 −2.26 −0.49 | 0.17 | 0.00 |
| Br74 | 2.73 | −2.00 −1.27 1.36 | 0.12 | −0.01 |
| Br19 | 2.75 | −0.94 2.20 1.35 | 0.12 | 0.00 |
| Br15 | 2.82 | 1.17 −0.43 2.54 | 0.01 | −0.01 |
| Br65 | 3.02 | −1.82 −1.25 −2.06 | 0.15 | 0.00 |
| Br10 | 3.03 | −0.77 2.09 −2.05 | 0.14 | 0.00 |
| Sn99 | 3.93 | −1.08 −3.77 −0.07 | 0.06 | 0.00 |
| Sn101 | 4.02 | 1.30 3.80 −0.05 | 0.05 | 0.00 |
| Br27 | 4.11 | 1.35 −0.41 −3.86 | 0.16 | 0.00 |
| Br58 | 4.48 | −4.28 1.25 −0.44 | 0.01 | −0.02 |
| Sn98 | 4.51 | 0.14 2.03 4.03 | 0.02 | 0.00 |
| Gd106 | 4.59 | −0.83 −1.81 4.13 | 0.01 | 6.82 |

These pairs are much closer than any of their kind in the perfect crystal: Sn–Sc at 3.93 Å.

VASP's levels round the last filled one were these, in eV.

```
 spin component 1
 k-point     1 :       0.2300    0.2700   -0.2080
  band No.  band energies     occupation
    504       0.5050      1.00000
    505       0.5941      1.00000
    506       0.7463      1.00000
    507       0.7749      1.00000
    508       0.7889      1.00000
    509       0.8058      1.00000
    510       3.0000      0.00000
    511       3.0533      0.00000
    512       3.1372      0.00000
    513       3.1641      0.00000
    514       3.1846      0.00000
    515       3.2127      0.00000
 spin component 2
 k-point     1 :       0.2300    0.2700   -0.2080
  band No.  band energies     occupation
    511       0.5075      1.00000
    512       0.5962      1.00000
    513       0.7464      1.00000
    514       0.7759      1.00000
    515       0.7893      1.00000
    516       0.8102      1.00000
    517       2.9999      0.00000
    518       3.0532      0.00000
    519       3.1371      0.00000
    520       3.1642      0.00000
    521       3.1828      0.00000
    522       3.2103      0.00000
```

The mean potential at the atoms differs from the perfect cell's so that +0.012 eV is added to each, and the perfect cell's highest filled level, 0.821 eV, is taken away. The shares are from VASP's projections on the atoms.

| Spin | Band | Level (eV) | Filling | Atoms spanned | Largest shares |
|---|---|---|---|---|---|
| up | 509 | 0.00 | 1.00 | 23.1 | Sn99 10%, Sn101 8%, Sn105 7% |
| up | 510 | 2.19 | 0.00 | 10.2 | Sc3 15%, Sc4 14%, Sc8 14% |
| down | 516 | 0.00 | 1.00 | 21.3 | Sn99 11%, Sn101 9%, Sn105 6% |
| down | 517 | 2.19 | 0.00 | 10.2 | Sc3 15%, Sc4 14%, Sc8 14% |

E_defect − E_perfect = −2201.8862 − (−2232.2350) = 30.349 eV.

With the second sampling of k the same atoms gave this.

```
   1 F= -.22018736E+04 E0= -.22018736E+04  d E =-.113094E-17  mag=    -6.9999
```

There the difference is −2201.8736 − (−2232.2211) = 30.347 eV. The error bar is √(0.001² + 0.005²), which is rounded to 0.01 eV.

Against the pure elements, with E_F = 0, E_f = 30.349 + (−40.371) − (−11.084) = 1.06 ± 0.01 eV. It becomes 1.06 + (−6.55) − (−5.98) = 0.49 eV when Br-rich and 1.06 + (−4.65) − (−4.07) = 0.49 eV when Br-poor.

##### Charge −1

VASP printed this energy after each step of the relaxation, in eV, and then these last iterations.

```
   1 F= -.21979800E+04 E0= -.21979755E+04  d E =-.907623E-02  mag=    -6.0000
   1 F= -.21986767E+04 E0= -.21986743E+04  d E =-.219868E+04  mag=    -6.0000
   2 F= -.21986416E+04 E0= -.21986405E+04  d E =-.219864E+04  mag=    -6.0000
   3 F= -.21987358E+04 E0= -.21987346E+04  d E =-.219874E+04  mag=    -6.0000
   4 F= -.21987901E+04 E0= -.21987891E+04  d E =-.219879E+04  mag=    -6.0000
   5 F= -.21987746E+04 E0= -.21987736E+04  d E =-.219877E+04  mag=    -6.0000
   6 F= -.21986763E+04 E0= -.21986752E+04  d E =-.219868E+04  mag=    -6.0000
   1 F= -.21986950E+04 E0= -.21986939E+04  d E =-.225116E-02  mag=    -6.0000
   1 F= -.21988085E+04 E0= -.21988074E+04  d E =-.216583E-02  mag=    -6.0000

       N       E                     dE             d eps       ncg     rms          rms(c)
DAV:   1    -0.219880844248E+04   -0.21988E+04   -0.18481E-02  2130   0.604E-01    0.388E-01
DAV:   2    -0.219880845792E+04   -0.15443E-04   -0.17508E-03  1455   0.272E-01    0.347E-01
DAV:   3    -0.219880850550E+04   -0.47580E-04   -0.53742E-04  1215   0.255E-01
   1 F= -.21988085E+04 E0= -.21988074E+04  d E =-.216583E-02  mag=    -6.0000

  free  energy   TOTEN  =     -2198.80850550 eV
  energy  without entropy=    -2198.80633967  energy(sigma->0) =    -2198.80742258
```

It started from the perfect crystal's positions, with the bonds round one or two ions bent to hold the extra charge, slightly shaken. In 9 steps F fell by 0.83 eV, E0 ended at −2198.8074 eV, and the largest force ended at 0.353 eV/Å. The relaxation hadn't ended, with about 0.07 eV still to gain, so the energy is an upper bound. The cell's moment is −6.00 μB, against 0.00 without the defect. The relaxation took 390 min of wall time on 60 CPU cores.

Its atoms are Sc 1 to 9, Br 10 to 97, Sn 98 to 105, Gd 106 to 112 and Ho 113 to 120. These are the relaxed atoms nearest to the defect, and any others that moved far, with the moments that VASP found in their spheres.

| Atom | From the defect (Å) | Offset x, y, z (Å) | Moved (Å) | Moment (μB) |
|---|---|---|---|---|
| Sc5 (the defect's) | 0.00 | 0.00 0.00 0.00 | 0.04 | 0.00 |
| Br14 | 2.65 | 2.39 1.12 −0.29 | 0.19 | 0.00 |
| Br25 | 2.67 | 1.36 −2.27 −0.38 | 0.17 | 0.00 |
| Br74 | 2.78 | −1.94 −1.32 1.49 | 0.10 | −0.01 |
| Br19 | 2.79 | −0.89 2.21 1.47 | 0.11 | 0.00 |
| Br65 | 2.90 | −1.77 −1.29 −1.91 | 0.12 | 0.00 |
| Br10 | 2.93 | −0.72 2.10 −1.92 | 0.11 | 0.00 |
| Br15 | 3.04 | 1.28 −0.46 2.72 | 0.06 | −0.02 |
| Sn99 | 3.92 | −0.96 −3.80 0.10 | 0.04 | 0.00 |
| Br27 | 4.02 | 1.44 −0.42 −3.73 | 0.17 | 0.00 |
| Sn101 | 4.04 | 1.40 3.78 0.09 | 0.05 | 0.00 |
| Br58 | 4.40 | −4.21 1.25 −0.31 | 0.03 | −0.02 |
| Sn98 | 4.59 | 0.20 1.99 4.12 | 0.04 | 0.00 |
| Sc1 | 4.73 | −0.80 −1.74 −4.33 | 0.04 | 0.09 |

These pairs are much closer than any of their kind in the perfect crystal: Sn–Sc at 3.92 Å.

VASP's levels round the last filled one were these, in eV.

```
 spin component 1
 k-point     1 :       0.2300    0.2700   -0.2080
  band No.  band energies     occupation
    505       0.5445      1.00000
    506       0.6985      1.00000
    507       0.7257      1.00000
    508       0.7415      1.00000
    509       0.7571      1.00000
    510       3.0205      0.96538
    511       3.0719      0.03462
    512       3.1560      0.00000
    513       3.1750      0.00000
    514       3.2551      0.00000
    515       3.2979      0.00000
    516       3.3074      0.00000
 spin component 2
 k-point     1 :       0.2300    0.2700   -0.2080
  band No.  band energies     occupation
    511       0.4630      1.00000
    512       0.5467      1.00000
    513       0.6983      1.00000
    514       0.7272      1.00000
    515       0.7431      1.00000
    516       0.7603      1.00000
    517       3.2541      0.00000
    518       3.2758      0.00000
    519       3.3040      0.00000
    520       3.3287      0.00000
    521       3.3458      0.00000
    522       3.3963      0.00000
```

The mean potential at the atoms differs from the perfect cell's so that −0.011 eV is added to each, and the perfect cell's highest filled level, 0.821 eV, is taken away. The shares are from VASP's projections on the atoms.

| Spin | Band | Level (eV) | Filling | Atoms spanned | Largest shares |
|---|---|---|---|---|---|
| up | 510 | 2.19 | 0.97 | 11.3 | Sc6 12%, Sc7 12%, Sc8 11% |
| up | 511 | 2.24 | 0.03 | 10.9 | Sc8 12%, Sc6 12%, Sc7 11% |
| down | 516 | −0.07 | 1.00 | 22.7 | Sn99 11%, Sn105 9%, Br36 7% |
| down | 517 | 2.42 | 0.00 | 2.9 | Sc5 57%, Sc1 9%, Sc2 8% |

The orbital that holds the electron, or part of it, spans 11.3 atoms and lies near the conduction band's edge, so the electron has gone to the band. From this start the defect doesn't localise that carrier, so this isn't counted as a charge state of its own. The carrier is taken as free, which leaves out any weaker binding.

##### Its transition levels

Of these states, that at 0 is lowest for every Fermi level in the gap.

#### The Sc-on-Ho antisite, on site Ho2

##### Charge +2, started with one Sn oxidised by two

VASP printed this energy after each step of the relaxation, in eV, and then these last iterations.

```
   1 F= -.22101923E+04 E0= -.22101869E+04  d E =-.107581E-01  mag=     0.8276
   1 F= -.22112305E+04 E0= -.22112258E+04  d E =-.938606E-02  mag=    -0.0000
   1 F= -.22114113E+04 E0= -.22114070E+04  d E =-.858304E-02  mag=    -0.0000
   1 F= -.22114947E+04 E0= -.22114904E+04  d E =-.860510E-02  mag=    -0.0001
   1 F= -.22115308E+04 E0= -.22115270E+04  d E =-.757052E-02  mag=     0.0276
   1 F= -.22115821E+04 E0= -.22115819E+04  d E =-.463413E-03  mag=     0.0019
   1 F= -.22115731E+04 E0= -.22115731E+04  d E =-.298812E-17  mag=    -0.0000
   1 F= -.22116660E+04 E0= -.22116660E+04  d E =-.197907E-24  mag=     0.0000
   1 F= -.22116366E+04 E0= -.22116366E+04  d E =-.423794E-12  mag=     0.0001
   1 F= -.22117058E+04 E0= -.22117058E+04  d E =-.362032E-15  mag=     0.0000
   1 F= -.22117239E+04 E0= -.22117239E+04  d E =-.546259E-11  mag=     0.0000
   1 F= -.22117351E+04 E0= -.22117351E+04  d E =-.171149E-58  mag=    -0.0000
   1 F= -.22116557E+04 E0= -.22116557E+04  d E =-.112542E-15  mag=     0.0000
   1 F= -.22117398E+04 E0= -.22117398E+04  d E =-.458613E-17  mag=    -0.0008
   1 F= -.22117538E+04 E0= -.22117538E+04  d E =-.155852E-12  mag=     0.0013
   1 F= -.22117157E+04 E0= -.22117157E+04  d E =-.217324E-18  mag=    -0.0036
   1 F= -.22117624E+04 E0= -.22117624E+04  d E =-.563744E-62  mag=    -0.0000
   1 F= -.22117699E+04 E0= -.22117699E+04  d E =-.251638E-57  mag=     0.0000
   1 F= -.22117541E+04 E0= -.22117541E+04  d E =-.146822E-13  mag=     0.0000
   1 F= -.22117695E+04 E0= -.22117695E+04  d E =-.678799E-65  mag=     0.0000
   1 F= -.22117489E+04 E0= -.22117489E+04  d E =-.471182E-21  mag=    -0.0014
   1 F= -.22116407E+04 E0= -.22116407E+04  d E =-.268106E-30  mag=     0.0000
   1 F= -.22117696E+04 E0= -.22117696E+04  d E =-.214937E-11  mag=    -0.0001

       N       E                     dE             d eps       ncg     rms          rms(c)
...
DAV:  16    -0.221176933259E+04   -0.16743E-02   -0.96349E-02  4215   0.827E-01    0.684E-01
DAV:  17    -0.221176996057E+04   -0.62798E-03   -0.24862E-02  4035   0.652E-01    0.633E-01
DAV:  18    -0.221177013848E+04   -0.17791E-03   -0.10700E-02  3405   0.411E-01    0.506E-01
DAV:  19    -0.221176980669E+04    0.33178E-03   -0.55056E-03  3045   0.348E-01    0.357E-01
DAV:  20    -0.221176971511E+04    0.91587E-04   -0.59147E-03  2925   0.271E-01    0.213E-01
DAV:  21    -0.221176963920E+04    0.75910E-04   -0.21977E-03  2010   0.282E-01
   1 F= -.22117696E+04 E0= -.22117696E+04  d E =-.214937E-11  mag=    -0.0001

  free  energy   TOTEN  =     -2211.76963920 eV
  energy  without entropy=    -2211.76963920  energy(sigma->0) =    -2211.76963920
```

It has 2 holes more than the nominal charges would give. It started from the atoms of charge 0, with that cation's neighbours drawn in. In 23 steps F fell by 1.58 eV, E0 ended at −2211.7696 eV, and the largest force ended at 0.131 eV/Å. The cell's moment is 0.00 μB, against 0.00 without the defect. The relaxation and the second sampling of k took 358 min of wall time on 60 CPU cores.

Its atoms are Sc 1 to 9, Br 10 to 97, Sn 98 to 105, Gd 106 to 113 and Ho 114 to 120. These are the relaxed atoms nearest to the defect, and any others that moved far, with the moments that VASP found in their spheres.

| Atom | From the defect (Å) | Offset x, y, z (Å) | Moved (Å) | Moment (μB) |
|---|---|---|---|---|
| Sc5 (the defect's) | 0.00 | 0.00 0.00 0.00 | 0.07 | 0.00 |
| Br23 | 2.61 | 1.13 −0.21 −2.35 | 0.20 | −0.01 |
| Br24 | 2.66 | 2.12 1.35 0.86 | 0.12 | 0.00 |
| Br28 | 2.67 | −1.07 2.32 −0.75 | 0.15 | 0.00 |
| Br35 | 2.67 | 0.97 −2.40 0.65 | 0.15 | 0.00 |
| Br61 | 2.69 | −2.19 −1.36 −0.75 | 0.23 | 0.00 |
| Br29 | 2.71 | −1.09 0.27 2.47 | 0.07 | 0.00 |
| Sc8 | 3.93 | −1.18 −3.75 −0.14 | 0.15 | 0.00 |
| Ho114 | 4.02 | 1.17 3.84 0.03 | 0.09 | 0.00 |
| Br75 | 4.62 | −2.03 0.40 −4.13 | 0.44 | −0.01 |
| Br12 | 4.73 | 2.29 3.33 −2.46 | 0.11 | −0.01 |
| Br84 | 4.75 | −2.26 −3.49 2.30 | 0.11 | 0.00 |
| Gd107 | 4.77 | 0.53 1.94 −4.32 | 0.23 | 6.82 |
| Br34 | 4.78 | −0.19 −4.02 −2.57 | 0.30 | 0.01 |
| Sn104 | 5.65 | −1.20 −1.80 −5.22 | 0.68 | 0.00 |
| Br26 | 5.92 | 1.08 −0.66 −5.78 | 0.47 | −0.01 |
| Br86 | 6.08 | −3.25 −3.00 −4.17 | 0.35 | 0.01 |
| Br85 | 7.95 | −2.31 −1.44 −7.46 | 0.33 | 0.01 |
| Sn99 | 9.06 | −2.39 −1.22 8.65 | 0.64 | 0.00 |
| Gd112 | 10.00 | −1.33 −3.86 −9.13 | 0.41 | −6.82 |

VASP's levels round the last filled one were these, in eV.

```
 spin component 1
 k-point     1 :       0.2300    0.2700   -0.2080
  band No.  band energies     occupation
    511       0.4302      1.00000
    512       0.4968      1.00000
    513       0.5602      1.00000
    514       0.7044      1.00000
    515       0.7771      1.00000
    516       0.8097      1.00000
    517       1.4182      0.00000
    518       3.0417      0.00000
    519       3.0931      0.00000
    520       3.1554      0.00000
    521       3.2173      0.00000
    522       3.2569      0.00000
 spin component 2
 k-point     1 :       0.2300    0.2700   -0.2080
  band No.  band energies     occupation
    511       0.4263      1.00000
    512       0.4984      1.00000
    513       0.5566      1.00000
    514       0.7024      1.00000
    515       0.7795      1.00000
    516       0.8104      1.00000
    517       1.4177      0.00000
    518       3.0411      0.00000
    519       3.0940      0.00000
    520       3.1579      0.00000
    521       3.2188      0.00000
    522       3.2555      0.00000
```

The mean potential at the atoms differs from the perfect cell's so that +0.046 eV is added to each, and the perfect cell's highest filled level, 0.821 eV, is taken away. The shares are from VASP's projections on the atoms.

| Spin | Band | Level (eV) | Filling | Atoms spanned | Largest shares |
|---|---|---|---|---|---|
| up | 516 | 0.04 | 1.00 | 20.2 | Sn103 13%, Sn101 7%, Br80 7% |
| up | 517 | 0.64 | 0.00 | 5 | Sn104 37%, Br86 13%, Br26 12% |
| down | 516 | 0.04 | 1.00 | 19.8 | Sn103 13%, Sn101 8%, Br80 7% |
| down | 517 | 0.64 | 0.00 | 5 | Sn104 37%, Br86 13%, Br26 12% |

VASP's potentials at the atoms were these, in eV.

```
       1 -55.0067       2 -54.9053       3 -54.8712       4 -54.8770       5 -54.8908
       6 -54.8596       7 -54.8896       8 -54.9674       9 -54.9884      10 -68.5105
      11 -68.5805      12 -68.5372      13 -68.5882      14 -68.1664      15 -68.4993
      16 -68.6458      17 -68.5725      18 -68.4523      19 -68.5722      20 -68.2858
      21 -68.5050      22 -68.6267      23 -68.4382      24 -68.5410      25 -68.4877
      26 -69.4846      27 -68.7877      28 -68.7037      29 -68.5397      30 -68.3547
      31 -68.1975      32 -68.3942      33 -68.6223      34 -68.6365      35 -68.6869
      36 -68.3149      37 -69.5927      38 -69.0502      39 -68.6182      40 -68.4077
      41 -68.4991      42 -68.1867      43 -68.4358      44 -68.4936      45 -68.5045
      46 -68.6456      47 -68.2029      48 -68.5629      49 -68.5985      50 -68.7143
      51 -68.4283      52 -68.3589      53 -68.2625      54 -68.5106      55 -68.7297
      56 -68.4944      57 -68.6279      58 -68.2207      59 -68.4455      60 -68.6616
      61 -68.6533      62 -68.4412      63 -68.6076      64 -68.2888      65 -68.8590
      66 -68.7212      67 -68.4265      68 -68.4565      69 -68.1904      70 -68.5005
      71 -68.7517      72 -68.5882      73 -68.4161      74 -68.3621      75 -69.4552
      76 -68.7788      77 -68.6705      78 -68.5049      79 -68.5826      80 -68.1728
      81 -68.3524      82 -68.6151      83 -68.6504      84 -68.5978      85 -69.6043
      86 -69.4677      87 -68.6206      88 -68.6279      89 -68.6490      90 -68.5905
      91 -68.3233      92 -68.6436      93 -68.9207      94 -68.8543      95 -68.5652
      96 -68.3896      97 -68.2626      98-110.8977      99-111.0276     100-110.6820
     101-110.7386     102-110.8500     103-110.7170     104-112.7400     105-110.8244
     106 -51.6812     107 -51.8667     108 -51.5457     109 -51.5728     110 -51.5820
     111 -51.5895     112 -51.8314     113 -51.9122     114 -40.2955     115 -40.2420
     116 -40.2073     117 -40.2841     118 -40.2083     119 -40.3635     120 -40.4134
```

Sn104, 5.6 Å away, lies 1.8 V from the far atoms' median. So the alignment leaves out Br37 and Br85.

The point-charge model gives +0.532 eV for the images. Beyond 6.74 Å the 70 remaining far atoms' potentials differ from the model's by +0.087 V, with a scatter of 0.103 V. So E_corr = 0.532 − (+2)(0.087) = +0.358 eV.

E_defect − E_perfect = −2211.7696 − (−2232.2350) = 20.465 eV.

With the second sampling of k the same atoms gave this.

```
   1 F= -.22117380E+04 E0= -.22117380E+04  d E =-.102121E-19  mag=     0.0000
```

There the difference is −2211.7380 − (−2232.2211) = 20.483 eV. The error bar is √(0.018² + 0.206² + 0.018²), which is rounded to 0.21 eV.

Against the pure elements, with E_F = 0, E_f = 20.465 + (0.358) + (−32.634) − (−11.084) + (+2)(0.943) = 1.16 ± 0.21 eV. It becomes 1.16 + (−6.64) − (−5.98) = 0.50 eV when Br-rich and 1.16 + (−4.74) − (−4.07) = 0.50 eV when Br-poor.

##### Charge +1

VASP printed this energy after each step of the relaxation, in eV, and then these last iterations.

```
   1 F= -.22098199E+04 E0= -.22098132E+04  d E =-.133129E-01  mag=    -1.0005
   1 F= -.22105834E+04 E0= -.22105775E+04  d E =-.221058E+04  mag=     0.0596
   2 F= -.22106563E+04 E0= -.22106501E+04  d E =-.221066E+04  mag=     0.1330
   3 F= -.22106754E+04 E0= -.22106693E+04  d E =-.221068E+04  mag=     0.1494
   4 F= -.22106836E+04 E0= -.22106780E+04  d E =-.221068E+04  mag=    -0.8747
   5 F= -.22106955E+04 E0= -.22106898E+04  d E =-.221070E+04  mag=     0.9356
   6 F= -.22106943E+04 E0= -.22106885E+04  d E =-.221069E+04  mag=    -0.4980
   7 F= -.22106742E+04 E0= -.22106685E+04  d E =-.221067E+04  mag=    -0.9084
   8 F= -.22106986E+04 E0= -.22106930E+04  d E =-.221070E+04  mag=    -0.9214
   9 F= -.22106963E+04 E0= -.22106907E+04  d E =-.221070E+04  mag=    -0.9937
  10 F= -.22106988E+04 E0= -.22106932E+04  d E =-.221070E+04  mag=    -0.9933
  11 F= -.22106981E+04 E0= -.22106925E+04  d E =-.221070E+04  mag=    -1.0432
  12 F= -.22106988E+04 E0= -.22106931E+04  d E =-.221070E+04  mag=    -1.0668
   1 F= -.22106990E+04 E0= -.22106934E+04  d E =-.112628E-01  mag=    -1.0000

       N       E                     dE             d eps       ncg     rms          rms(c)
...
DAV:   7    -0.221070897253E+04   -0.24536E-02   -0.12461E-01  4170   0.101E+00    0.172E+00
DAV:   8    -0.221070649585E+04    0.24767E-02   -0.26126E-02  4185   0.617E-01    0.149E+00
DAV:   9    -0.221070315279E+04    0.33431E-02   -0.11382E-02  3810   0.453E-01    0.112E+00
DAV:  10    -0.221069975392E+04    0.33989E-02   -0.14646E-02  3930   0.354E-01    0.878E-01
DAV:  11    -0.221069926960E+04    0.48432E-03   -0.74584E-03  3630   0.285E-01    0.535E-01
DAV:  12    -0.221069903137E+04    0.23823E-03   -0.19946E-03  2400   0.210E-01
   1 F= -.22106990E+04 E0= -.22106934E+04  d E =-.112628E-01  mag=    -1.0000

  free  energy   TOTEN  =     -2210.69903137 eV
  energy  without entropy=    -2210.68776858  energy(sigma->0) =    -2210.69339997
```

It started from the perfect crystal's positions, with the bonds round one or two ions bent to hold the extra charge, slightly shaken. In 14 steps F fell by 0.88 eV, E0 ended at −2210.6934 eV, and the largest force ended at 0.082 eV/Å. The cell's moment is −1.00 μB, against 0.00 without the defect. The relaxation and the second sampling of k took 77 min of wall time on 60 CPU cores.

Its atoms are Sc 1 to 9, Br 10 to 97, Sn 98 to 105, Gd 106 to 113 and Ho 114 to 120. These are the relaxed atoms nearest to the defect, and any others that moved far, with the moments that VASP found in their spheres.

| Atom | From the defect (Å) | Offset x, y, z (Å) | Moved (Å) | Moment (μB) |
|---|---|---|---|---|
| Sc5 (the defect's) | 0.00 | 0.00 0.00 0.00 | 0.02 | 0.00 |
| Br23 | 2.66 | 1.08 −0.17 −2.42 | 0.13 | −0.02 |
| Br35 | 2.67 | 0.97 −2.40 0.64 | 0.12 | 0.00 |
| Br24 | 2.67 | 2.16 1.33 0.81 | 0.14 | 0.00 |
| Br29 | 2.68 | −1.07 0.32 2.43 | 0.09 | 0.00 |
| Br61 | 2.69 | −2.13 −1.40 −0.84 | 0.10 | 0.00 |
| Br28 | 2.69 | −1.04 2.36 −0.76 | 0.12 | 0.00 |
| Sc8 | 3.99 | −1.20 −3.80 −0.06 | 0.04 | 0.00 |
| Ho114 | 4.03 | 1.22 3.84 0.02 | 0.07 | 0.00 |
| Br84 | 4.70 | −2.28 −3.40 2.32 | 0.01 | 0.00 |
| Br75 | 4.73 | −2.15 0.81 −4.13 | 0.04 | −0.04 |
| Br12 | 4.75 | 2.28 3.35 −2.49 | 0.03 | −0.02 |
| Br68 | 4.80 | −4.50 1.46 0.83 | 0.01 | 0.00 |
| Gd107 | 4.82 | 0.40 2.02 −4.36 | 0.05 | 6.82 |

VASP's levels round the last filled one were these, in eV.

```
 spin component 1
 k-point     1 :       0.2300    0.2700   -0.2080
  band No.  band energies     occupation
    511       0.4726      1.00000
    512       0.5000      1.00000
    513       0.5963      1.00000
    514       0.7394      0.99999
    515       0.7644      0.99402
    516       0.7968      0.58872
    517       0.8029      0.41727
    518       3.0148      0.00000
    519       3.0904      0.00000
    520       3.1522      0.00000
    521       3.1866      0.00000
    522       3.2079      0.00000
 spin component 2
 k-point     1 :       0.2300    0.2700   -0.2080
  band No.  band energies     occupation
    512       0.4489      1.00000
    513       0.5398      1.00000
    514       0.6836      1.00000
    515       0.7077      1.00000
    516       0.7308      1.00000
    517       0.7378      0.99999
    518       3.0144      0.00000
    519       3.0904      0.00000
    520       3.1535      0.00000
    521       3.1863      0.00000
    522       3.2078      0.00000
    523       3.2448      0.00000
```

The mean potential at the atoms differs from the perfect cell's so that +0.030 eV is added to each, and the perfect cell's highest filled level, 0.821 eV, is taken away. The shares are from VASP's projections on the atoms.

| Spin | Band | Level (eV) | Filling | Atoms spanned | Largest shares |
|---|---|---|---|---|---|
| up | 516 | 0.01 | 0.59 | 29.2 | Sn100 8%, Sn103 7%, Sn102 6% |
| up | 517 | 0.01 | 0.42 | 27.9 | Sn104 9%, Sn99 8%, Sn98 5% |
| down | 517 | −0.05 | 1.00 | 27.8 | Sn103 9%, Sn100 7%, Sn101 6% |
| down | 518 | 2.22 | 0.00 | 7.8 | Sc8 23%, Sc9 16%, Sc5 16% |

The orbital that holds the hole, or part of it, spans 29.2 atoms and lies near the valence band's edge, so the hole has gone to the band. From this start the defect doesn't localise that carrier, so this isn't counted as a charge state of its own. The carrier is taken as free, which leaves out any weaker binding.

##### Charge 0

VASP printed this energy after each step of the relaxation, in eV, and then these last iterations.

```
   1 F= -.22098525E+04 E0= -.22098525E+04  d E =-.822114E-37  mag=     0.0000
   1 F= -.22098716E+04 E0= -.22098716E+04  d E =-.220987E+04  mag=     0.0000
   2 F= -.22098768E+04 E0= -.22098768E+04  d E =-.220988E+04  mag=     0.0000
   3 F= -.22098761E+04 E0= -.22098761E+04  d E =-.220988E+04  mag=     0.0000
   4 F= -.22098779E+04 E0= -.22098779E+04  d E =-.220988E+04  mag=     0.0000
   5 F= -.22098789E+04 E0= -.22098789E+04  d E =-.220988E+04  mag=     0.0000
   6 F= -.22098787E+04 E0= -.22098787E+04  d E =-.220988E+04  mag=     0.0000
   7 F= -.22098783E+04 E0= -.22098783E+04  d E =-.220988E+04  mag=     0.0000
   8 F= -.22098757E+04 E0= -.22098757E+04  d E =-.220988E+04  mag=     0.0000
   9 F= -.22098737E+04 E0= -.22098737E+04  d E =-.220987E+04  mag=     0.0000
  10 F= -.22098771E+04 E0= -.22098771E+04  d E =-.220988E+04  mag=     0.0000
  11 F= -.22098763E+04 E0= -.22098763E+04  d E =-.220988E+04  mag=     0.0000
  12 F= -.22098767E+04 E0= -.22098767E+04  d E =-.220988E+04  mag=     0.0000
   1 F= -.22098769E+04 E0= -.22098769E+04  d E =-.472176E-21  mag=     0.0000

       N       E                     dE             d eps       ncg     rms          rms(c)
DAV:   1    -0.220987686165E+04   -0.22099E+04   -0.12751E-03  1935   0.307E-01    0.737E-02
DAV:   2    -0.220987692477E+04   -0.63125E-04   -0.81528E-04  1710   0.164E-01    0.510E-02
DAV:   3    -0.220987694398E+04   -0.19207E-04   -0.30979E-04  1395   0.158E-01    0.384E-02
DAV:   4    -0.220987694999E+04   -0.60135E-05   -0.19987E-04  1350   0.114E-01
   1 F= -.22098769E+04 E0= -.22098769E+04  d E =-.472176E-21  mag=     0.0000

  free  energy   TOTEN  =     -2209.87694999 eV
  energy  without entropy=    -2209.87694999  energy(sigma->0) =    -2209.87694999
```

At this charge every ion could keep its nominal one. It started from PET-OMat's structure, slightly shaken. In 14 steps F fell by 0.02 eV, E0 ended at −2209.8769 eV, and the largest force ended at 0.121 eV/Å. The cell's moment is 0.00 μB, against 0.00 without the defect. The relaxation and the second sampling of k took 90 min of wall time on 60 CPU cores.

Its atoms are Sc 1 to 9, Br 10 to 97, Sn 98 to 105, Gd 106 to 113 and Ho 114 to 120. These are the relaxed atoms nearest to the defect, and any others that moved far, with the moments that VASP found in their spheres.

| Atom | From the defect (Å) | Offset x, y, z (Å) | Moved (Å) | Moment (μB) |
|---|---|---|---|---|
| Sc5 (the defect's) | 0.00 | 0.00 0.00 0.00 | 0.02 | 0.00 |
| Br23 | 2.64 | 1.10 −0.16 −2.40 | 0.13 | −0.01 |
| Br24 | 2.67 | 2.16 1.33 0.83 | 0.14 | 0.00 |
| Br29 | 2.68 | −1.07 0.31 2.43 | 0.09 | 0.00 |
| Br28 | 2.68 | −1.05 2.35 −0.73 | 0.12 | 0.00 |
| Br35 | 2.68 | 0.98 −2.40 0.66 | 0.13 | 0.00 |
| Br61 | 2.68 | −2.13 −1.41 −0.83 | 0.11 | 0.00 |
| Sc8 | 3.99 | −1.18 −3.81 −0.04 | 0.05 | 0.00 |
| Ho114 | 4.03 | 1.22 3.84 0.03 | 0.06 | 0.00 |
| Br84 | 4.71 | −2.28 −3.40 2.32 | 0.02 | 0.00 |
| Br75 | 4.71 | −2.15 0.82 −4.11 | 0.02 | −0.02 |
| Br12 | 4.72 | 2.27 3.33 −2.46 | 0.04 | −0.01 |
| Br68 | 4.81 | −4.50 1.45 0.84 | 0.01 | 0.00 |
| Gd107 | 4.83 | 0.40 2.02 −4.37 | 0.03 | 6.82 |

VASP's levels round the last filled one were these, in eV.

```
 spin component 1
 k-point     1 :       0.2300    0.2700   -0.2080
  band No.  band energies     occupation
    512       0.5158      1.00000
    513       0.6083      1.00000
    514       0.7538      1.00000
    515       0.7827      1.00000
    516       0.7977      1.00000
    517       0.8091      1.00000
    518       2.9595      0.00000
    519       3.0328      0.00000
    520       3.1175      0.00000
    521       3.1289      0.00000
    522       3.1488      0.00000
    523       3.1984      0.00000
 spin component 2
 k-point     1 :       0.2300    0.2700   -0.2080
  band No.  band energies     occupation
    512       0.5160      1.00000
    513       0.6080      1.00000
    514       0.7536      1.00000
    515       0.7826      1.00000
    516       0.7977      1.00000
    517       0.8089      1.00000
    518       2.9594      0.00000
    519       3.0329      0.00000
    520       3.1189      0.00000
    521       3.1294      0.00000
    522       3.1489      0.00000
    523       3.1984      0.00000
```

The mean potential at the atoms differs from the perfect cell's so that +0.011 eV is added to each, and the perfect cell's highest filled level, 0.821 eV, is taken away. The shares are from VASP's projections on the atoms.

| Spin | Band | Level (eV) | Filling | Atoms spanned | Largest shares |
|---|---|---|---|---|---|
| up | 517 | 0.00 | 1.00 | 26.9 | Sn104 9%, Sn99 8%, Sn98 6% |
| up | 518 | 2.15 | 0.00 | 8.4 | Sc8 21%, Sc9 17%, Sc5 14% |
| down | 517 | 0.00 | 1.00 | 27.5 | Sn104 9%, Sn99 8%, Sn98 6% |
| down | 518 | 2.15 | 0.00 | 8.4 | Sc8 21%, Sc9 17%, Sc5 14% |

E_defect − E_perfect = −2209.8769 − (−2232.2350) = 22.358 eV.

With the second sampling of k the same atoms gave this.

```
   1 F= -.22098632E+04 E0= -.22098632E+04  d E =-.587037E-18  mag=    -0.0000
```

There the difference is −2209.8632 − (−2232.2211) = 22.358 eV. The error bar is √(0.000² + 0.008²), which is rounded to 0.01 eV.

Against the pure elements, with E_F = 0, E_f = 22.358 + (−32.634) − (−11.084) = 0.81 ± 0.01 eV. It becomes 0.81 + (−6.64) − (−5.98) = 0.14 eV when Br-rich and 0.81 + (−4.74) − (−4.07) = 0.14 eV when Br-poor.

##### Charge −1

VASP printed this energy after each step of the relaxation, in eV, and then these last iterations.

```
   1 F= -.22061984E+04 E0= -.22061982E+04  d E =-.320436E-03  mag=     0.9993
   1 F= -.22068105E+04 E0= -.22068100E+04  d E =-.220681E+04  mag=     1.0001
   2 F= -.22068919E+04 E0= -.22068911E+04  d E =-.220689E+04  mag=     1.0064
   3 F= -.22069007E+04 E0= -.22069000E+04  d E =-.220690E+04  mag=     1.0020
   4 F= -.22069061E+04 E0= -.22069054E+04  d E =-.220691E+04  mag=     0.9934
   5 F= -.22068902E+04 E0= -.22068892E+04  d E =-.220689E+04  mag=     0.9941
   6 F= -.22069090E+04 E0= -.22069082E+04  d E =-.220691E+04  mag=     0.9982
   7 F= -.22069091E+04 E0= -.22069083E+04  d E =-.220691E+04  mag=     0.9999
   8 F= -.22069115E+04 E0= -.22069106E+04  d E =-.220691E+04  mag=     1.0005
   9 F= -.22069109E+04 E0= -.22069101E+04  d E =-.220691E+04  mag=     0.9989
  10 F= -.22069119E+04 E0= -.22069111E+04  d E =-.220691E+04  mag=     0.9994
  11 F= -.22069117E+04 E0= -.22069109E+04  d E =-.220691E+04  mag=     1.0002
  12 F= -.22069122E+04 E0= -.22069113E+04  d E =-.220691E+04  mag=     0.9995
  13 F= -.22069110E+04 E0= -.22069102E+04  d E =-.220691E+04  mag=     0.9995
   1 F= -.22069105E+04 E0= -.22069097E+04  d E =-.162257E-02  mag=     1.0000

       N       E                     dE             d eps       ncg     rms          rms(c)
...
DAV:   7    -0.220691399653E+04    0.89999E-02   -0.53199E-02  4260   0.576E-01    0.701E-01
DAV:   8    -0.220691310601E+04    0.89052E-03   -0.13409E-02  4230   0.419E-01    0.658E-01
DAV:   9    -0.220691224325E+04    0.86276E-03   -0.34606E-03  3195   0.262E-01    0.560E-01
DAV:  10    -0.220691146694E+04    0.77631E-03   -0.99724E-04  1830   0.186E-01    0.350E-01
DAV:  11    -0.220691070740E+04    0.75954E-03   -0.36956E-03  2835   0.203E-01    0.188E-01
DAV:  12    -0.220691052949E+04    0.17791E-03   -0.68508E-04  1395   0.179E-01
   1 F= -.22069105E+04 E0= -.22069097E+04  d E =-.162257E-02  mag=     1.0000

  free  energy   TOTEN  =     -2206.91052949 eV
  energy  without entropy=    -2206.90890692  energy(sigma->0) =    -2206.90971821
```

It started from the perfect crystal's positions, with the bonds round one or two ions bent to hold the extra charge, slightly shaken. In 15 steps F fell by 0.71 eV, E0 ended at −2206.9097 eV, and the largest force ended at 0.073 eV/Å. The cell's moment is 1.00 μB, against 0.00 without the defect. The relaxation and the second sampling of k took 102 min of wall time on 60 CPU cores.

Its atoms are Sc 1 to 9, Br 10 to 97, Sn 98 to 105, Gd 106 to 113 and Ho 114 to 120. These are the relaxed atoms nearest to the defect, and any others that moved far, with the moments that VASP found in their spheres.

| Atom | From the defect (Å) | Offset x, y, z (Å) | Moved (Å) | Moment (μB) |
|---|---|---|---|---|
| Sc5 (the defect's) | 0.00 | 0.00 0.00 0.00 | 0.04 | 0.10 |
| Br23 | 2.66 | 1.10 −0.13 −2.41 | 0.09 | −0.01 |
| Br35 | 2.66 | 0.99 −2.37 0.68 | 0.12 | 0.00 |
| Br61 | 2.68 | −2.16 −1.35 −0.84 | 0.11 | 0.00 |
| Br24 | 2.69 | 2.15 1.38 0.84 | 0.13 | 0.00 |
| Br29 | 2.70 | −1.09 0.36 2.44 | 0.10 | 0.00 |
| Br28 | 2.72 | −1.05 2.39 −0.73 | 0.12 | 0.00 |
| Sc8 | 3.93 | −1.20 −3.75 −0.04 | 0.07 | 0.14 |
| Ho114 | 4.05 | 1.20 3.87 0.04 | 0.08 | 0.01 |
| Br84 | 4.71 | −2.31 −3.36 2.35 | 0.01 | 0.00 |
| Br75 | 4.72 | −2.17 0.86 −4.10 | 0.03 | −0.02 |
| Br12 | 4.76 | 2.26 3.39 −2.46 | 0.03 | −0.01 |
| Gd107 | 4.82 | 0.38 2.06 −4.34 | 0.04 | 6.82 |
| Br68 | 4.83 | −4.52 1.49 0.85 | 0.02 | 0.00 |

VASP's levels round the last filled one were these, in eV.

```
 spin component 1
 k-point     1 :       0.2300    0.2700   -0.2080
  band No.  band energies     occupation
    513       0.5635      1.00000
    514       0.7091      1.00000
    515       0.7374      1.00000
    516       0.7513      1.00000
    517       0.7642      1.00000
    518       2.9775      0.97555
    519       3.0332      0.02445
    520       3.1302      0.00000
    521       3.1547      0.00000
    522       3.2563      0.00000
    523       3.3101      0.00000
    524       3.4026      0.00000
 spin component 2
 k-point     1 :       0.2300    0.2700   -0.2080
  band No.  band energies     occupation
    512       0.4733      1.00000
    513       0.5634      1.00000
    514       0.7088      1.00000
    515       0.7376      1.00000
    516       0.7513      1.00000
    517       0.7645      1.00000
    518       3.1908      0.00000
    519       3.2803      0.00000
    520       3.3013      0.00000
    521       3.3376      0.00000
    522       3.3543      0.00000
    523       3.4445      0.00000
```

The mean potential at the atoms differs from the perfect cell's so that −0.008 eV is added to each, and the perfect cell's highest filled level, 0.821 eV, is taken away. The shares are from VASP's projections on the atoms.

| Spin | Band | Level (eV) | Filling | Atoms spanned | Largest shares |
|---|---|---|---|---|---|
| up | 518 | 2.15 | 0.98 | 11.2 | Sc8 16%, Sc5 12%, Sc9 10% |
| up | 519 | 2.20 | 0.02 | 10.2 | Sc1 14%, Sc6 14%, Sc2 13% |
| down | 517 | −0.07 | 1.00 | 27 | Sn104 10%, Sn99 7%, Sn105 5% |
| down | 518 | 2.36 | 0.00 | 7.3 | Sc1 21%, Sc2 20%, Sc6 16% |

The orbital that holds the electron, or part of it, spans 11.2 atoms and lies near the conduction band's edge, so the electron has gone to the band. From this start the defect doesn't localise that carrier, so this isn't counted as a charge state of its own. The carrier is taken as free, which leaves out any weaker binding.

##### Its transition levels

Of these states, that at 0 is lowest for every Fermi level in the gap.

#### The Sc-on-Sn antisite, on site Sn1

##### Charge +1

VASP printed this energy after each step of the relaxation, in eV, and then these last iterations.

```
   1 F= -.22233831E+04 E0= -.22233831E+04  d E =-.346133E-29  mag=     0.0000
   1 F= -.22243713E+04 E0= -.22243713E+04  d E =-.222437E+04  mag=    -0.0000
   2 F= -.22244777E+04 E0= -.22244777E+04  d E =-.222448E+04  mag=     0.0000
   3 F= -.22245428E+04 E0= -.22245428E+04  d E =-.222454E+04  mag=     0.0000
   4 F= -.22245483E+04 E0= -.22245483E+04  d E =-.222455E+04  mag=     0.0000
   5 F= -.22245575E+04 E0= -.22245575E+04  d E =-.222456E+04  mag=     0.0000
   6 F= -.22245613E+04 E0= -.22245613E+04  d E =-.222456E+04  mag=     0.0000
   7 F= -.22245634E+04 E0= -.22245634E+04  d E =-.222456E+04  mag=     0.0000
   8 F= -.22245652E+04 E0= -.22245652E+04  d E =-.222457E+04  mag=     0.0000
   9 F= -.22245666E+04 E0= -.22245666E+04  d E =-.222457E+04  mag=     0.0000
  10 F= -.22245643E+04 E0= -.22245643E+04  d E =-.222456E+04  mag=     0.0000
  11 F= -.22245669E+04 E0= -.22245669E+04  d E =-.222457E+04  mag=     0.0000
  12 F= -.22245648E+04 E0= -.22245648E+04  d E =-.222456E+04  mag=     0.0000
  13 F= -.22245682E+04 E0= -.22245682E+04  d E =-.222457E+04  mag=     0.0000
  14 F= -.22245677E+04 E0= -.22245677E+04  d E =-.222457E+04  mag=     0.0000
   1 F= -.22245687E+04 E0= -.22245687E+04  d E =-.277834E-32  mag=     0.0000

       N       E                     dE             d eps       ncg     rms          rms(c)
...
DAV:   6    -0.222457310325E+04    0.72819E-03   -0.35821E-02  4140   0.549E-01    0.842E-01
DAV:   7    -0.222457157297E+04    0.15303E-02   -0.65198E-03  3375   0.378E-01    0.710E-01
DAV:   8    -0.222457030659E+04    0.12664E-02   -0.24567E-03  2160   0.267E-01    0.420E-01
DAV:   9    -0.222456889639E+04    0.14102E-02   -0.82921E-03  3615   0.264E-01    0.232E-01
DAV:  10    -0.222456887878E+04    0.17603E-04   -0.36165E-03  2910   0.243E-01    0.219E-01
DAV:  11    -0.222456869242E+04    0.18637E-03   -0.63142E-04  1620   0.215E-01
   1 F= -.22245687E+04 E0= -.22245687E+04  d E =-.277834E-32  mag=     0.0000

  free  energy   TOTEN  =     -2224.56869242 eV
  energy  without entropy=    -2224.56869242  energy(sigma->0) =    -2224.56869242
```

At this charge every ion could keep its nominal one. It started from the perfect crystal's positions, slightly shaken. In 16 steps F fell by 1.19 eV, E0 ended at −2224.5687 eV, and the largest force ended at 0.062 eV/Å. The cell's moment is 0.00 μB, against 0.00 without the defect. The relaxation and the second sampling of k took 80 min of wall time on 60 CPU cores.

Its atoms are Sc 1 to 9, Br 10 to 97, Sn 98 to 104, Gd 105 to 112 and Ho 113 to 120. These are the relaxed atoms nearest to the defect, and any others that moved far, with the moments that VASP found in their spheres.

| Atom | From the defect (Å) | Offset x, y, z (Å) | Moved (Å) | Moment (μB) |
|---|---|---|---|---|
| Sc5 (the defect's) | 0.00 | 0.00 0.00 0.00 | 0.24 | 0.00 |
| Br20 | 2.63 | −2.26 −1.18 0.65 | 0.29 | −0.01 |
| Br53 | 2.63 | −1.12 2.31 0.59 | 0.34 | 0.01 |
| Br19 | 2.68 | −1.14 0.32 −2.41 | 0.02 | −0.01 |
| Br15 | 2.72 | 0.98 −2.22 −1.21 | 0.21 | −0.02 |
| Br48 | 2.73 | 2.10 1.34 −1.13 | 0.28 | 0.01 |
| Br12 | 3.11 | 0.82 −2.10 2.14 | 0.38 | −0.01 |
| Br45 | 3.34 | 1.98 1.49 2.25 | 0.24 | 0.01 |
| Gd106 | 3.92 | −1.00 −3.77 0.35 | 0.04 | 6.82 |
| Gd108 | 4.05 | 1.35 3.80 0.40 | 0.06 | −6.82 |
| Br39 | 4.23 | −1.23 0.59 4.01 | 0.18 | 0.00 |
| Sn100 | 4.52 | 1.12 1.84 −3.98 | 0.16 | 0.00 |
| Gd105 | 4.54 | −0.27 −1.96 −4.08 | 0.12 | 6.82 |
| Br64 | 4.59 | 4.31 −1.40 0.74 | 0.02 | −0.02 |

These pairs are much closer than any of their kind in the perfect crystal: Sc–Gd at 3.92 Å.

VASP's levels round the last filled one were these, in eV.

```
 spin component 1
 k-point     1 :       0.2300    0.2700   -0.2080
  band No.  band energies     occupation
    509       0.4281      1.00000
    510       0.5073      1.00000
    511       0.5611      1.00000
    512       0.7051      1.00000
    513       0.7552      1.00000
    514       0.7853      1.00000
    515       3.0022      0.00000
    516       3.0510      0.00000
    517       3.0771      0.00000
    518       3.1120      0.00000
    519       3.1264      0.00000
    520       3.1545      0.00000
 spin component 2
 k-point     1 :       0.2300    0.2700   -0.2080
  band No.  band energies     occupation
    509       0.4302      1.00000
    510       0.5067      1.00000
    511       0.5657      1.00000
    512       0.7056      1.00000
    513       0.7533      1.00000
    514       0.7847      1.00000
    515       3.0022      0.00000
    516       3.0514      0.00000
    517       3.0835      0.00000
    518       3.1119      0.00000
    519       3.1375      0.00000
    520       3.1546      0.00000
```

The mean potential at the atoms differs from the perfect cell's so that +0.043 eV is added to each, and the perfect cell's highest filled level, 0.821 eV, is taken away. The shares are from VASP's projections on the atoms.

| Spin | Band | Level (eV) | Filling | Atoms spanned | Largest shares |
|---|---|---|---|---|---|
| up | 514 | 0.01 | 1.00 | 22.2 | Sn104 11%, Sn101 9%, Sn102 6% |
| up | 515 | 2.22 | 0.00 | 10.5 | Sc4 15%, Sc3 14%, Sc2 13% |
| down | 514 | 0.01 | 1.00 | 22.2 | Sn104 12%, Sn101 9%, Br58 6% |
| down | 515 | 2.22 | 0.00 | 10.4 | Sc4 15%, Sc3 14%, Sc2 13% |

VASP's potentials at the atoms were these, in eV.

```
       1 -55.0088       2 -55.0156       3 -55.0121       4 -54.9881       5 -55.3099
       6 -54.9513       7 -54.9172       8 -54.9875       9 -54.9360      10 -68.7284
      11 -68.7005      12 -68.8793      13 -68.7754      14 -68.3046      15 -68.9155
      16 -68.8037      17 -68.7529      18 -68.6293      19 -68.7985      20 -68.6183
      21 -68.5720      22 -68.6948      23 -68.5832      24 -68.6658      25 -68.2840
      26 -68.6279      27 -68.9131      28 -68.8197      29 -68.5853      30 -68.4104
      31 -68.2553      32 -68.4932      33 -68.7575      34 -68.6001      35 -68.7271
      36 -68.2626      37 -68.4504      38 -68.7462      39 -68.7376      40 -68.5548
      41 -68.6103      42 -68.2758      43 -68.6778      44 -68.6234      45 -68.7553
      46 -68.7040      47 -68.3764      48 -68.9554      49 -68.7161      50 -68.9022
      51 -68.6058      52 -68.4842      53 -68.6489      54 -68.5411      55 -68.7289
      56 -68.5013      57 -68.6885      58 -68.2034      59 -68.3951      60 -68.6905
      61 -68.7528      62 -68.4952      63 -68.5441      64 -68.2366      65 -68.6559
      66 -68.7562      67 -68.5015      68 -68.5777      69 -68.2271      70 -68.5815
      71 -68.8077      72 -68.6894      73 -68.5217      74 -68.4916      75 -68.2694
      76 -68.5040      77 -68.6809      78 -68.6422      79 -68.7196      80 -68.2232
      81 -68.4877      82 -68.7202      83 -68.6851      84 -68.5364      85 -68.6190
      86 -68.2706      87 -68.5075      88 -68.5821      89 -68.5636      90 -68.7600
      91 -68.2283      92 -68.5534      93 -68.7017      94 -68.8259      95 -68.5104
      96 -68.4016      97 -68.2079      98-110.8199      99-110.8656     100-110.9734
     101-110.7423     102-110.7744     103-110.8508     104-110.7632     105 -51.7291
     106 -51.8342     107 -51.6916     108 -51.8146     109 -51.5992     110 -51.6090
     111 -51.6332     112 -51.6191     113 -40.4230     114 -40.4100     115 -40.3793
     116 -40.3480     117 -40.3138     118 -40.3285     119 -40.3157     120 -40.3348
```

The point-charge model gives +0.133 eV for the images. Beyond 6.74 Å the 75 far atoms' potentials differ from the model's by +0.044 V, with a scatter of 0.027 V. So E_corr = 0.133 − (+1)(0.044) = +0.089 eV.

E_defect − E_perfect = −2224.5687 − (−2232.2350) = 7.666 eV.

With the second sampling of k the same atoms gave this.

```
   1 F= -.22245542E+04 E0= -.22245542E+04  d E =-.123112E-32  mag=     0.0000
```

There the difference is −2224.5542 − (−2232.2211) = 7.667 eV. The error bar is √(0.001² + 0.027² + 0.006²), which is rounded to 0.03 eV.

Against the pure elements, with E_F = 0, E_f = 7.666 + (0.089) − (−11.084) + (−24.338) + (+1)(0.943) = −4.56 ± 0.03 eV. It becomes −4.56 − (−5.98) + (−1.24) = 0.18 eV when Br-rich and −4.56 − (−4.07) + (0.02) = −0.46 eV when Br-poor.

##### Charge 0

VASP printed this energy after each step of the relaxation, in eV, and then these last iterations.

```
   1 F= -.22213322E+04 E0= -.22213266E+04  d E =-.112052E-01  mag=     0.0611
   1 F= -.22214957E+04 E0= -.22214902E+04  d E =-.222150E+04  mag=    -0.4214
   2 F= -.22215357E+04 E0= -.22215303E+04  d E =-.222154E+04  mag=    -0.5822
   1 F= -.22215516E+04 E0= -.22215474E+04  d E =-.848830E-02  mag=     1.0000
   1 F= -.22215570E+04 E0= -.22215541E+04  d E =-.574581E-02  mag=     1.0002
   1 F= -.22215635E+04 E0= -.22215605E+04  d E =-.593513E-02  mag=     1.0000
   1 F= -.22215545E+04 E0= -.22215515E+04  d E =-.607408E-02  mag=     1.0000
   1 F= -.22215655E+04 E0= -.22215625E+04  d E =-.595944E-02  mag=     1.0010
   1 F= -.22215383E+04 E0= -.22215359E+04  d E =-.473771E-02  mag=     0.9951
   1 F= -.22215659E+04 E0= -.22215633E+04  d E =-.520336E-02  mag=     0.9999
   1 F= -.22215686E+04 E0= -.22215665E+04  d E =-.430357E-02  mag=     1.0000
   1 F= -.22215477E+04 E0= -.22215451E+04  d E =-.520918E-02  mag=     1.0008
   1 F= -.22215632E+04 E0= -.22215607E+04  d E =-.505945E-02  mag=     1.0000

       N       E                     dE             d eps       ncg     rms          rms(c)
...
DAV:  13    -0.222156575046E+04    0.16614E-02   -0.79068E-02  3960   0.637E-01    0.842E-01
DAV:  14    -0.222156458091E+04    0.11696E-02   -0.20244E-02  3465   0.486E-01    0.527E-01
DAV:  15    -0.222156337280E+04    0.12081E-02   -0.97703E-03  3105   0.323E-01    0.357E-01
DAV:  16    -0.222156298570E+04    0.38710E-03   -0.71247E-03  3135   0.291E-01    0.196E-01
DAV:  17    -0.222156317220E+04   -0.18650E-03   -0.36883E-03  2505   0.263E-01    0.193E-01
DAV:  18    -0.222156323680E+04   -0.64607E-04   -0.11079E-03  1395   0.222E-01
   1 F= -.22215632E+04 E0= -.22215607E+04  d E =-.505945E-02  mag=     1.0000

  free  energy   TOTEN  =     -2221.56323680 eV
  energy  without entropy=    -2221.55817735  energy(sigma->0) =    -2221.56070708
```

It started from PET-OMat's structure, with the bonds round one or two ions bent to hold the extra charge, slightly shaken. In 13 steps F fell by 0.23 eV, E0 ended at −2221.5607 eV, and the largest force ended at 0.121 eV/Å. The cell's moment is 1.00 μB, against 0.00 without the defect. The relaxation and the second sampling of k took 230 min of wall time on 60 CPU cores.

Its atoms are Sc 1 to 9, Br 10 to 97, Sn 98 to 104, Gd 105 to 112 and Ho 113 to 120. These are the relaxed atoms nearest to the defect, and any others that moved far, with the moments that VASP found in their spheres.

| Atom | From the defect (Å) | Offset x, y, z (Å) | Moved (Å) | Moment (μB) |
|---|---|---|---|---|
| Sc5 (the defect's) | 0.00 | 0.00 0.00 0.00 | 0.20 | 0.07 |
| Br20 | 2.64 | −2.29 −1.18 0.58 | 0.29 | −0.01 |
| Br53 | 2.65 | −1.15 2.32 0.52 | 0.33 | 0.01 |
| Br19 | 2.73 | −1.15 0.32 −2.45 | 0.05 | −0.01 |
| Br15 | 2.74 | 0.95 −2.22 −1.27 | 0.20 | −0.02 |
| Br48 | 2.75 | 2.07 1.36 −1.20 | 0.27 | 0.01 |
| Br12 | 3.06 | 0.79 −2.10 2.07 | 0.38 | −0.01 |
| Br45 | 3.26 | 1.93 1.49 2.16 | 0.26 | 0.01 |
| Gd106 | 3.91 | −1.03 −3.76 0.28 | 0.05 | 6.82 |
| Gd108 | 4.04 | 1.31 3.80 0.34 | 0.06 | −6.82 |
| Br39 | 4.17 | −1.26 0.59 3.93 | 0.16 | 0.00 |
| Sn100 | 4.56 | 1.07 1.84 −4.03 | 0.15 | 0.00 |
| Br64 | 4.56 | 4.28 −1.41 0.67 | 0.04 | −0.02 |
| Gd105 | 4.59 | −0.31 −1.95 −4.15 | 0.13 | 6.82 |

These pairs are much closer than any of their kind in the perfect crystal: Sc–Gd at 3.91 Å.

VASP's levels round the last filled one were these, in eV.

```
 spin component 1
 k-point     1 :       0.2300    0.2700   -0.2080
  band No.  band energies     occupation
    510       0.4704      1.00000
    511       0.5255      1.00000
    512       0.6759      1.00000
    513       0.7057      1.00000
    514       0.7364      1.00000
    515       3.0015      0.90113
    516       3.0385      0.09246
    517       3.0550      0.00641
    518       3.1454      0.00000
    519       3.1627      0.00000
    520       3.1713      0.00000
    521       3.2586      0.00000
 spin component 2
 k-point     1 :       0.2300    0.2700   -0.2080
  band No.  band energies     occupation
    509       0.3945      1.00000
    510       0.4697      1.00000
    511       0.5298      1.00000
    512       0.6764      1.00000
    513       0.7045      1.00000
    514       0.7361      1.00000
    515       3.2157      0.00000
    516       3.2266      0.00000
    517       3.2572      0.00000
    518       3.2838      0.00000
    519       3.3147      0.00000
    520       3.3500      0.00000
```

The mean potential at the atoms differs from the perfect cell's so that +0.022 eV is added to each, and the perfect cell's highest filled level, 0.821 eV, is taken away. The shares are from VASP's projections on the atoms.

| Spin | Band | Level (eV) | Filling | Atoms spanned | Largest shares |
|---|---|---|---|---|---|
| up | 515 | 2.20 | 0.90 | 10.5 | Sc4 14%, Sc3 14%, Sc2 13% |
| up | 516 | 2.24 | 0.09 | 1.9 | Sc5 73%, Sc2 4%, Sc1 4% |
| down | 514 | −0.06 | 1.00 | 21.4 | Sn104 13%, Sn102 7%, Br58 7% |
| down | 515 | 2.42 | 0.00 | 8.2 | Sc6 22%, Sc7 21%, Sc5 9% |

The orbital that holds the electron, or part of it, spans 10.5 atoms and lies near the conduction band's edge, so the electron has gone to the band. From this start the defect doesn't localise that carrier, so this isn't counted as a charge state of its own. The carrier is taken as free, which leaves out any weaker binding.

##### Its transition levels

Only charge +1 counts as a state of its own, so no level is found.

#### The Sn vacancy, on site Sn1

##### Charge +1

VASP printed this energy after each step of the relaxation, in eV, and then these last iterations.

```
   1 F= -.22032016E+04 E0= -.22031994E+04  d E =-.426931E-02  mag=     1.0000
   1 F= -.22044579E+04 E0= -.22044577E+04  d E =-.220446E+04  mag=     0.9999
   2 F= -.22047336E+04 E0= -.22047334E+04  d E =-.220473E+04  mag=     1.0000
   3 F= -.22050641E+04 E0= -.22050632E+04  d E =-.220506E+04  mag=     1.0000
   4 F= -.22051973E+04 E0= -.22051966E+04  d E =-.220520E+04  mag=     1.0000
   5 F= -.22052969E+04 E0= -.22052945E+04  d E =-.220530E+04  mag=     1.0000
   6 F= -.22053593E+04 E0= -.22053555E+04  d E =-.220536E+04  mag=     1.0000
   7 F= -.22054747E+04 E0= -.22054747E+04  d E =-.220547E+04  mag=     1.0000
   8 F= -.22052409E+04 E0= -.22052409E+04  d E =-.220524E+04  mag=     1.0000
   9 F= -.22056281E+04 E0= -.22056281E+04  d E =-.220563E+04  mag=     1.0000
  10 F= -.22055695E+04 E0= -.22055695E+04  d E =-.220557E+04  mag=     1.0000
  11 F= -.22057197E+04 E0= -.22057197E+04  d E =-.220572E+04  mag=     1.0000
  12 F= -.22056875E+04 E0= -.22056875E+04  d E =-.220569E+04  mag=     1.0000
  13 F= -.22057578E+04 E0= -.22057578E+04  d E =-.220576E+04  mag=     1.0000
   1 F= -.22057761E+04 E0= -.22057761E+04  d E =-.231320E-22  mag=     1.0000

       N       E                     dE             d eps       ncg     rms          rms(c)
DAV:   1    -0.220577540759E+04   -0.22058E+04   -0.87789E-03  1530   0.393E-01    0.397E-01
DAV:   2    -0.220577584143E+04   -0.43384E-03   -0.41130E-03  1350   0.367E-01    0.500E-01
DAV:   3    -0.220577606466E+04   -0.22322E-03   -0.21724E-03  1275   0.229E-01
   1 F= -.22057761E+04 E0= -.22057761E+04  d E =-.231320E-22  mag=     1.0000

  free  energy   TOTEN  =     -2205.77606466 eV
  energy  without entropy=    -2205.77606466  energy(sigma->0) =    -2205.77606466
```

It has 3 holes more than the nominal charges would give. It started from the perfect crystal's positions, with the bonds round one or two ions bent to hold the extra charge, slightly shaken. In 15 steps F fell by 2.57 eV, E0 ended at −2205.7761 eV, and the largest force ended at 0.232 eV/Å. The relaxation hadn't ended, with about 0.07 eV still to gain, so the energy is an upper bound. The cell's moment is 1.00 μB, against 0.00 without the defect. The relaxation and the second sampling of k took 357 min of wall time on 60 CPU cores.

Its atoms are Sc 1 to 8, Br 9 to 96, Sn 97 to 103, Gd 104 to 111 and Ho 112 to 119. These are the relaxed atoms nearest to the defect, and any others that moved far, with the moments that VASP found in their spheres.

| Atom | From the defect (Å) | Offset x, y, z (Å) | Moved (Å) | Moment (μB) |
|---|---|---|---|---|
| Br19 | 2.75 | −2.42 −1.29 0.22 | 0.31 | 0.01 |
| Br52 | 2.78 | −1.12 2.50 0.47 | 0.13 | 0.03 |
| Br47 | 2.90 | 2.39 1.26 −1.04 | 0.48 | 0.01 |
| Br18 | 2.95 | −0.97 0.46 −2.75 | 0.26 | −0.01 |
| Br14 | 3.10 | 0.95 −2.43 −1.66 | 0.20 | −0.03 |
| Br11 | 3.20 | 0.99 −2.32 1.97 | 0.21 | −0.01 |
| Br44 | 3.56 | 2.31 1.58 2.20 | 0.20 | 0.01 |
| Gd105 | 3.65 | −0.94 −3.52 0.18 | 0.33 | 6.82 |
| Sn99 | 3.86 | 1.31 1.58 −3.27 | 0.82 | 0.00 |
| Br38 | 3.89 | −1.10 0.57 3.69 | 0.09 | 0.00 |
| Gd107 | 3.93 | 1.26 3.69 0.48 | 0.39 | −6.82 |
| Br51 | 4.68 | 0.14 3.85 −2.65 | 0.43 | 0.01 |
| Br63 | 4.71 | 4.44 −1.48 0.47 | 0.12 | −0.02 |
| Gd104 | 4.77 | −0.31 −2.05 −4.29 | 0.15 | 6.83 |
| Br46 | 6.21 | 3.23 2.84 −4.49 | 0.54 | 0.01 |
| Sn97 | 7.06 | −1.17 −5.89 −3.73 | 0.34 | 0.25 |

VASP's levels round the last filled one were these, in eV.

```
 spin component 1
 k-point     1 :       0.2300    0.2700   -0.2080
  band No.  band energies     occupation
    504       0.3387      1.00000
    505       0.4203      1.00000
    506       0.4761      1.00000
    507       0.5464      1.00000
    508       0.6099      1.00000
    509       0.6888      1.00000
    510       1.5162      0.00000
    511       2.9650      0.00000
    512       3.0497      0.00000
    513       3.1000      0.00000
    514       3.1464      0.00000
    515       3.1740      0.00000
 spin component 2
 k-point     1 :       0.2300    0.2700   -0.2080
  band No.  band energies     occupation
    503       0.3149      1.00000
    504       0.3540      1.00000
    505       0.4214      1.00000
    506       0.5290      1.00000
    507       0.5588      1.00000
    508       0.6889      1.00000
    509       1.0369      0.00000
    510       1.5298      0.00000
    511       2.9656      0.00000
    512       3.0494      0.00000
    513       3.1003      0.00000
    514       3.1495      0.00000
```

The mean potential at the atoms differs from the perfect cell's so that +0.139 eV is added to each, and the perfect cell's highest filled level, 0.821 eV, is taken away. The shares are from VASP's projections on the atoms.

| Spin | Band | Level (eV) | Filling | Atoms spanned | Largest shares |
|---|---|---|---|---|---|
| up | 509 | 0.01 | 1.00 | 16.1 | Sn100 13%, Sn98 12%, Br30 7% |
| up | 510 | 0.83 | 0.00 | 5 | Sn99 37%, Br18 13%, Br46 13% |
| down | 508 | 0.01 | 1.00 | 16.7 | Sn100 13%, Sn98 12%, Br96 7% |
| down | 509 | 0.35 | 0.00 | 6 | Sn97 34%, Br35 12%, Br73 11% |
| down | 510 | 0.85 | 0.00 | 5.1 | Sn99 36%, Br18 13%, Br46 12% |

An extra carrier sits on Sn97, 7.1 Å away, so this state is a polaron at a distance from the defect, and a nearer ion might bind it more strongly.

VASP's potentials at the atoms were these, in eV.

```
       1 -55.0395       2 -54.9556       3 -54.9851       4 -54.8710       5 -55.0780
       6 -55.0369       7 -55.0198       8 -54.9750       9 -68.5254      10 -68.7982
      11 -68.3112      12 -68.6721      13 -69.5106      14 -68.0368      15 -68.7054
      16 -68.7602      17 -68.4904      18 -69.3855      19 -67.4833      20 -68.7411
      21 -68.7957      22 -68.4859      23 -68.5766      24 -68.9030      25 -69.0750
      26 -68.9756      27 -68.7180      28 -68.6005      29 -68.6154      30 -68.2424
      31 -68.6692      32 -68.7718      33 -68.6917      34 -68.7280      35 -68.9915
      36 -68.4163      37 -68.7671      38 -68.5767      39 -68.5916      40 -68.7791
      41 -68.3580      42 -68.5664      43 -68.6568      44 -68.5116      45 -68.7504
      46 -69.5485      47 -69.4289      48 -68.9327      49 -69.0233      50 -68.5426
      51 -69.5085      52 -67.3897      53 -68.6917      54 -68.7956      55 -68.5331
      56 -68.7182      57 -68.4255      58 -68.4850      59 -68.7756      60 -68.8353
      61 -68.6002      62 -68.6805      63 -68.2751      64 -68.7391      65 -68.7565
      66 -68.5318      67 -68.6372      68 -68.4667      69 -68.7138      70 -68.9363
      71 -68.7174      72 -68.6276      73 -69.1327      74 -68.2537      75 -68.6366
      76 -68.7800      77 -68.6671      78 -68.7593      79 -68.4679      80 -68.3544
      81 -68.8142      82 -68.7442      83 -68.6019      84 -69.0901      85 -68.3638
      86 -68.6455      87 -68.6652      88 -68.5811      89 -68.6420      90 -68.4222
      91 -68.6756      92 -68.8072      93 -68.8311      94 -68.5714      95 -68.6120
      96 -68.2092      97-111.7356      98-110.8866      99-112.6962     100-110.8779
     101-111.0141     102-111.0031     103-110.9555     104 -52.1187     105 -51.4366
     106 -52.0919     107 -51.5447     108 -51.7787     109 -51.6726     110 -51.8592
     111 -51.7194     112 -40.2371     113 -40.3647     114 -40.3765     115 -40.4394
     116 -40.3702     117 -40.3765     118 -40.4159     119 -40.3899
```

The point-charge model gives +0.133 eV for the images. Beyond 6.74 Å the 74 far atoms' potentials differ from the model's by +0.145 V, with a scatter of 0.164 V. So E_corr = 0.133 − (+1)(0.145) = −0.012 eV.

E_defect − E_perfect = −2205.7761 − (−2232.2350) = 26.459 eV.

With the second sampling of k the same atoms gave this.

```
   1 F= -.22057381E+04 E0= -.22057381E+04  d E =-.670594E-22  mag=     1.0000
```

There the difference is −2205.7381 − (−2232.2211) = 26.483 eV. The error bar is √(0.024² + 0.164² + 0.073²), which is rounded to 0.18 eV.

Against the pure elements, with E_F = 0, E_f = 26.459 + (−0.012) + (−24.338) + (+1)(0.943) = 3.05 ± 0.18 eV. It becomes 3.05 + (−1.24) = 1.81 eV when Br-rich and 3.05 + (0.02) = 3.08 eV when Br-poor.

##### Charge 0, started with one Sn oxidised by two

VASP printed this energy after each step of the relaxation, in eV, and then these last iterations.

```
   1 F= -.22035561E+04 E0= -.22035561E+04  d E =-.383222E-08  mag=    -0.0000
   1 F= -.22044308E+04 E0= -.22044308E+04  d E =-.220443E+04  mag=     0.0010
   2 F= -.22046585E+04 E0= -.22046585E+04  d E =-.220466E+04  mag=    -0.0004
   3 F= -.22047774E+04 E0= -.22047774E+04  d E =-.220478E+04  mag=    -0.0001
   4 F= -.22048258E+04 E0= -.22048258E+04  d E =-.220483E+04  mag=    -0.0003
   5 F= -.22048567E+04 E0= -.22048567E+04  d E =-.220486E+04  mag=    -0.0003
   6 F= -.22048435E+04 E0= -.22048435E+04  d E =-.220484E+04  mag=    -0.0002
   7 F= -.22048709E+04 E0= -.22048709E+04  d E =-.220487E+04  mag=     0.0000
   8 F= -.22048903E+04 E0= -.22048903E+04  d E =-.220489E+04  mag=     0.0000
   9 F= -.22049214E+04 E0= -.22049214E+04  d E =-.220492E+04  mag=     0.0001
  10 F= -.22049608E+04 E0= -.22049608E+04  d E =-.220496E+04  mag=    -0.0001
  11 F= -.22050003E+04 E0= -.22050003E+04  d E =-.220500E+04  mag=    -0.0000
  12 F= -.22050259E+04 E0= -.22050259E+04  d E =-.220503E+04  mag=     0.0001
  13 F= -.22050479E+04 E0= -.22050479E+04  d E =-.220505E+04  mag=    -0.0000
  14 F= -.22050552E+04 E0= -.22050552E+04  d E =-.220506E+04  mag=    -0.0000
  15 F= -.22050586E+04 E0= -.22050586E+04  d E =-.220506E+04  mag=     0.0000
  16 F= -.22050611E+04 E0= -.22050611E+04  d E =-.220506E+04  mag=    -0.0000
  17 F= -.22050625E+04 E0= -.22050625E+04  d E =-.220506E+04  mag=    -0.0000
  18 F= -.22050653E+04 E0= -.22050653E+04  d E =-.220507E+04  mag=     0.0000
  19 F= -.22050653E+04 E0= -.22050653E+04  d E =-.220507E+04  mag=     0.0000
  20 F= -.22050665E+04 E0= -.22050665E+04  d E =-.220507E+04  mag=     0.0000
  21 F= -.22050661E+04 E0= -.22050661E+04  d E =-.220507E+04  mag=     0.0000
  22 F= -.22050661E+04 E0= -.22050661E+04  d E =-.220507E+04  mag=     0.0000
  23 F= -.22050657E+04 E0= -.22050657E+04  d E =-.220507E+04  mag=     0.0000
   1 F= -.22050670E+04 E0= -.22050670E+04  d E =-.111435E-78  mag=    -0.0000

       N       E                     dE             d eps       ncg     rms          rms(c)
...
DAV:   7    -0.220507004213E+04    0.11417E-03   -0.15052E-02  4200   0.509E-01    0.735E-01
DAV:   8    -0.220506944187E+04    0.60026E-03   -0.38766E-03  3045   0.338E-01    0.608E-01
DAV:   9    -0.220506899064E+04    0.45122E-03   -0.99160E-04  1710   0.210E-01    0.525E-01
DAV:  10    -0.220506797275E+04    0.10179E-02   -0.73994E-04  1680   0.187E-01    0.324E-01
DAV:  11    -0.220506721626E+04    0.75649E-03   -0.37462E-03  2295   0.211E-01    0.232E-01
DAV:  12    -0.220506702597E+04    0.19029E-03   -0.21499E-03  1950   0.209E-01
   1 F= -.22050670E+04 E0= -.22050670E+04  d E =-.111435E-78  mag=    -0.0000

  free  energy   TOTEN  =     -2205.06702597 eV
  energy  without entropy=    -2205.06702597  energy(sigma->0) =    -2205.06702597
```

It has 2 holes more than the nominal charges would give. It started from the atoms of charge −2, with that cation's neighbours drawn in. In 25 steps F fell by 1.51 eV, E0 ended at −2205.0670 eV, and the largest force ended at 0.079 eV/Å. The cell's moment is 0.00 μB, against 0.00 without the defect. The relaxation and the second sampling of k took 133 min of wall time on 60 CPU cores.

Its atoms are Sc 1 to 8, Br 9 to 96, Sn 97 to 103, Gd 104 to 111 and Ho 112 to 119. These are the relaxed atoms nearest to the defect, and any others that moved far, with the moments that VASP found in their spheres.

| Atom | From the defect (Å) | Offset x, y, z (Å) | Moved (Å) | Moment (μB) |
|---|---|---|---|---|
| Br52 | 2.74 | −1.07 2.48 0.49 | 0.17 | 0.03 |
| Br19 | 2.75 | −2.40 −1.28 0.43 | 0.14 | −0.03 |
| Br47 | 2.92 | 2.40 1.32 −1.01 | 0.49 | 0.01 |
| Br18 | 2.97 | −0.95 0.50 −2.77 | 0.30 | −0.01 |
| Br14 | 3.02 | 1.01 −2.33 −1.64 | 0.20 | −0.03 |
| Br11 | 3.23 | 0.99 −2.36 1.97 | 0.17 | −0.01 |
| Br44 | 3.62 | 2.36 1.56 2.26 | 0.28 | 0.01 |
| Gd105 | 3.63 | −0.95 −3.50 0.07 | 0.34 | 6.82 |
| Sn99 | 3.85 | 1.31 1.64 −3.22 | 0.86 | 0.00 |
| Br38 | 3.89 | −1.05 0.58 3.70 | 0.11 | 0.00 |
| Gd107 | 3.97 | 1.29 3.71 0.59 | 0.49 | −6.82 |
| Br63 | 4.70 | 4.44 −1.46 0.47 | 0.10 | −0.02 |
| Br51 | 4.72 | 0.06 3.90 −2.66 | 0.40 | 0.01 |
| Gd104 | 4.74 | −0.24 −2.02 −4.28 | 0.08 | 6.82 |
| Br13 | 5.03 | 2.26 −0.44 −4.47 | 0.36 | −0.01 |
| Br80 | 6.07 | 3.14 5.00 −1.40 | 0.33 | 0.02 |
| Br46 | 6.23 | 3.20 2.96 −4.44 | 0.49 | 0.01 |

VASP's levels round the last filled one were these, in eV.

```
 spin component 1
 k-point     1 :       0.2300    0.2700   -0.2080
  band No.  band energies     occupation
    504       0.3815      1.00000
    505       0.4715      1.00000
    506       0.5453      1.00000
    507       0.5968      1.00000
    508       0.6732      1.00000
    509       0.7268      1.00000
    510       1.5502      0.00000
    511       2.9201      0.00000
    512       2.9952      0.00000
    513       3.0669      0.00000
    514       3.0993      0.00000
    515       3.1100      0.00000
 spin component 2
 k-point     1 :       0.2300    0.2700   -0.2080
  band No.  band energies     occupation
    504       0.3782      1.00000
    505       0.4612      1.00000
    506       0.5275      1.00000
    507       0.5935      1.00000
    508       0.6737      1.00000
    509       0.7232      1.00000
    510       1.5504      0.00000
    511       2.9202      0.00000
    512       2.9948      0.00000
    513       3.0670      0.00000
    514       3.1028      0.00000
    515       3.1103      0.00000
```

The mean potential at the atoms differs from the perfect cell's so that +0.121 eV is added to each, and the perfect cell's highest filled level, 0.821 eV, is taken away. The shares are from VASP's projections on the atoms.

| Spin | Band | Level (eV) | Filling | Atoms spanned | Largest shares |
|---|---|---|---|---|---|
| up | 509 | 0.03 | 1.00 | 14.6 | Sn102 16%, Br74 9%, Br19 9% |
| up | 510 | 0.85 | 0.00 | 5 | Sn99 37%, Br18 14%, Br46 13% |
| down | 509 | 0.02 | 1.00 | 15.2 | Sn102 16%, Br74 9%, Sn100 9% |
| down | 510 | 0.85 | 0.00 | 5 | Sn99 37%, Br18 14%, Br46 13% |

E_defect − E_perfect = −2205.0670 − (−2232.2350) = 27.168 eV.

With the second sampling of k the same atoms gave this.

```
   1 F= -.22050369E+04 E0= -.22050369E+04  d E =-.478385E-32  mag=     0.0000
```

There the difference is −2205.0370 − (−2232.2211) = 27.184 eV. The error bar is √(0.016² + 0.005²), which is rounded to 0.02 eV.

Against the pure elements, with E_F = 0, E_f = 27.168 + (−24.338) = 2.83 ± 0.02 eV. It becomes 2.83 + (−1.24) = 1.59 eV when Br-rich and 2.83 + (0.02) = 2.85 eV when Br-poor.

Another start ended at nearly the same energy, in 377 min of wall time on 60 CPU cores.

```
1 F= -.22050598E+04 E0= -.22050598E+04  d E =-.205034E-18  mag=     0.0000
```

##### Charge −1

VASP printed this energy after each step of the relaxation, in eV, and then these last iterations.

```
   1 F= -.22025694E+04 E0= -.22025655E+04  d E =-.774946E-02  mag=     1.0000
   1 F= -.22033857E+04 E0= -.22033848E+04  d E =-.220339E+04  mag=     1.0000
   2 F= -.22035024E+04 E0= -.22035024E+04  d E =-.220350E+04  mag=     1.0000
   3 F= -.22036989E+04 E0= -.22036989E+04  d E =-.220370E+04  mag=     1.0000
   4 F= -.22037848E+04 E0= -.22037848E+04  d E =-.220378E+04  mag=     1.0000
   5 F= -.22038006E+04 E0= -.22038006E+04  d E =-.220380E+04  mag=     1.0000
   6 F= -.22038078E+04 E0= -.22038078E+04  d E =-.220381E+04  mag=     1.0000
   7 F= -.22038347E+04 E0= -.22038347E+04  d E =-.220383E+04  mag=     1.0000
   8 F= -.22037806E+04 E0= -.22037806E+04  d E =-.220378E+04  mag=     1.0000
   9 F= -.22038498E+04 E0= -.22038498E+04  d E =-.220385E+04  mag=     1.0000
   1 F= -.22038594E+04 E0= -.22038594E+04  d E =-.397566E-14  mag=     1.0000

       N       E                     dE             d eps       ncg     rms          rms(c)
DAV:   1    -0.220385910564E+04   -0.22039E+04   -0.47326E-03  1365   0.368E-01    0.199E-01
DAV:   2    -0.220385928833E+04   -0.18269E-03   -0.17453E-03  1230   0.269E-01    0.237E-01
DAV:   3    -0.220385937392E+04   -0.85595E-04   -0.84746E-04  1185   0.213E-01
   1 F= -.22038594E+04 E0= -.22038594E+04  d E =-.397566E-14  mag=     1.0000

  free  energy   TOTEN  =     -2203.85937392 eV
  energy  without entropy=    -2203.85937392  energy(sigma->0) =    -2203.85937392
```

It has 1 hole more than the nominal charges would give. It started from the perfect crystal's positions, with the bonds round one or two ions bent to hold the extra charge, slightly shaken. In 11 steps F fell by 1.29 eV, E0 ended at −2203.8594 eV, and the largest force ended at 0.311 eV/Å. The relaxation hadn't ended, with about 0.06 eV still to gain, so the energy is an upper bound. The cell's moment is 1.00 μB, against 0.00 without the defect. The relaxation and the second sampling of k took 377 min of wall time on 60 CPU cores.

Its atoms are Sc 1 to 8, Br 9 to 96, Sn 97 to 103, Gd 104 to 111 and Ho 112 to 119. These are the relaxed atoms nearest to the defect, and any others that moved far, with the moments that VASP found in their spheres.

| Atom | From the defect (Å) | Offset x, y, z (Å) | Moved (Å) | Moment (μB) |
|---|---|---|---|---|
| Br19 | 2.80 | −2.38 −1.39 0.50 | 0.04 | −0.02 |
| Br52 | 2.86 | −1.13 2.59 0.46 | 0.07 | 0.03 |
| Br18 | 2.91 | −0.98 0.40 −2.71 | 0.19 | 0.11 |
| Br47 | 3.04 | 2.38 1.40 −1.28 | 0.21 | 0.04 |
| Br14 | 3.07 | 1.05 −2.42 −1.56 | 0.09 | −0.03 |
| Br11 | 3.31 | 0.97 −2.44 2.02 | 0.10 | −0.01 |
| Br44 | 3.48 | 2.21 1.60 2.16 | 0.11 | 0.01 |
| Gd105 | 3.73 | −0.93 −3.61 0.10 | 0.24 | 6.82 |
| Gd107 | 3.90 | 1.29 3.67 0.25 | 0.21 | −6.83 |
| Br38 | 3.92 | −1.11 0.56 3.72 | 0.11 | 0.00 |
| Sn99 | 4.16 | 1.24 1.68 −3.60 | 0.47 | 0.26 |
| Gd104 | 4.61 | −0.18 −2.00 −4.15 | 0.05 | 6.82 |
| Br63 | 4.64 | 4.38 −1.43 0.49 | 0.04 | −0.02 |
| Br73 | 4.81 | −2.22 −3.33 −2.66 | 0.07 | −0.02 |

VASP's levels round the last filled one were these, in eV.

```
 spin component 1
 k-point     1 :       0.2300    0.2700   -0.2080
  band No.  band energies     occupation
    505       0.5045      1.00000
    506       0.5605      1.00000
    507       0.6242      1.00000
    508       0.6840      1.00000
    509       0.7317      1.00000
    510       0.8307      1.00000
    511       2.8708      0.00000
    512       2.9399      0.00000
    513       3.0246      0.00000
    514       3.0465      0.00000
    515       3.0690      0.00000
    516       3.1272      0.00000
 spin component 2
 k-point     1 :       0.2300    0.2700   -0.2080
  band No.  band energies     occupation
    504       0.4012      1.00000
    505       0.5009      1.00000
    506       0.5530      1.00000
    507       0.6303      1.00000
    508       0.6912      1.00000
    509       0.7374      1.00000
    510       1.3705      0.00000
    511       2.8711      0.00000
    512       2.9399      0.00000
    513       3.0251      0.00000
    514       3.0503      0.00000
    515       3.0693      0.00000
```

The mean potential at the atoms differs from the perfect cell's so that +0.106 eV is added to each, and the perfect cell's highest filled level, 0.821 eV, is taken away. The shares are from VASP's projections on the atoms.

| Spin | Band | Level (eV) | Filling | Atoms spanned | Largest shares |
|---|---|---|---|---|---|
| up | 510 | 0.12 | 1.00 | 8.8 | Sn99 26%, Br18 12%, Br46 10% |
| up | 511 | 2.16 | 0.00 | 6.3 | Sc5 27%, Sc6 25%, Sc1 10% |
| down | 509 | 0.02 | 1.00 | 14.8 | Sn102 16%, Br19 11%, Br74 10% |
| down | 510 | 0.66 | 0.00 | 5.3 | Sn99 36%, Br18 15%, Br46 13% |

VASP's potentials at the atoms were these, in eV.

```
       1 -55.0795       2 -54.9745       3 -55.0678       4 -54.9416       5 -55.1682
       6 -55.1306       7 -55.0859       8 -55.0873       9 -68.5372      10 -68.9293
      11 -68.2591      12 -68.7690      13 -68.8085      14 -67.8868      15 -68.8035
      16 -68.8859      17 -68.5310      18 -68.6580      19 -67.1725      20 -68.8051
      21 -68.8991      22 -68.4862      23 -68.6528      24 -68.3185      25 -68.5999
      26 -68.9417      27 -68.7529      28 -68.6696      29 -68.6130      30 -68.2772
      31 -68.6882      32 -68.8627      33 -68.6836      34 -68.8499      35 -68.3524
      36 -68.4551      37 -68.8694      38 -68.6544      39 -68.7085      40 -68.7787
      41 -68.3571      42 -68.6229      43 -68.7809      44 -68.4206      45 -68.8717
      46 -68.7288      47 -68.8672      48 -68.8996      49 -68.9466      50 -68.6451
      51 -68.9846      52 -67.3280      53 -68.7648      54 -68.8641      55 -68.6597
      56 -68.8649      57 -68.3711      58 -68.5469      59 -68.9251      60 -68.8566
      61 -68.7322      62 -68.7340      63 -68.3511      64 -68.6616      65 -68.8296
      66 -68.6461      67 -68.7872      68 -68.4050      69 -68.7177      70 -69.0282
      71 -68.8901      72 -68.7366      73 -68.5284      74 -68.2124      75 -68.6604
      76 -68.9201      77 -68.6860      78 -68.8674      79 -68.4409      80 -68.4972
      81 -68.9463      82 -68.8720      83 -68.6867      84 -68.6679      85 -68.2450
      86 -68.7149      87 -68.8116      88 -68.6780      89 -68.8007      90 -68.3863
      91 -68.6968      92 -68.9188      93 -68.9717      94 -68.7004      95 -68.5676
      96 -68.3212      97-110.8789      98-110.8919      99-111.5505     100-110.9441
     101-110.9965     102-110.8213     103-110.9196     104 -51.6927     105 -51.2886
     106 -51.8562     107 -51.4709     108 -51.7882     109 -51.7477     110 -51.7325
     111 -51.7253     112 -40.3150     113 -40.3927     114 -40.4392     115 -40.5202
     116 -40.5103     117 -40.4927     118 -40.5246     119 -40.4836
```

The point-charge model gives +0.133 eV for the images. Beyond 6.74 Å the 74 far atoms' potentials differ from the model's by +0.098 V, with a scatter of 0.044 V. So E_corr = 0.133 − (−1)(0.098) = +0.231 eV.

E_defect − E_perfect = −2203.8594 − (−2232.2350) = 28.376 eV.

With the second sampling of k the same atoms gave this.

```
   1 F= -.22038352E+04 E0= -.22038352E+04  d E =-.215142E-12  mag=     1.0000
```

There the difference is −2203.8352 − (−2232.2211) = 28.386 eV. The error bar is √(0.010² + 0.044² + 0.062²), which is rounded to 0.08 eV.

Against the pure elements, with E_F = 0, E_f = 28.376 + (0.231) + (−24.338) + (−1)(0.943) = 3.32 ± 0.08 eV. It becomes 3.32 + (−1.24) = 2.08 eV when Br-rich and 3.32 + (0.02) = 3.35 eV when Br-poor.

##### Charge −2

VASP printed this energy after each step of the relaxation, in eV, and then these last iterations.

```
   1 F= -.22019608E+04 E0= -.22019608E+04  d E =-.108362E-12  mag=     0.0000
   1 F= -.22025810E+04 E0= -.22025810E+04  d E =-.220258E+04  mag=    -0.0000
   2 F= -.22026979E+04 E0= -.22026979E+04  d E =-.220270E+04  mag=    -0.0000
   3 F= -.22027249E+04 E0= -.22027249E+04  d E =-.220272E+04  mag=    -0.0000
   4 F= -.22027337E+04 E0= -.22027337E+04  d E =-.220273E+04  mag=    -0.0000
   5 F= -.22027367E+04 E0= -.22027367E+04  d E =-.220274E+04  mag=     0.0000
   6 F= -.22027390E+04 E0= -.22027390E+04  d E =-.220274E+04  mag=     0.0000
   7 F= -.22017786E+04 E0= -.22017786E+04  d E =-.220178E+04  mag=     0.0000
   8 F= -.22027206E+04 E0= -.22027206E+04  d E =-.220272E+04  mag=     0.0000
   9 F= -.22027360E+04 E0= -.22027360E+04  d E =-.220274E+04  mag=     0.0000
  10 F= -.22027391E+04 E0= -.22027391E+04  d E =-.220274E+04  mag=    -0.0000
  11 F= -.22027422E+04 E0= -.22027422E+04  d E =-.220274E+04  mag=    -0.0000
  12 F= -.22027421E+04 E0= -.22027421E+04  d E =-.220274E+04  mag=     0.0000
   1 F= -.22027438E+04 E0= -.22027438E+04  d E =-.352222E-11  mag=    -0.0000

       N       E                     dE             d eps       ncg     rms          rms(c)
...
DAV:   3    -0.220280559116E+04    0.43467E-01   -0.76617E-02  4200   0.139E+00    0.173E+00
DAV:   4    -0.220276205667E+04    0.43534E-01   -0.61518E-02  4065   0.698E-01    0.112E+00
DAV:   5    -0.220274112022E+04    0.20936E-01   -0.10110E-01  4125   0.677E-01    0.597E-01
DAV:   6    -0.220274348137E+04   -0.23612E-02   -0.39896E-02  4065   0.646E-01    0.740E-01
DAV:   7    -0.220274371371E+04   -0.23234E-03   -0.75709E-03  3375   0.388E-01    0.699E-01
DAV:   8    -0.220274383230E+04   -0.11859E-03   -0.18339E-03  1935   0.278E-01
   1 F= -.22027438E+04 E0= -.22027438E+04  d E =-.352222E-11  mag=    -0.0000

  free  energy   TOTEN  =     -2202.74383230 eV
  energy  without entropy=    -2202.74383230  energy(sigma->0) =    -2202.74383230
```

At this charge every ion could keep its nominal one. It started from the perfect crystal's positions, slightly shaken. In 14 steps F fell by 0.78 eV, E0 ended at −2202.7438 eV, and the largest force ended at 0.079 eV/Å. The cell's moment is 0.00 μB, against 0.00 without the defect. The relaxation and the second sampling of k took 110 min of wall time on 60 CPU cores.

Its atoms are Sc 1 to 8, Br 9 to 96, Sn 97 to 103, Gd 104 to 111 and Ho 112 to 119. These are the relaxed atoms nearest to the defect, and any others that moved far, with the moments that VASP found in their spheres.

| Atom | From the defect (Å) | Offset x, y, z (Å) | Moved (Å) | Moment (μB) |
|---|---|---|---|---|
| Br19 | 2.86 | −2.44 −1.38 0.57 | 0.10 | −0.03 |
| Br52 | 2.88 | −1.19 2.58 0.47 | 0.11 | 0.03 |
| Br18 | 2.93 | −1.09 0.30 −2.70 | 0.08 | −0.02 |
| Br47 | 3.04 | 2.29 1.45 −1.38 | 0.09 | 0.02 |
| Br14 | 3.04 | 1.04 −2.43 −1.50 | 0.04 | −0.03 |
| Br11 | 3.30 | 0.96 −2.42 2.03 | 0.10 | −0.01 |
| Br44 | 3.41 | 2.17 1.57 2.11 | 0.08 | 0.01 |
| Gd105 | 3.70 | −0.98 −3.57 0.10 | 0.28 | 6.82 |
| Gd107 | 3.84 | 1.24 3.63 0.16 | 0.25 | −6.82 |
| Br38 | 3.91 | −1.13 0.55 3.71 | 0.11 | 0.00 |
| Sn99 | 4.36 | 1.11 1.70 −3.86 | 0.24 | 0.00 |
| Gd104 | 4.53 | −0.19 −1.96 −4.08 | 0.13 | 6.82 |
| Br63 | 4.64 | 4.39 −1.44 0.50 | 0.04 | −0.02 |
| Br73 | 4.81 | −2.25 −3.35 −2.62 | 0.06 | −0.02 |

VASP's levels round the last filled one were these, in eV.

```
 spin component 1
 k-point     1 :       0.2300    0.2700   -0.2080
  band No.  band energies     occupation
    505       0.5238      1.00000
    506       0.5852      1.00000
    507       0.6556      1.00000
    508       0.7174      1.00000
    509       0.7455      1.00000
    510       0.9834      1.00000
    511       2.7984      0.00000
    512       2.8593      0.00000
    513       2.9660      0.00000
    514       2.9850      0.00000
    515       3.0061      0.00000
    516       3.0699      0.00000
 spin component 2
 k-point     1 :       0.2300    0.2700   -0.2080
  band No.  band energies     occupation
    505       0.5093      1.00000
    506       0.5755      1.00000
    507       0.6578      1.00000
    508       0.7159      1.00000
    509       0.7456      1.00000
    510       0.9827      1.00000
    511       2.7985      0.00000
    512       2.8592      0.00000
    513       2.9666      0.00000
    514       2.9877      0.00000
    515       3.0064      0.00000
    516       3.0676      0.00000
```

The mean potential at the atoms differs from the perfect cell's so that +0.089 eV is added to each, and the perfect cell's highest filled level, 0.821 eV, is taken away. The shares are from VASP's projections on the atoms.

| Spin | Band | Level (eV) | Filling | Atoms spanned | Largest shares |
|---|---|---|---|---|---|
| up | 510 | 0.25 | 1.00 | 7.7 | Sn99 27%, Br18 15%, Br46 12% |
| up | 511 | 2.07 | 0.00 | 5.7 | Sc5 29%, Sc6 27%, Sc1 8% |
| down | 510 | 0.25 | 1.00 | 7.6 | Sn99 27%, Br18 15%, Br46 12% |
| down | 511 | 2.07 | 0.00 | 5.7 | Sc5 29%, Sc6 27%, Sc1 8% |

VASP's potentials at the atoms were these, in eV.

```
       1 -55.1185       2 -54.9970       3 -55.1035       4 -54.9612       5 -55.2176
       6 -55.1961       7 -55.1581       8 -55.1614       9 -68.5154      10 -68.9883
      11 -68.3129      12 -68.8426      13 -68.1630      14 -67.8389      15 -68.8385
      16 -68.9489      17 -68.6001      18 -67.9172      19 -67.1874      20 -68.8297
      21 -69.0024      22 -68.5250      23 -68.7461      24 -68.2381      25 -68.5809
      26 -68.9638      27 -68.8371      28 -68.6956      29 -68.5825      30 -68.2366
      31 -68.6599      32 -68.8805      33 -68.7545      34 -68.9375      35 -68.3123
      36 -68.4741      37 -68.9415      38 -68.7231      39 -68.7357      40 -68.7028
      41 -68.2785      42 -68.5561      43 -68.8172      44 -68.4418      45 -68.9585
      46 -67.9364      47 -68.1356      48 -68.9108      49 -68.9769      50 -68.6092
      51 -68.4074      52 -67.2671      53 -68.8013      54 -68.9503      55 -68.7306
      56 -68.9724      57 -68.3675      58 -68.5807      59 -68.9888      60 -68.9380
      61 -68.8080      62 -68.7419      63 -68.3590      64 -68.6694      65 -68.8986
      66 -68.6971      67 -68.8641      68 -68.3843      69 -68.7038      70 -69.1176
      71 -68.9657      72 -68.8116      73 -68.4617      74 -68.2496      75 -68.6914
      76 -68.9974      77 -68.6753      78 -68.9453      79 -68.3798      80 -68.4075
      81 -68.9964      82 -68.9803      83 -68.7736      84 -68.6609      85 -68.2393
      86 -68.7215      87 -68.8706      88 -68.7561      89 -68.8734      90 -68.3757
      91 -68.7181      92 -68.9593      93 -69.0707      94 -68.7849      95 -68.5790
      96 -68.3258      97-110.8095      98-110.8408      99-110.5165     100-110.9506
     101-110.9437     102-110.8529     103-110.9256     104 -51.4167     105 -51.2642
     106 -51.6376     107 -51.3356     108 -51.7934     109 -51.7549     110 -51.7403
     111 -51.7474     112 -40.3617     113 -40.4565     114 -40.4585     115 -40.5254
     116 -40.5920     117 -40.5654     118 -40.5889     119 -40.5558
```

The point-charge model gives +0.532 eV for the images. Beyond 6.74 Å the 74 far atoms' potentials differ from the model's by +0.092 V, with a scatter of 0.038 V. So E_corr = 0.532 − (−2)(0.092) = +0.717 eV.

E_defect − E_perfect = −2202.7438 − (−2232.2350) = 29.491 eV.

With the second sampling of k the same atoms gave this.

```
   1 F= -.22027294E+04 E0= -.22027294E+04  d E =-.185772E-20  mag=    -0.0000
```

There the difference is −2202.7294 − (−2232.2211) = 29.492 eV. The error bar is √(0.001² + 0.075² + 0.003²), which is rounded to 0.08 eV.

Against the pure elements, with E_F = 0, E_f = 29.491 + (0.717) + (−24.338) + (−2)(0.943) = 3.98 ± 0.08 eV. It becomes 3.98 + (−1.24) = 2.74 eV when Br-rich and 3.98 + (0.02) = 4.01 eV when Br-poor.

##### Its transition levels

Its lowest states cross where E_F = (3.32 − (2.83))/1 = 0.50 eV, from 0 to −1 and E_F = (3.98 − (3.32))/1 = 0.66 eV, from −1 to −2.

#### The Sn interstitial, from void 5

##### Charge +2

VASP printed this energy after each step of the relaxation, in eV, and then these last iterations.

```
   1 F= -.22602497E+04 E0= -.22602497E+04  d E =-.548347E-60  mag=     0.0000
   1 F= -.22604109E+04 E0= -.22604109E+04  d E =-.226041E+04  mag=    -0.0000
   2 F= -.22604506E+04 E0= -.22604506E+04  d E =-.226045E+04  mag=    -0.0000
   3 F= -.22604679E+04 E0= -.22604679E+04  d E =-.226047E+04  mag=     0.0000
   4 F= -.22604681E+04 E0= -.22604681E+04  d E =-.226047E+04  mag=    -0.0000
   5 F= -.22604614E+04 E0= -.22604614E+04  d E =-.226046E+04  mag=    -0.0000
   6 F= -.22604721E+04 E0= -.22604721E+04  d E =-.226047E+04  mag=    -0.0000
   7 F= -.22604755E+04 E0= -.22604755E+04  d E =-.226048E+04  mag=    -0.0000
   8 F= -.22604775E+04 E0= -.22604775E+04  d E =-.226048E+04  mag=    -0.0000
   9 F= -.22604787E+04 E0= -.22604787E+04  d E =-.226048E+04  mag=     0.0000
  10 F= -.22604785E+04 E0= -.22604785E+04  d E =-.226048E+04  mag=    -0.0000
  11 F= -.22604808E+04 E0= -.22604808E+04  d E =-.226048E+04  mag=    -0.0000
  12 F= -.22604812E+04 E0= -.22604812E+04  d E =-.226048E+04  mag=    -0.0000
  13 F= -.22604821E+04 E0= -.22604821E+04  d E =-.226048E+04  mag=    -0.0000
  14 F= -.22604820E+04 E0= -.22604820E+04  d E =-.226048E+04  mag=     0.0000
  15 F= -.22604825E+04 E0= -.22604825E+04  d E =-.226048E+04  mag=    -0.0000
   1 F= -.22604804E+04 E0= -.22604804E+04  d E =-.483442E-30  mag=     0.0000

       N       E                     dE             d eps       ncg     rms          rms(c)
...
DAV:  11    -0.226048185019E+04    0.33280E-02   -0.22181E-02  3270   0.330E-01    0.354E-01
DAV:  12    -0.226048163451E+04    0.21568E-03   -0.90204E-03  3375   0.266E-01    0.223E-01
DAV:  13    -0.226048120240E+04    0.43211E-03   -0.13891E-03  1860   0.183E-01    0.154E-01
DAV:  14    -0.226048052798E+04    0.67442E-03   -0.93715E-04  1455   0.194E-01    0.952E-02
DAV:  15    -0.226048039941E+04    0.12857E-03   -0.28980E-03  2025   0.216E-01    0.840E-02
DAV:  16    -0.226048038208E+04    0.17335E-04   -0.91299E-04  1410   0.213E-01
   1 F= -.22604804E+04 E0= -.22604804E+04  d E =-.483442E-30  mag=     0.0000

  free  energy   TOTEN  =     -2260.48038208 eV
  energy  without entropy=    -2260.48038208  energy(sigma->0) =    -2260.48038208
```

At this charge every ion could keep its nominal one. It started from PET-OMat's structure, slightly shaken. In 17 steps F fell by 0.23 eV, E0 ended at −2260.4804 eV, and the largest force ended at 0.098 eV/Å. The cell's moment is 0.00 μB, against 0.00 without the defect. The relaxation and the second sampling of k took 111 min of wall time on 60 CPU cores.

Its atoms are Sc 1 to 8, Br 9 to 96, Sn 97 to 105, Gd 106 to 113 and Ho 114 to 121. These are the relaxed atoms nearest to the defect, and any others that moved far, with the moments that VASP found in their spheres.

| Atom | From the defect (Å) | Offset x, y, z (Å) | Moved (Å) | Moment (μB) |
|---|---|---|---|---|
| Sn105 (the defect's) | 0.00 | 0.00 0.00 0.00 |  | 0.00 |
| Br29 | 2.85 | 1.30 −2.41 −0.80 | 0.07 | −0.02 |
| Br62 | 2.87 | 2.46 1.21 −0.83 | 0.14 | −0.01 |
| Br63 | 2.89 | 1.22 −0.49 2.57 | 0.31 | −0.01 |
| Br14 | 2.92 | −2.43 −1.60 0.30 | 0.19 | −0.02 |
| Br13 | 2.93 | −1.05 0.21 −2.73 | 0.13 | −0.01 |
| Br47 | 2.96 | −1.11 2.72 0.35 | 0.24 | 0.01 |
| Sn97 | 4.12 | −3.50 1.06 1.91 | 0.22 | 0.00 |
| Gd110 | 4.37 | 3.40 −1.08 −2.52 | 0.23 | 6.82 |
| Sn101 | 4.43 | 3.83 1.01 1.98 | 0.43 | 0.00 |
| Gd111 | 4.45 | 2.65 −2.96 2.01 | 0.21 | 6.82 |
| Sn100 | 4.50 | −2.34 3.01 −2.38 | 0.36 | 0.00 |
| Gd106 | 4.53 | −3.66 −1.04 −2.47 | 0.17 | 6.82 |
| Br30 | 4.58 | 0.03 −4.00 2.22 | 0.13 | −0.02 |

VASP's levels round the last filled one were these, in eV.

```
 spin component 1
 k-point     1 :       0.2300    0.2700   -0.2080
  band No.  band energies     occupation
    517       0.5346      1.00000
    518       0.7053      1.00000
    519       0.7595      1.00000
    520       0.8132      1.00000
    521       0.8668      1.00000
    522       0.9216      1.00000
    523       3.1839      0.00000
    524       3.2381      0.00000
    525       3.3224      0.00000
    526       3.3429      0.00000
    527       3.3542      0.00000
    528       3.3818      0.00000
 spin component 2
 k-point     1 :       0.2300    0.2700   -0.2080
  band No.  band energies     occupation
    517       0.5336      1.00000
    518       0.7050      1.00000
    519       0.7603      1.00000
    520       0.8164      1.00000
    521       0.8654      1.00000
    522       0.9192      1.00000
    523       3.1840      0.00000
    524       3.2383      0.00000
    525       3.3224      0.00000
    526       3.3430      0.00000
    527       3.3539      0.00000
    528       3.3815      0.00000
```

The mean potential at the atoms differs from the perfect cell's so that −0.086 eV is added to each, and the perfect cell's highest filled level, 0.821 eV, is taken away. The shares are from VASP's projections on the atoms.

| Spin | Band | Level (eV) | Filling | Atoms spanned | Largest shares |
|---|---|---|---|---|---|
| up | 522 | 0.02 | 1.00 | 18.5 | Sn105 16%, Br14 7%, Br47 7% |
| up | 523 | 2.28 | 0.00 | 11.3 | Sc4 12%, Sc3 12%, Sc8 11% |
| down | 522 | 0.01 | 1.00 | 19.7 | Sn105 15%, Br14 7%, Br47 6% |
| down | 523 | 2.28 | 0.00 | 11.2 | Sc4 13%, Sc3 12%, Sc8 11% |

VASP's potentials at the atoms were these, in eV.

```
       1 -54.7946       2 -54.8031       3 -54.8109       4 -54.8243       5 -54.8157
       6 -54.8046       7 -54.7812       8 -54.8189       9 -68.5048      10 -68.5387
      11 -68.4119      12 -68.5564      13 -68.5906      14 -68.7557      15 -68.5784
      16 -68.5491      17 -68.3906      18 -68.4543      19 -68.3385      20 -68.4802
      21 -68.5540      22 -68.3749      23 -68.4244      24 -68.0587      25 -68.4041
      26 -68.6742      27 -68.5722      28 -68.3768      29 -68.9019      30 -68.1143
      31 -68.4186      32 -68.5341      33 -68.4434      34 -68.5133      35 -68.0785
      36 -68.3381      37 -68.5197      38 -68.6004      39 -68.3808      40 -68.4464
      41 -68.1231      42 -68.5918      43 -68.4326      44 -68.4759      45 -68.5568
      46 -68.2026      47 -68.7501      48 -68.5269      49 -68.7484      50 -68.4132
      51 -68.4615      52 -68.3507      53 -68.4895      54 -68.5066      55 -68.4958
      56 -68.5425      57 -68.1756      58 -68.2798      59 -68.6014      60 -68.5310
      61 -68.4095      62 -68.8706      63 -68.6564      64 -68.4716      65 -68.5427
      66 -68.4175      67 -68.4148      68 -68.1854      69 -68.4650      70 -68.7443
      71 -68.5406      72 -68.3875      73 -68.2426      74 -68.1630      75 -68.3344
      76 -68.5570      77 -68.4883      78 -68.5381      79 -68.3651      80 -68.3087
      81 -68.5808      82 -68.5898      83 -68.3485      84 -68.4237      85 -68.1068
      86 -68.4863      87 -68.4161      88 -68.6575      89 -68.5553      90 -68.3142
      91 -68.6117      92 -68.5151      93 -68.6653      94 -68.4396      95 -68.3085
      96 -68.2081      97-110.8247      98-110.5945      99-110.6444     100-110.9024
     101-110.9568     102-110.7937     103-110.6476     104-110.8105     105-110.9337
     106 -51.6013     107 -51.6046     108 -51.5552     109 -51.5997     110 -51.6796
     111 -51.6170     112 -51.5109     113 -51.5148     114 -40.1966     115 -40.1438
     116 -40.2065     117 -40.1646     118 -40.2010     119 -40.1606     120 -40.1807
     121 -40.1304
```

The point-charge model gives +0.532 eV for the images. Beyond 6.74 Å the 76 far atoms' potentials differ from the model's by −0.069 V, with a scatter of 0.072 V. So E_corr = 0.532 − (+2)(−0.069) = +0.670 eV.

E_defect − E_perfect = −2260.4804 − (−2232.2350) = −28.245 eV.

With the second sampling of k the same atoms gave this.

```
   1 F= -.22604614E+04 E0= -.22604614E+04  d E =-.284746E-23  mag=    -0.0000
```

There the difference is −2260.4614 − (−2232.2211) = −28.240 eV. The error bar is √(0.005² + 0.145² + 0.006²), which is rounded to 0.15 eV.

Against the pure elements, with E_F = 0, E_f = −28.245 + (0.670) − (−24.338) + (+2)(0.943) = −1.35 ± 0.15 eV. It becomes −1.35 − (−1.24) = −0.11 eV when Br-rich and −1.35 − (0.02) = −1.37 eV when Br-poor.

##### Charge +1

VASP printed this energy after each step of the relaxation, in eV, and then these last iterations.

```
   1 F= -.22566593E+04 E0= -.22566584E+04  d E =-.170801E-02  mag=     0.9981
   1 F= -.22571387E+04 E0= -.22571377E+04  d E =-.225714E+04  mag=     1.0000
   2 F= -.22572523E+04 E0= -.22572513E+04  d E =-.225725E+04  mag=     1.0000
   3 F= -.22572789E+04 E0= -.22572779E+04  d E =-.225728E+04  mag=     1.0003
   4 F= -.22572813E+04 E0= -.22572803E+04  d E =-.225728E+04  mag=     0.9997
   5 F= -.22572839E+04 E0= -.22572830E+04  d E =-.225728E+04  mag=     1.0000
   6 F= -.22572871E+04 E0= -.22572861E+04  d E =-.225729E+04  mag=     1.0002
   7 F= -.22572925E+04 E0= -.22572916E+04  d E =-.225729E+04  mag=     0.9999
   8 F= -.22572907E+04 E0= -.22572898E+04  d E =-.225729E+04  mag=     1.0000
   9 F= -.22572946E+04 E0= -.22572937E+04  d E =-.225729E+04  mag=     0.9998
  10 F= -.22572938E+04 E0= -.22572929E+04  d E =-.225729E+04  mag=     1.0000
  11 F= -.22572952E+04 E0= -.22572943E+04  d E =-.225730E+04  mag=     1.0001
  12 F= -.22572951E+04 E0= -.22572942E+04  d E =-.225730E+04  mag=     1.0000
  13 F= -.22572969E+04 E0= -.22572960E+04  d E =-.225730E+04  mag=     1.0000
  14 F= -.22572964E+04 E0= -.22572954E+04  d E =-.225730E+04  mag=     1.0001
   1 F= -.22572979E+04 E0= -.22572970E+04  d E =-.184393E-02  mag=     1.0000

       N       E                     dE             d eps       ncg     rms          rms(c)
...
DAV:   8    -0.225730060615E+04    0.11639E-03   -0.88768E-03  4020   0.407E-01    0.108E+00
DAV:   9    -0.225729974693E+04    0.85922E-03   -0.38932E-03  3165   0.268E-01    0.874E-01
DAV:  10    -0.225729916984E+04    0.57709E-03   -0.12875E-03  1755   0.189E-01    0.540E-01
DAV:  11    -0.225729830547E+04    0.86437E-03   -0.83319E-04  1440   0.205E-01    0.286E-01
DAV:  12    -0.225729796729E+04    0.33818E-03   -0.64712E-03  2910   0.260E-01    0.181E-01
DAV:  13    -0.225729792371E+04    0.43571E-04   -0.14382E-03  1755   0.225E-01
   1 F= -.22572979E+04 E0= -.22572970E+04  d E =-.184393E-02  mag=     1.0000

  free  energy   TOTEN  =     -2257.29792371 eV
  energy  without entropy=    -2257.29607978  energy(sigma->0) =    -2257.29700175
```

It started from PET-OMat's structure, with the bonds round one or two ions bent to hold the extra charge, slightly shaken. In 16 steps F fell by 0.64 eV, E0 ended at −2257.2970 eV, and the largest force ended at 0.051 eV/Å. The cell's moment is 1.00 μB, against 0.00 without the defect. The relaxation and the second sampling of k took 69 min of wall time on 60 CPU cores.

Its atoms are Sc 1 to 8, Br 9 to 96, Sn 97 to 105, Gd 106 to 113 and Ho 114 to 121. These are the relaxed atoms nearest to the defect, and any others that moved far, with the moments that VASP found in their spheres.

| Atom | From the defect (Å) | Offset x, y, z (Å) | Moved (Å) | Moment (μB) |
|---|---|---|---|---|
| Sn105 (the defect's) | 0.00 | 0.00 0.00 0.00 |  | 0.00 |
| Br29 | 2.85 | 1.30 −2.41 −0.80 | 0.07 | −0.02 |
| Br62 | 2.87 | 2.46 1.22 −0.83 | 0.13 | −0.01 |
| Br63 | 2.89 | 1.21 −0.50 2.57 | 0.31 | −0.01 |
| Br14 | 2.92 | −2.42 −1.61 0.31 | 0.19 | −0.02 |
| Br13 | 2.93 | −1.04 0.21 −2.73 | 0.13 | −0.01 |
| Br47 | 2.96 | −1.11 2.72 0.35 | 0.24 | 0.01 |
| Sn97 | 4.12 | −3.48 1.05 1.93 | 0.22 | 0.00 |
| Gd110 | 4.38 | 3.39 −1.07 −2.55 | 0.24 | 6.82 |
| Sn101 | 4.44 | 3.83 1.01 2.00 | 0.44 | 0.00 |
| Gd111 | 4.45 | 2.64 −2.96 2.01 | 0.20 | 6.82 |
| Sn100 | 4.50 | −2.34 3.01 −2.39 | 0.37 | 0.00 |
| Gd106 | 4.53 | −3.65 −1.04 −2.47 | 0.17 | 6.82 |
| Br30 | 4.58 | 0.03 −4.01 2.22 | 0.13 | −0.02 |

VASP's levels round the last filled one were these, in eV.

```
 spin component 1
 k-point     1 :       0.2300    0.2700   -0.2080
  band No.  band energies     occupation
    518       0.6583      1.00000
    519       0.7199      1.00000
    520       0.7771      1.00000
    521       0.8217      1.00000
    522       0.8807      1.00000
    523       3.1848      0.97151
    524       3.2387      0.02849
    525       3.3205      0.00000
    526       3.3393      0.00000
    527       3.4849      0.00000
    528       3.5162      0.00000
    529       3.6261      0.00000
 spin component 2
 k-point     1 :       0.2300    0.2700   -0.2080
  band No.  band energies     occupation
    517       0.4906      1.00000
    518       0.6585      1.00000
    519       0.7210      1.00000
    520       0.7800      1.00000
    521       0.8208      1.00000
    522       0.8781      1.00000
    523       3.4350      0.00000
    524       3.4966      0.00000
    525       3.5319      0.00000
    526       3.5608      0.00000
    527       3.6038      0.00000
    528       3.6236      0.00000
```

The mean potential at the atoms differs from the perfect cell's so that −0.107 eV is added to each, and the perfect cell's highest filled level, 0.821 eV, is taken away. The shares are from VASP's projections on the atoms.

| Spin | Band | Level (eV) | Filling | Atoms spanned | Largest shares |
|---|---|---|---|---|---|
| up | 523 | 2.26 | 0.97 | 11 | Sc4 12%, Sc6 12%, Sc5 12% |
| up | 524 | 2.31 | 0.03 | 10.3 | Sc5 14%, Sc6 13%, Sc4 13% |
| down | 522 | −0.05 | 1.00 | 18.8 | Sn105 16%, Br14 7%, Br47 7% |
| down | 523 | 2.51 | 0.00 | 11 | Sc2 15%, Sc1 15%, Sc8 11% |

The orbital that holds the electron, or part of it, spans 11 atoms and lies near the conduction band's edge, so the electron has gone to the band. From this start the defect doesn't localise that carrier, so this isn't counted as a charge state of its own. The carrier is taken as free, which leaves out any weaker binding.

##### Charge 0

VASP printed this energy after each step of the relaxation, in eV, and then these last iterations.

```
   1 F= -.22530746E+04 E0= -.22530727E+04  d E =-.366108E-02  mag=     0.0231
   1 F= -.22538405E+04 E0= -.22538347E+04  d E =-.225384E+04  mag=     1.0511
   2 F= -.22539565E+04 E0= -.22539513E+04  d E =-.225396E+04  mag=     1.0145
   3 F= -.22539916E+04 E0= -.22539870E+04  d E =-.225399E+04  mag=     1.0351
   4 F= -.22540037E+04 E0= -.22539981E+04  d E =-.225400E+04  mag=     1.1677
   5 F= -.22540084E+04 E0= -.22540027E+04  d E =-.225401E+04  mag=     1.1738
   6 F= -.22540184E+04 E0= -.22540130E+04  d E =-.225402E+04  mag=     1.1798
   7 F= -.22540204E+04 E0= -.22540154E+04  d E =-.225402E+04  mag=     1.1898
   8 F= -.22540225E+04 E0= -.22540173E+04  d E =-.225402E+04  mag=     1.2135
   1 F= -.22540230E+04 E0= -.22540175E+04  d E =-.109314E-01  mag=     1.2514
   1 F= -.22540216E+04 E0= -.22540161E+04  d E =-.109011E-01  mag=     1.3017
   1 F= -.22540228E+04 E0= -.22540176E+04  d E =-.104152E-01  mag=     1.2773
   1 F= -.22540371E+04 E0= -.22540371E+04  d E =-.455180E-04  mag=    -0.0017
   1 F= -.22540504E+04 E0= -.22540503E+04  d E =-.435766E-04  mag=    -0.0001
   1 F= -.22533510E+04 E0= -.22533456E+04  d E =-.108147E-01  mag=     0.6582
   1 F= -.22540497E+04 E0= -.22540496E+04  d E =-.208140E-03  mag=    -2.0000

       N       E                     dE             d eps       ncg     rms          rms(c)
DAV:   1    -0.225404927251E+04   -0.22540E+04   -0.99967E-03  1380   0.553E-01    0.231E-01
DAV:   2    -0.225404954477E+04   -0.27226E-03   -0.38223E-03  1335   0.382E-01    0.200E-01
DAV:   3    -0.225404972787E+04   -0.18310E-03   -0.16267E-03  1260   0.338E-01
   1 F= -.22540497E+04 E0= -.22540496E+04  d E =-.208140E-03  mag=    -2.0000

  free  energy   TOTEN  =     -2254.04972787 eV
  energy  without entropy=    -2254.04951973  energy(sigma->0) =    -2254.04962380
```

It started from PET-OMat's structure, with the bonds round one or two ions bent to hold the extra charge, slightly shaken. In 16 steps F fell by 0.98 eV, E0 ended at −2254.0496 eV, and the largest force ended at 0.043 eV/Å. The cell's moment is −2.00 μB, against 0.00 without the defect. The relaxation and the second sampling of k took 161 min of wall time on 60 CPU cores.

Its atoms are Sc 1 to 8, Br 9 to 96, Sn 97 to 105, Gd 106 to 113 and Ho 114 to 121. These are the relaxed atoms nearest to the defect, and any others that moved far, with the moments that VASP found in their spheres.

| Atom | From the defect (Å) | Offset x, y, z (Å) | Moved (Å) | Moment (μB) |
|---|---|---|---|---|
| Sn105 (the defect's) | 0.00 | 0.00 0.00 0.00 |  | 0.00 |
| Br29 | 2.85 | 1.29 −2.41 −0.80 | 0.07 | −0.02 |
| Br62 | 2.86 | 2.46 1.20 −0.83 | 0.15 | −0.01 |
| Br63 | 2.88 | 1.22 −0.51 2.56 | 0.31 | −0.01 |
| Br13 | 2.93 | −1.05 0.21 −2.73 | 0.12 | −0.01 |
| Br14 | 2.93 | −2.44 −1.60 0.30 | 0.19 | −0.02 |
| Br47 | 2.97 | −1.12 2.72 0.35 | 0.25 | 0.01 |
| Sn97 | 4.13 | −3.48 1.06 1.96 | 0.24 | 0.00 |
| Gd110 | 4.39 | 3.38 −1.09 −2.58 | 0.26 | 6.82 |
| Sn101 | 4.44 | 3.84 1.01 1.99 | 0.45 | 0.00 |
| Gd111 | 4.47 | 2.65 −2.97 2.02 | 0.23 | 6.82 |
| Sn100 | 4.51 | −2.36 3.01 −2.40 | 0.37 | 0.00 |
| Gd106 | 4.54 | −3.66 −1.04 −2.47 | 0.17 | 6.82 |
| Br30 | 4.58 | 0.03 −4.01 2.21 | 0.13 | −0.02 |

VASP's levels round the last filled one were these, in eV.

```
 spin component 1
 k-point     1 :       0.2300    0.2700   -0.2080
  band No.  band energies     occupation
    517       0.4541      1.00000
    518       0.6172      1.00000
    519       0.6809      1.00000
    520       0.7385      1.00000
    521       0.7757      1.00000
    522       0.8412      1.00000
    523       3.6644      0.00000
    524       3.6911      0.00000
    525       3.7411      0.00000
    526       3.7562      0.00000
    527       3.8381      0.00000
    528       3.8605      0.00000
 spin component 2
 k-point     1 :       0.2300    0.2700   -0.2080
  band No.  band energies     occupation
    519       0.6822      1.00000
    520       0.7404      1.00000
    521       0.7746      1.00000
    522       0.8373      1.00000
    523       3.2018      1.00000
    524       3.2539      0.99765
    525       3.3339      0.00233
    526       3.3513      0.00002
    527       3.6158      0.00000
    528       3.6681      0.00000
    529       3.7490      0.00000
    530       3.7777      0.00000
```

The mean potential at the atoms differs from the perfect cell's so that −0.130 eV is added to each, and the perfect cell's highest filled level, 0.821 eV, is taken away. The shares are from VASP's projections on the atoms.

| Spin | Band | Level (eV) | Filling | Atoms spanned | Largest shares |
|---|---|---|---|---|---|
| up | 522 | −0.11 | 1.00 | 16.1 | Sn105 18%, Br14 8%, Br63 8% |
| up | 523 | 2.71 | 0.00 | 6.8 | Sc1 25%, Sc2 25%, Sc8 8% |
| down | 524 | 2.30 | 1.00 | 10.2 | Sc5 15%, Sc6 14%, Sc3 11% |
| down | 525 | 2.38 | 0.00 | 9.2 | Sc8 16%, Sc7 15%, Sc4 14% |

The orbital that holds the electron, or part of it, spans 10.2 atoms and lies near the conduction band's edge, so the electron has gone to the band. From this start the defect doesn't localise that carrier, so this isn't counted as a charge state of its own. The carrier is taken as free, which leaves out any weaker binding.

##### Its transition levels

Only charge +2 counts as a state of its own, so no level is found.

#### The Sn-on-Gd antisite, on site Gd1

##### Charge +1, started with one Sn oxidised by two

VASP printed this energy after each step of the relaxation, in eV, and then these last iterations.

```
   1 F= -.22106440E+04 E0= -.22106440E+04  d E =-.393422E-54  mag=    -7.0000
   1 F= -.22114509E+04 E0= -.22114509E+04  d E =-.221145E+04  mag=    -7.0000
   2 F= -.22115723E+04 E0= -.22115723E+04  d E =-.221157E+04  mag=    -7.0000
   3 F= -.22116307E+04 E0= -.22116307E+04  d E =-.221163E+04  mag=    -7.0000
   4 F= -.22116545E+04 E0= -.22116545E+04  d E =-.221165E+04  mag=    -7.0000
   5 F= -.22116632E+04 E0= -.22116632E+04  d E =-.221166E+04  mag=    -7.0000
   6 F= -.22116652E+04 E0= -.22116652E+04  d E =-.221167E+04  mag=    -7.0000
   7 F= -.22116706E+04 E0= -.22116706E+04  d E =-.221167E+04  mag=    -7.0000
   8 F= -.22116700E+04 E0= -.22116700E+04  d E =-.221167E+04  mag=    -7.0000
   9 F= -.22116717E+04 E0= -.22116717E+04  d E =-.221167E+04  mag=    -7.0000
  10 F= -.22116717E+04 E0= -.22116717E+04  d E =-.221167E+04  mag=    -7.0000
  11 F= -.22116699E+04 E0= -.22116699E+04  d E =-.221167E+04  mag=    -7.0000
  12 F= -.22116698E+04 E0= -.22116698E+04  d E =-.221167E+04  mag=    -7.0000
  13 F= -.22116717E+04 E0= -.22116717E+04  d E =-.221167E+04  mag=    -7.0000
  14 F= -.22116716E+04 E0= -.22116716E+04  d E =-.221167E+04  mag=    -7.0000
   1 F= -.22116710E+04 E0= -.22116710E+04  d E =-.167564E-49  mag=    -7.0000

       N       E                     dE             d eps       ncg     rms          rms(c)
...
DAV:   7    -0.221168004865E+04    0.12683E-02   -0.10501E-02  3780   0.386E-01    0.105E+00
DAV:   8    -0.221167838898E+04    0.16597E-02   -0.26432E-03  2325   0.264E-01    0.853E-01
DAV:   9    -0.221167512856E+04    0.32604E-02   -0.47420E-03  3165   0.219E-01    0.735E-01
DAV:  10    -0.221167163117E+04    0.34974E-02   -0.64837E-03  3180   0.292E-01    0.473E-01
DAV:  11    -0.221167095783E+04    0.67334E-03   -0.89942E-03  3120   0.249E-01    0.284E-01
DAV:  12    -0.221167097296E+04   -0.15122E-04   -0.13391E-03  1935   0.212E-01
   1 F= -.22116710E+04 E0= -.22116710E+04  d E =-.167564E-49  mag=    -7.0000

  free  energy   TOTEN  =     -2211.67097296 eV
  energy  without entropy=    -2211.67097296  energy(sigma->0) =    -2211.67097296
```

It has 2 holes more than the nominal charges would give. It started from the atoms of charge 0, with that cation's neighbours drawn in. In 16 steps F fell by 1.03 eV, E0 ended at −2211.6710 eV, and the largest force ended at 0.080 eV/Å. The cell's moment is −7.00 μB, against 0.00 without the defect. The relaxation and the second sampling of k took 67 min of wall time on 60 CPU cores.

Its atoms are Sc 1 to 8, Br 9 to 96, Sn 97 to 105, Gd 106 to 112 and Ho 113 to 120. These are the relaxed atoms nearest to the defect, and any others that moved far, with the moments that VASP found in their spheres.

| Atom | From the defect (Å) | Offset x, y, z (Å) | Moved (Å) | Moment (μB) |
|---|---|---|---|---|
| Sn101 (the defect's) | 0.00 | 0.00 0.00 0.00 | 0.63 | 0.00 |
| Br13 | 2.59 | 2.04 1.32 −0.89 | 0.44 | 0.00 |
| Br24 | 2.61 | 1.30 −2.16 −0.68 | 0.19 | 0.00 |
| Br18 | 2.66 | −1.07 2.26 0.89 | 0.40 | 0.00 |
| Br14 | 2.67 | 1.17 −0.24 2.38 | 0.23 | −0.01 |
| Br73 | 2.68 | −2.12 −1.08 1.23 | 0.16 | −0.01 |
| Br64 | 2.80 | −1.65 −0.59 −2.18 | 0.61 | 0.00 |
| Sn98 | 3.89 | −1.26 −3.67 −0.30 | 0.22 | 0.00 |
| Br9 | 4.06 | −1.00 2.93 −2.63 | 0.47 | 0.00 |
| Sn100 | 4.37 | 1.06 4.22 −0.46 | 0.24 | 0.00 |
| Gd106 | 4.43 | −0.94 −1.57 4.04 | 0.25 | 6.82 |
| Br26 | 4.44 | 1.31 0.07 −4.24 | 0.25 | 0.00 |
| Br25 | 4.47 | −0.08 −3.82 2.32 | 0.10 | −0.01 |
| Sn97 | 4.60 | 0.10 2.37 3.94 | 0.26 | 0.00 |
| Br54 | 6.66 | −3.13 −2.63 −5.25 | 0.32 | 0.00 |

VASP's levels round the last filled one were these, in eV.

```
 spin component 1
 k-point     1 :       0.2300    0.2700   -0.2080
  band No.  band energies     occupation
    505       0.4929      1.00000
    506       0.5784      1.00000
    507       0.6819      1.00000
    508       0.7141      1.00000
    509       0.8038      1.00000
    510       0.8321      1.00000
    511       1.9147      0.00000
    512       3.0760      0.00000
    513       3.1634      0.00000
    514       3.2063      0.00000
    515       3.2612      0.00000
    516       3.2757      0.00000
 spin component 2
 k-point     1 :       0.2300    0.2700   -0.2080
  band No.  band energies     occupation
    512       0.4913      1.00000
    513       0.5797      1.00000
    514       0.6943      1.00000
    515       0.7179      1.00000
    516       0.7995      1.00000
    517       0.8307      1.00000
    518       1.9117      0.00000
    519       3.0758      0.00000
    520       3.1634      0.00000
    521       3.2061      0.00000
    522       3.2581      0.00000
    523       3.2747      0.00000
```

The mean potential at the atoms differs from the perfect cell's so that −0.011 eV is added to each, and the perfect cell's highest filled level, 0.821 eV, is taken away. The shares are from VASP's projections on the atoms.

| Spin | Band | Level (eV) | Filling | Atoms spanned | Largest shares |
|---|---|---|---|---|---|
| up | 510 | 0.00 | 1.00 | 21.7 | Sn102 12%, Sn105 7%, Br96 6% |
| up | 511 | 1.08 | 0.00 | 5.3 | Sn101 37%, Br13 11%, Br18 11% |
| down | 517 | 0.00 | 1.00 | 21.5 | Sn102 13%, Sn105 7%, Br96 7% |
| down | 518 | 1.08 | 0.00 | 5.3 | Sn101 37%, Br13 11%, Br18 11% |

VASP's potentials at the atoms were these, in eV.

```
       1 -54.9861       2 -54.5569       3 -54.9267       4 -54.9317       5 -54.9023
       6 -54.8532       7 -54.9354       8 -54.8788       9 -67.9462      10 -68.6754
      11 -68.6581      12 -68.6933      13 -68.8687      14 -69.0609      15 -68.5813
      16 -68.6969      17 -68.3648      18 -68.9224      19 -68.2544      20 -68.5468
      21 -68.6246      22 -68.5867      23 -68.5969      24 -68.8223      25 -68.5361
      26 -68.6198      27 -68.7854      28 -68.5496      29 -68.3672      30 -68.2119
      31 -68.4747      32 -68.5035      33 -68.5833      34 -68.6904      35 -68.4487
      36 -68.4299      37 -68.6958      38 -68.7772      39 -68.4819      40 -68.5324
      41 -68.2076      42 -68.5669      43 -68.5317      44 -68.7120      45 -68.6691
      46 -68.2218      47 -68.4696      48 -68.6382      49 -68.8078      50 -68.5219
      51 -68.5506      52 -68.4557      53 -68.4871      54 -68.6265      55 -68.4542
      56 -68.6426      57 -68.1571      58 -68.3461      59 -68.5946      60 -68.7035
      61 -68.4337      62 -68.5027      63 -68.1931      64 -68.8831      65 -68.5976
      66 -68.4426      67 -68.5210      68 -68.1883      69 -68.5334      70 -68.7350
      71 -68.6449      72 -68.4689      73 -69.0559      74 -68.2934      75 -68.5611
      76 -68.5974      77 -68.5490      78 -68.6557      79 -68.2071      80 -68.4091
      81 -68.6722      82 -68.6396      83 -68.5199      84 -68.7295      85 -68.2095
      86 -68.4594      87 -68.5067      88 -68.5091      89 -68.6882      90 -68.1948
      91 -68.5050      92 -68.6209      93 -68.7675      94 -68.4508      95 -68.3677
      96 -68.1522      97-111.0269      98-110.9266      99-110.7570     100-110.9249
     101-112.2569     102-110.7113     103-110.7467     104-110.8139     105-110.7042
     106 -51.7401     107 -51.6092     108 -51.6628     109 -51.5429     110 -51.5697
     111 -51.6134     112 -51.5720     113 -40.2956     114 -40.3329     115 -40.2214
     116 -40.2619     117 -40.2590     118 -40.2641     119 -40.2545     120 -40.3461
```

The point-charge model gives +0.133 eV for the images. Beyond 6.74 Å the 76 far atoms' potentials differ from the model's by −0.014 V, with a scatter of 0.051 V. So E_corr = 0.133 − (+1)(−0.014) = +0.147 eV.

E_defect − E_perfect = −2211.6710 − (−2232.2350) = 20.564 eV.

With the second sampling of k the same atoms gave this.

```
   1 F= -.22116559E+04 E0= -.22116559E+04  d E =-.763599E-65  mag=    -6.9999
```

There the difference is −2211.6559 − (−2232.2211) = 20.565 eV. The error bar is √(0.001² + 0.051² + 0.007²), which is rounded to 0.05 eV.

Against the pure elements, with E_F = 0, E_f = 20.564 + (0.147) + (−40.371) − (−24.338) + (+1)(0.943) = 5.62 ± 0.05 eV. It becomes 5.62 + (−6.55) − (−1.24) = 0.32 eV when Br-rich and 5.62 + (−4.65) − (0.02) = 0.95 eV when Br-poor.

##### Charge +1, another start

VASP printed this energy after each step of the relaxation, in eV, and then these last iterations.

```
   1 F= -.22098849E+04 E0= -.22098845E+04  d E =-.817780E-03  mag=    -7.0091
   1 F= -.22109830E+04 E0= -.22109829E+04  d E =-.234795E-03  mag=    -6.9987
   1 F= -.22111629E+04 E0= -.22111629E+04  d E =-.821262E-06  mag=    -7.0000
   1 F= -.22112874E+04 E0= -.22112874E+04  d E =-.124741E-15  mag=    -7.0000
   1 F= -.22113287E+04 E0= -.22113287E+04  d E =-.135756E-62  mag=    -7.0000
   1 F= -.22113815E+04 E0= -.22113815E+04  d E =-.266041E-15  mag=    -7.0000
   1 F= -.22113967E+04 E0= -.22113967E+04  d E =-.771771E-44  mag=    -7.0000
   1 F= -.22114152E+04 E0= -.22114152E+04  d E =-.186294E-74  mag=    -7.0000
   1 F= -.22114466E+04 E0= -.22114466E+04  d E =-.273111E-17  mag=    -7.0000
   1 F= -.22113889E+04 E0= -.22113889E+04  d E =-.299561E-13  mag=    -7.0001
   1 F= -.22114787E+04 E0= -.22114787E+04  d E =-.228628E-62  mag=    -7.0000
   1 F= -.22115105E+04 E0= -.22115105E+04  d E =-.912982E-60  mag=    -7.0000

       N       E                     dE             d eps       ncg     rms          rms(c)
...
DAV:  11    -0.221151972951E+04    0.33615E-02   -0.25596E-02  4005   0.594E-01    0.122E+00
DAV:  12    -0.221151397467E+04    0.57548E-02   -0.11666E-02  3630   0.431E-01    0.674E-01
DAV:  13    -0.221151101576E+04    0.29589E-02   -0.19630E-02  3840   0.357E-01    0.463E-01
DAV:  14    -0.221151061967E+04    0.39609E-03   -0.64854E-03  3735   0.287E-01    0.351E-01
DAV:  15    -0.221151053858E+04    0.81089E-04   -0.48487E-03  3345   0.224E-01    0.195E-01
DAV:  16    -0.221151046436E+04    0.74223E-04   -0.83308E-04  1575   0.196E-01
   1 F= -.22115105E+04 E0= -.22115105E+04  d E =-.912982E-60  mag=    -7.0000

  free  energy   TOTEN  =     -2211.51046436 eV
  energy  without entropy=    -2211.51046436  energy(sigma->0) =    -2211.51046436
```

It has 2 holes more than the nominal charges would give. It started from the perfect crystal's positions, with the bonds round one or two ions bent to hold the extra charge, slightly shaken. In 12 steps F fell by 1.63 eV, E0 ended at −2211.5105 eV, and the largest force ended at 0.205 eV/Å. The cell's moment is −7.00 μB, against 0.00 without the defect. The relaxation and the second sampling of k took 327 min of wall time on 60 CPU cores.

Its atoms are Sc 1 to 8, Br 9 to 96, Sn 97 to 105, Gd 106 to 112 and Ho 113 to 120. These are the relaxed atoms nearest to the defect, and any others that moved far, with the moments that VASP found in their spheres.

| Atom | From the defect (Å) | Offset x, y, z (Å) | Moved (Å) | Moment (μB) |
|---|---|---|---|---|
| Sn101 (the defect's) | 0.00 | 0.00 0.00 0.00 | 0.73 | 0.00 |
| Br24 | 2.58 | 1.00 −2.12 −1.07 | 0.33 | 0.00 |
| Br14 | 2.58 | 1.12 −0.48 2.27 | 0.30 | −0.01 |
| Br13 | 2.60 | 2.14 1.21 −0.85 | 0.14 | 0.00 |
| Br73 | 2.62 | −2.18 −1.15 0.88 | 0.24 | −0.01 |
| Br18 | 2.63 | −1.14 2.17 0.95 | 0.14 | 0.00 |
| Br9 | 3.47 | −1.04 2.11 −2.56 | 0.09 | 0.00 |
| Br64 | 3.67 | −2.18 −1.31 −2.64 | 0.05 | 0.00 |
| Sn100 | 4.18 | 0.97 4.03 −0.56 | 0.26 | 0.00 |
| Sn98 | 4.28 | −1.58 −3.92 −0.67 | 0.35 | 0.00 |
| Gd106 | 4.40 | −1.01 −1.88 3.85 | 0.23 | 6.82 |
| Sn97 | 4.47 | −0.01 2.11 3.94 | 0.43 | 0.00 |
| Br25 | 4.48 | −0.26 −3.99 2.02 | 0.16 | −0.02 |
| Br26 | 4.56 | 1.08 −0.39 −4.41 | 0.19 | 0.00 |

VASP's levels round the last filled one were these, in eV.

```
 spin component 1
 k-point     1 :       0.2300    0.2700   -0.2080
  band No.  band energies     occupation
    505       0.4867      1.00000
    506       0.5683      1.00000
    507       0.6745      1.00000
    508       0.7039      1.00000
    509       0.7928      1.00000
    510       0.8222      1.00000
    511       1.7383      0.00000
    512       3.0603      0.00000
    513       3.1682      0.00000
    514       3.1954      0.00000
    515       3.2430      0.00000
    516       3.2977      0.00000
 spin component 2
 k-point     1 :       0.2300    0.2700   -0.2080
  band No.  band energies     occupation
    512       0.4844      1.00000
    513       0.5693      1.00000
    514       0.6868      1.00000
    515       0.7093      1.00000
    516       0.7879      1.00000
    517       0.8202      1.00000
    518       1.7359      0.00000
    519       3.0601      0.00000
    520       3.1683      0.00000
    521       3.1951      0.00000
    522       3.2391      0.00000
    523       3.2933      0.00000
```

The mean potential at the atoms differs from the perfect cell's so that −0.011 eV is added to each, and the perfect cell's highest filled level, 0.821 eV, is taken away. The shares are from VASP's projections on the atoms.

| Spin | Band | Level (eV) | Filling | Atoms spanned | Largest shares |
|---|---|---|---|---|---|
| up | 510 | −0.01 | 1.00 | 20.2 | Sn102 13%, Sn99 9%, Br96 6% |
| up | 511 | 0.91 | 0.00 | 4.8 | Sn101 38%, Br24 13%, Br18 13% |
| down | 517 | −0.01 | 1.00 | 20.9 | Sn102 13%, Sn99 8%, Br96 7% |
| down | 518 | 0.90 | 0.00 | 4.7 | Sn101 38%, Br24 13%, Br18 13% |

VASP's potentials at the atoms were these, in eV.

```
       1 -54.5879       2 -54.6106       3 -54.9614       4 -54.9898       5 -54.8970
       6 -54.8763       7 -54.9266       8 -54.8980       9 -68.1077      10 -68.6218
      11 -68.6449      12 -68.7162      13 -68.8947      14 -69.2831      15 -68.5806
      16 -68.6868      17 -68.3743      18 -69.0948      19 -68.2711      20 -68.5500
      21 -68.6466      22 -68.5683      23 -68.5794      24 -68.8687      25 -68.3851
      26 -68.5015      27 -68.7690      28 -68.3015      29 -68.4250      30 -68.2086
      31 -68.4980      32 -68.5377      33 -68.5669      34 -68.6493      35 -68.3809
      36 -68.4298      37 -68.6004      38 -68.8892      39 -68.5059      40 -68.5147
      41 -68.2004      42 -68.6194      43 -68.5076      44 -68.7473      45 -68.6520
      46 -68.3245      47 -68.4439      48 -68.6542      49 -68.8246      50 -68.5695
      51 -68.6030      52 -68.4833      53 -68.5222      54 -68.4942      55 -68.4669
      56 -68.6474      57 -68.1837      58 -68.3902      59 -68.6316      60 -68.6731
      61 -68.4441      62 -68.5380      63 -68.2028      64 -67.9949      65 -68.4729
      66 -68.4563      67 -68.5329      68 -68.2427      69 -68.5449      70 -68.7619
      71 -68.6355      72 -68.4701      73 -69.1061      74 -68.3018      75 -68.6735
      76 -68.6342      77 -68.5738      78 -68.6670      79 -68.2249      80 -68.4350
      81 -68.6632      82 -68.6725      83 -68.4901      84 -68.7714      85 -68.1925
      86 -68.5023      87 -68.5061      88 -68.5020      89 -68.7284      90 -68.1963
      91 -68.5211      92 -68.6410      93 -68.7803      94 -68.4714      95 -68.3676
      96 -68.1690      97-111.0282      98-111.0105      99-110.7418     100-110.8812
     101-112.3540     102-110.7395     103-110.7484     104-110.8406     105-110.7345
     106 -51.7606     107 -51.6320     108 -51.6649     109 -51.5768     110 -51.5904
     111 -51.6427     112 -51.5704     113 -40.3087     114 -40.2473     115 -40.2894
     116 -40.2710     117 -40.2688     118 -40.2714     119 -40.2833     120 -40.2582
```

The point-charge model gives +0.133 eV for the images. Beyond 6.74 Å the 79 far atoms' potentials differ from the model's by −0.007 V, with a scatter of 0.068 V. So E_corr = 0.133 − (+1)(−0.007) = +0.140 eV.

E_defect − E_perfect = −2211.5105 − (−2232.2350) = 20.724 eV.

With the second sampling of k the same atoms gave this.

```
   1 F= -.22114949E+04 E0= -.22114949E+04  d E =-.490002E-46  mag=    -7.0000
```

There the difference is −2211.4949 − (−2232.2211) = 20.726 eV. The error bar is √(0.002² + 0.068² + 0.064²), which is rounded to 0.10 eV.

Against the pure elements, with E_F = 0, E_f = 20.724 + (0.140) + (−40.371) − (−24.338) + (+1)(0.943) = 5.78 ± 0.10 eV. It becomes 5.78 + (−6.55) − (−1.24) = 0.47 eV when Br-rich and 5.78 + (−4.65) − (0.02) = 1.11 eV when Br-poor. The first start shown for this charge has a formation energy lower by 0.154 eV, and that one counts.

##### Charge 0

VASP printed this energy after each step of the relaxation, in eV, and then these last iterations.

```
   1 F= -.22095691E+04 E0= -.22095691E+04  d E =-.292189E-04  mag=    -5.9985
   1 F= -.22101325E+04 E0= -.22101325E+04  d E =-.221013E+04  mag=    -8.0102
   2 F= -.22102445E+04 E0= -.22102445E+04  d E =-.221024E+04  mag=    -7.9941
   3 F= -.22103097E+04 E0= -.22103097E+04  d E =-.221031E+04  mag=    -7.9956
   4 F= -.22103238E+04 E0= -.22103238E+04  d E =-.221032E+04  mag=    -8.0073
   5 F= -.22103337E+04 E0= -.22103337E+04  d E =-.221033E+04  mag=    -8.0011
   6 F= -.22103383E+04 E0= -.22103383E+04  d E =-.221034E+04  mag=    -7.9996
   7 F= -.22103369E+04 E0= -.22103369E+04  d E =-.221034E+04  mag=    -8.0011
   8 F= -.22103455E+04 E0= -.22103455E+04  d E =-.221035E+04  mag=    -8.0012
   9 F= -.22103441E+04 E0= -.22103441E+04  d E =-.221034E+04  mag=    -7.9985
  10 F= -.22103490E+04 E0= -.22103490E+04  d E =-.221035E+04  mag=    -7.9999
  11 F= -.22103477E+04 E0= -.22103477E+04  d E =-.221035E+04  mag=    -7.9992
  12 F= -.22103509E+04 E0= -.22103509E+04  d E =-.221035E+04  mag=    -8.0001
  13 F= -.22103514E+04 E0= -.22103514E+04  d E =-.221035E+04  mag=    -7.9996
  14 F= -.22103520E+04 E0= -.22103520E+04  d E =-.221035E+04  mag=    -7.9999
  15 F= -.22103509E+04 E0= -.22103509E+04  d E =-.221035E+04  mag=    -8.0003
  16 F= -.22103501E+04 E0= -.22103501E+04  d E =-.221035E+04  mag=    -8.0004
  17 F= -.22103499E+04 E0= -.22103499E+04  d E =-.221035E+04  mag=    -7.9998
   1 F= -.22103510E+04 E0= -.22103510E+04  d E =-.169543E-21  mag=    -8.0000

       N       E                     dE             d eps       ncg     rms          rms(c)
...
DAV:   8    -0.221035379869E+04    0.24678E-02   -0.19220E-02  4110   0.427E-01    0.534E-01
DAV:   9    -0.221035303329E+04    0.76540E-03   -0.72689E-03  3765   0.281E-01    0.447E-01
DAV:  10    -0.221035244773E+04    0.58555E-03   -0.14065E-03  1995   0.192E-01    0.385E-01
DAV:  11    -0.221035182082E+04    0.62692E-03   -0.47124E-04  1395   0.148E-01    0.285E-01
DAV:  12    -0.221035097982E+04    0.84100E-03   -0.36711E-03  2790   0.213E-01    0.133E-01
DAV:  13    -0.221035097146E+04    0.83612E-05   -0.95023E-04  1650   0.187E-01
   1 F= -.22103510E+04 E0= -.22103510E+04  d E =-.169543E-21  mag=    -8.0000

  free  energy   TOTEN  =     -2210.35097146 eV
  energy  without entropy=    -2210.35097146  energy(sigma->0) =    -2210.35097146
```

It has 1 hole more than the nominal charges would give. It started from PET-OMat's structure, with the bonds round one or two ions bent to hold the extra charge, slightly shaken. In 19 steps F fell by 0.78 eV, E0 ended at −2210.3510 eV, and the largest force ended at 0.067 eV/Å. The cell's moment is −8.00 μB, against 0.00 without the defect. The relaxation and the second sampling of k took 69 min of wall time on 60 CPU cores.

Its atoms are Sc 1 to 8, Br 9 to 96, Sn 97 to 105, Gd 106 to 112 and Ho 113 to 120. These are the relaxed atoms nearest to the defect, and any others that moved far, with the moments that VASP found in their spheres.

| Atom | From the defect (Å) | Offset x, y, z (Å) | Moved (Å) | Moment (μB) |
|---|---|---|---|---|
| Sn101 (the defect's) | 0.00 | 0.00 0.00 0.00 | 0.45 | −0.26 |
| Br13 | 2.71 | 2.33 1.26 −0.60 | 0.04 | −0.11 |
| Br14 | 2.72 | 1.10 −0.41 2.46 | 0.16 | −0.03 |
| Br24 | 2.73 | 1.23 −2.34 −0.70 | 0.04 | −0.10 |
| Br73 | 2.83 | −2.20 −1.24 1.28 | 0.09 | −0.11 |
| Br18 | 2.88 | −1.12 2.33 1.26 | 0.07 | −0.08 |
| Br64 | 3.43 | −2.14 −1.29 −2.35 | 0.07 | −0.02 |
| Br9 | 3.45 | −1.02 2.33 −2.34 | 0.08 | −0.02 |
| Sn98 | 3.94 | −1.27 −3.73 −0.27 | 0.08 | 0.00 |
| Sn100 | 4.06 | 1.10 3.90 −0.25 | 0.09 | 0.00 |
| Br26 | 4.17 | 1.11 −0.33 −4.01 | 0.08 | 0.00 |
| Sn97 | 4.48 | −0.05 2.15 3.93 | 0.13 | 0.00 |
| Gd106 | 4.51 | −1.01 −1.78 4.02 | 0.10 | 6.82 |
| Br57 | 4.66 | −4.43 1.31 −0.63 | 0.01 | −0.02 |

VASP's levels round the last filled one were these, in eV.

```
 spin component 1
 k-point     1 :       0.2300    0.2700   -0.2080
  band No.  band energies     occupation
    505       0.5202      1.00000
    506       0.5894      1.00000
    507       0.7316      1.00000
    508       0.7661      1.00000
    509       0.7798      1.00000
    510       0.8100      1.00000
    511       1.3693      0.00000
    512       3.0462      0.00000
    513       3.1315      0.00000
    514       3.1772      0.00000
    515       3.2334      0.00000
    516       3.2845      0.00000
 spin component 2
 k-point     1 :       0.2300    0.2700   -0.2080
  band No.  band energies     occupation
    513       0.5727      1.00000
    514       0.7224      1.00000
    515       0.7551      1.00000
    516       0.7727      1.00000
    517       0.8030      1.00000
    518       0.9042      1.00000
    519       3.0460      0.00000
    520       3.1313      0.00000
    521       3.1771      0.00000
    522       3.2316      0.00000
    523       3.2766      0.00000
    524       3.3349      0.00000
```

The mean potential at the atoms differs from the perfect cell's so that −0.020 eV is added to each, and the perfect cell's highest filled level, 0.821 eV, is taken away. The shares are from VASP's projections on the atoms.

| Spin | Band | Level (eV) | Filling | Atoms spanned | Largest shares |
|---|---|---|---|---|---|
| up | 510 | −0.03 | 1.00 | 25 | Sn105 10%, Sn103 8%, Br57 6% |
| up | 511 | 0.53 | 0.00 | 5.6 | Sn101 35%, Br13 13%, Br24 12% |
| down | 518 | 0.06 | 1.00 | 9.3 | Sn101 25%, Br13 10%, Br24 10% |
| down | 519 | 2.20 | 0.00 | 6.6 | Sc3 22%, Sc4 21%, Sc7 17% |

E_defect − E_perfect = −2210.3510 − (−2232.2350) = 21.884 eV.

With the second sampling of k the same atoms gave this.

```
   1 F= -.22103330E+04 E0= -.22103330E+04  d E =-.463770E-13  mag=    -6.0004
```

There the difference is −2210.3330 − (−2232.2211) = 21.888 eV. The error bar is √(0.004² + 0.007²), which is rounded to 0.01 eV.

Against the pure elements, with E_F = 0, E_f = 21.884 + (−40.371) − (−24.338) = 5.85 ± 0.01 eV. It becomes 5.85 + (−6.55) − (−1.24) = 0.55 eV when Br-rich and 5.85 + (−4.65) − (0.02) = 1.18 eV when Br-poor.

##### Charge −1

VASP printed this energy after each step of the relaxation, in eV, and then these last iterations.

```
   1 F= -.22087230E+04 E0= -.22087230E+04  d E =-.153445E-21  mag=    -7.0000
   1 F= -.22091178E+04 E0= -.22091178E+04  d E =-.220912E+04  mag=    -7.0001
   2 F= -.22091899E+04 E0= -.22091899E+04  d E =-.220919E+04  mag=    -7.0000
   3 F= -.22092127E+04 E0= -.22092127E+04  d E =-.220921E+04  mag=    -7.0001
   4 F= -.22092246E+04 E0= -.22092246E+04  d E =-.220922E+04  mag=    -6.9999
   5 F= -.22092344E+04 E0= -.22092344E+04  d E =-.220923E+04  mag=    -7.0000
   6 F= -.22092357E+04 E0= -.22092357E+04  d E =-.220924E+04  mag=    -7.0001
   7 F= -.22092387E+04 E0= -.22092387E+04  d E =-.220924E+04  mag=    -6.9999
   8 F= -.22092382E+04 E0= -.22092382E+04  d E =-.220924E+04  mag=    -6.9999
   9 F= -.22092395E+04 E0= -.22092395E+04  d E =-.220924E+04  mag=    -7.0001
  10 F= -.22092389E+04 E0= -.22092389E+04  d E =-.220924E+04  mag=    -7.0001
  11 F= -.22092398E+04 E0= -.22092398E+04  d E =-.220924E+04  mag=    -6.9999
  12 F= -.22092364E+04 E0= -.22092364E+04  d E =-.220924E+04  mag=    -7.0000
   1 F= -.22092367E+04 E0= -.22092367E+04  d E =-.158700E-14  mag=    -7.0000

       N       E                     dE             d eps       ncg     rms          rms(c)
DAV:   1    -0.220923659433E+04   -0.22092E+04   -0.91025E-04  1635   0.208E-01    0.512E-02
DAV:   2    -0.220923664409E+04   -0.49756E-04   -0.60012E-04  1575   0.141E-01    0.295E-02
DAV:   3    -0.220923666105E+04   -0.16966E-04   -0.24341E-04  1335   0.138E-01    0.254E-02
DAV:   4    -0.220923667000E+04   -0.89439E-05   -0.14397E-04  1215   0.978E-02
   1 F= -.22092367E+04 E0= -.22092367E+04  d E =-.158700E-14  mag=    -7.0000

  free  energy   TOTEN  =     -2209.23667000 eV
  energy  without entropy=    -2209.23667000  energy(sigma->0) =    -2209.23667000
```

At this charge every ion could keep its nominal one. It started from the perfect crystal's positions, slightly shaken. In 14 steps F fell by 0.51 eV, E0 ended at −2209.2367 eV, and the largest force ended at 0.101 eV/Å. The cell's moment is −7.00 μB, against 0.00 without the defect. The relaxation and the second sampling of k took 291 min of wall time on 60 CPU cores.

Its atoms are Sc 1 to 8, Br 9 to 96, Sn 97 to 105, Gd 106 to 112 and Ho 113 to 120. These are the relaxed atoms nearest to the defect, and any others that moved far, with the moments that VASP found in their spheres.

| Atom | From the defect (Å) | Offset x, y, z (Å) | Moved (Å) | Moment (μB) |
|---|---|---|---|---|
| Sn101 (the defect's) | 0.00 | 0.00 0.00 0.00 | 0.21 | 0.00 |
| Br24 | 2.86 | 1.35 −2.49 −0.40 | 0.17 | 0.00 |
| Br13 | 2.87 | 2.52 1.33 −0.32 | 0.17 | 0.00 |
| Br14 | 2.91 | 1.08 −0.41 2.67 | 0.06 | −0.01 |
| Br73 | 3.04 | −2.21 −1.39 1.57 | 0.11 | −0.01 |
| Br18 | 3.08 | −1.09 2.45 1.53 | 0.11 | 0.00 |
| Br64 | 3.34 | −2.17 −1.39 −2.12 | 0.20 | 0.00 |
| Br9 | 3.36 | −0.99 2.42 −2.11 | 0.21 | 0.00 |
| Br26 | 3.83 | 1.13 −0.32 −3.65 | 0.04 | 0.00 |
| Sn98 | 3.86 | −1.12 −3.69 0.03 | 0.10 | 0.00 |
| Sn100 | 3.96 | 1.22 3.77 0.03 | 0.11 | 0.00 |
| Sn97 | 4.57 | −0.02 2.10 4.06 | 0.06 | 0.00 |
| Br57 | 4.58 | −4.38 1.28 −0.35 | 0.01 | −0.02 |
| Gd106 | 4.66 | −0.98 −1.78 4.20 | 0.04 | 6.82 |

VASP's levels round the last filled one were these, in eV.

```
 spin component 1
 k-point     1 :       0.2300    0.2700   -0.2080
  band No.  band energies     occupation
    506       0.6456      1.00000
    507       0.7848      1.00000
    508       0.8255      1.00000
    509       0.8445      1.00000
    510       0.8856      1.00000
    511       0.9835      1.00000
    512       2.9896      0.00000
    513       3.0628      0.00000
    514       3.1217      0.00000
    515       3.1805      0.00000
    516       3.2442      0.00000
    517       3.2858      0.00000
 spin component 2
 k-point     1 :       0.2300    0.2700   -0.2080
  band No.  band energies     occupation
    513       0.6421      1.00000
    514       0.7868      1.00000
    515       0.8234      1.00000
    516       0.8457      1.00000
    517       0.8874      1.00000
    518       0.9831      1.00000
    519       2.9894      0.00000
    520       3.0628      0.00000
    521       3.1216      0.00000
    522       3.1803      0.00000
    523       3.2359      0.00000
    524       3.2858      0.00000
```

The mean potential at the atoms differs from the perfect cell's so that −0.031 eV is added to each, and the perfect cell's highest filled level, 0.821 eV, is taken away. The shares are from VASP's projections on the atoms.

| Spin | Band | Level (eV) | Filling | Atoms spanned | Largest shares |
|---|---|---|---|---|---|
| up | 511 | 0.13 | 1.00 | 14.9 | Sn101 16%, Br13 9%, Br24 9% |
| up | 512 | 2.14 | 0.00 | 7.1 | Sc8 20%, Sc7 19%, Sc3 19% |
| down | 518 | 0.13 | 1.00 | 15.5 | Sn101 15%, Br13 9%, Br24 9% |
| down | 519 | 2.14 | 0.00 | 7.1 | Sc8 20%, Sc7 19%, Sc3 19% |

VASP's potentials at the atoms were these, in eV.

```
       1 -54.7210       2 -54.6909       3 -55.0000       4 -54.9458       5 -54.9922
       6 -54.9657       7 -54.9782       8 -54.9869       9 -68.1074      10 -68.7553
      11 -68.4239      12 -68.7398      13 -68.1068      14 -68.4151      15 -68.6394
      16 -68.8032      17 -68.4020      18 -68.3121      19 -68.1580      20 -68.6235
      21 -68.7728      22 -68.4623      23 -68.6100      24 -68.1119      25 -68.4864
      26 -68.6398      27 -68.7135      28 -68.4295      29 -68.4275      30 -68.2277
      31 -68.5210      32 -68.6100      33 -68.6248      34 -68.7475      35 -68.0571
      36 -68.4005      37 -68.6409      38 -68.7275      39 -68.6026      40 -68.5694
      41 -68.2302      42 -68.4699      43 -68.6253      44 -68.5502      45 -68.7834
      46 -68.0809      47 -68.4671      48 -68.7179      49 -68.8792      50 -68.5479
      51 -68.2902      52 -68.1711      53 -68.6099      54 -68.6050      55 -68.5831
      56 -68.7900      57 -68.1566      58 -68.4247      59 -68.7413      60 -68.7612
      61 -68.5975      62 -68.5742      63 -68.2467      64 -68.1399      65 -68.5888
      66 -68.5545      67 -68.6777      68 -68.2107      69 -68.5867      70 -68.8603
      71 -68.7743      72 -68.6081      73 -68.1363      74 -68.2122      75 -68.4558
      76 -68.7630      77 -68.6290      78 -68.7909      79 -68.2200      80 -68.4132
      81 -68.7721      82 -68.7909      83 -68.5594      84 -68.4814      85 -68.1953
      86 -68.5316      87 -68.6259      88 -68.6231      89 -68.7705      90 -68.2146
      91 -68.5744      92 -68.7133      93 -68.8970      94 -68.5860      95 -68.3863
      96 -68.2355      97-110.6348      98-110.6382      99-110.7725     100-110.6629
     101-110.6206     102-110.7933     103-110.7844     104-110.7437     105-110.7583
     106 -51.5255     107 -51.5679     108 -51.5810     109 -51.6104     110 -51.6270
     111 -51.5652     112 -51.6136     113 -40.3063     114 -40.3034     115 -40.2850
     116 -40.3439     117 -40.3962     118 -40.3835     119 -40.3502     120 -40.2807
```

The point-charge model gives +0.133 eV for the images. Beyond 6.74 Å the 72 far atoms' potentials differ from the model's by −0.037 V, with a scatter of 0.030 V. So E_corr = 0.133 − (−1)(−0.037) = +0.096 eV.

E_defect − E_perfect = −2209.2367 − (−2232.2350) = 22.998 eV.

With the second sampling of k the same atoms gave this.

```
   1 F= -.22092169E+04 E0= -.22092169E+04  d E =-.290768E-45  mag=    -7.0000
```

There the difference is −2209.2169 − (−2232.2211) = 23.004 eV. The error bar is √(0.006² + 0.030² + 0.009²), which is rounded to 0.03 eV.

Against the pure elements, with E_F = 0, E_f = 22.998 + (0.096) + (−40.371) − (−24.338) + (−1)(0.943) = 6.12 ± 0.03 eV. It becomes 6.12 + (−6.55) − (−1.24) = 0.81 eV when Br-rich and 6.12 + (−4.65) − (0.02) = 1.45 eV when Br-poor.

##### Its transition levels

Its lowest states cross where E_F = (5.85 − (5.62))/1 = 0.23 eV, from +1 to 0 and E_F = (6.12 − (5.85))/1 = 0.27 eV, from 0 to −1.

#### The Sn-on-Ho antisite, on site Ho1

##### Charge +1

VASP printed this energy after each step of the relaxation, in eV, and then these last iterations.

```
   1 F= -.22176186E+04 E0= -.22176123E+04  d E =-.125684E-01  mag=    -0.0062
   1 F= -.22188260E+04 E0= -.22188204E+04  d E =-.221883E+04  mag=    -0.0016
   2 F= -.22191191E+04 E0= -.22191155E+04  d E =-.221912E+04  mag=    -0.0307
   3 F= -.22192304E+04 E0= -.22192304E+04  d E =-.221923E+04  mag=     0.0061
   4 F= -.22193820E+04 E0= -.22193820E+04  d E =-.221938E+04  mag=    -0.0039
   5 F= -.22194047E+04 E0= -.22194047E+04  d E =-.221940E+04  mag=    -0.0036
   6 F= -.22194177E+04 E0= -.22194177E+04  d E =-.221942E+04  mag=    -0.0020
   7 F= -.22194163E+04 E0= -.22194163E+04  d E =-.221942E+04  mag=     0.0009
   8 F= -.22194238E+04 E0= -.22194238E+04  d E =-.221942E+04  mag=    -0.0004
   9 F= -.22194271E+04 E0= -.22194271E+04  d E =-.221943E+04  mag=     0.0010
  10 F= -.22194254E+04 E0= -.22194254E+04  d E =-.221943E+04  mag=    -0.0003
  11 F= -.22194298E+04 E0= -.22194298E+04  d E =-.221943E+04  mag=     0.0009
  12 F= -.22194289E+04 E0= -.22194289E+04  d E =-.221943E+04  mag=    -0.0008
  13 F= -.22194309E+04 E0= -.22194309E+04  d E =-.221943E+04  mag=    -0.0004
  14 F= -.22194307E+04 E0= -.22194307E+04  d E =-.221943E+04  mag=     0.0007
  15 F= -.22194316E+04 E0= -.22194316E+04  d E =-.221943E+04  mag=     0.0004
  16 F= -.22194302E+04 E0= -.22194302E+04  d E =-.221943E+04  mag=    -0.0002
   1 F= -.22194311E+04 E0= -.22194311E+04  d E =-.587015E-14  mag=     0.0000

       N       E                     dE             d eps       ncg     rms          rms(c)
...
DAV:   8    -0.221943235906E+04    0.77738E-03   -0.55285E-03  3570   0.318E-01    0.653E-01
DAV:   9    -0.221943186225E+04    0.49682E-03   -0.15065E-03  1935   0.239E-01    0.531E-01
DAV:  10    -0.221943154528E+04    0.31697E-03   -0.83160E-04  1695   0.201E-01    0.354E-01
DAV:  11    -0.221943121000E+04    0.33528E-03   -0.71425E-04  1485   0.231E-01    0.223E-01
DAV:  12    -0.221943118633E+04    0.23673E-04   -0.35479E-03  2325   0.200E-01    0.144E-01
DAV:  13    -0.221943113138E+04    0.54949E-04   -0.45811E-04  1350   0.211E-01
   1 F= -.22194311E+04 E0= -.22194311E+04  d E =-.587015E-14  mag=     0.0000

  free  energy   TOTEN  =     -2219.43113138 eV
  energy  without entropy=    -2219.43113138  energy(sigma->0) =    -2219.43113138
```

It has 2 holes more than the nominal charges would give. It started from the perfect crystal's positions, with the bonds round one or two ions bent to hold the extra charge, slightly shaken. In 18 steps F fell by 1.81 eV, E0 ended at −2219.4311 eV, and the largest force ended at 0.078 eV/Å. The cell's moment is 0.00 μB, against 0.00 without the defect. The relaxation and the second sampling of k took 103 min of wall time on 60 CPU cores.

Its atoms are Sc 1 to 8, Br 9 to 96, Sn 97 to 105, Gd 106 to 113 and Ho 114 to 120. These are the relaxed atoms nearest to the defect, and any others that moved far, with the moments that VASP found in their spheres.

| Atom | From the defect (Å) | Offset x, y, z (Å) | Moved (Å) | Moment (μB) |
|---|---|---|---|---|
| Sn101 (the defect's) | 0.00 | 0.00 0.00 0.00 | 0.04 | 0.00 |
| Br11 | 2.61 | 1.07 −0.46 −2.34 | 0.14 | −0.01 |
| Br17 | 2.63 | −1.03 0.41 2.38 | 0.18 | 0.00 |
| Br23 | 2.65 | 1.00 −2.29 0.88 | 0.17 | 0.00 |
| Br12 | 2.66 | 2.18 1.36 0.69 | 0.18 | 0.00 |
| Br38 | 2.66 | −0.96 2.33 −0.84 | 0.16 | 0.00 |
| Br27 | 2.66 | −2.21 −1.30 −0.71 | 0.14 | 0.00 |
| Sc4 | 4.06 | 1.23 3.87 −0.03 | 0.02 | 0.00 |
| Ho114 | 4.11 | −1.23 −3.92 0.03 | 0.03 | 0.00 |
| Br19 | 4.60 | −2.25 0.56 −3.97 | 0.02 | −0.02 |
| Br22 | 4.66 | −0.03 −3.98 −2.44 | 0.08 | −0.01 |
| Br50 | 4.68 | 0.07 4.06 2.33 | 0.05 | 0.00 |
| Br71 | 4.77 | 4.48 −1.45 −0.73 | 0.02 | 0.00 |
| Br56 | 4.79 | −4.48 1.53 0.69 | 0.02 | 0.00 |

These pairs are much closer than any of their kind in the perfect crystal: Sn–Ho at 4.11 Å.

VASP's levels round the last filled one were these, in eV.

```
 spin component 1
 k-point     1 :       0.2300    0.2700   -0.2080
  band No.  band energies     occupation
    513       0.5942      1.00000
    514       0.6886      1.00000
    515       0.8300      1.00000
    516       0.8655      1.00000
    517       0.8721      1.00000
    518       0.9002      1.00000
    519       1.6378      0.00000
    520       3.0019      0.00000
    521       3.0749      0.00000
    522       3.1155      0.00000
    523       3.1831      0.00000
    524       3.2095      0.00000
 spin component 2
 k-point     1 :       0.2300    0.2700   -0.2080
  band No.  band energies     occupation
    513       0.5934      1.00000
    514       0.6889      1.00000
    515       0.8312      1.00000
    516       0.8660      1.00000
    517       0.8712      1.00000
    518       0.8995      1.00000
    519       1.6398      0.00000
    520       3.0019      0.00000
    521       3.0752      0.00000
    522       3.1155      0.00000
    523       3.1792      0.00000
    524       3.2096      0.00000
```

The mean potential at the atoms differs from the perfect cell's so that −0.015 eV is added to each, and the perfect cell's highest filled level, 0.821 eV, is taken away. The shares are from VASP's projections on the atoms.

| Spin | Band | Level (eV) | Filling | Atoms spanned | Largest shares |
|---|---|---|---|---|---|
| up | 518 | 0.06 | 1.00 | 24.2 | Sn105 10%, Sn103 9%, Sn102 7% |
| up | 519 | 0.80 | 0.00 | 5.9 | Sn101 35%, Br11 9%, Br38 8% |
| down | 518 | 0.06 | 1.00 | 25 | Sn105 9%, Sn103 8%, Sn102 7% |
| down | 519 | 0.80 | 0.00 | 5.9 | Sn101 35%, Br11 9%, Br38 8% |

VASP's potentials at the atoms were these, in eV.

```
       1 -54.9644       2 -54.9996       3 -55.0093       4 -55.1093       5 -54.8958
       6 -54.8641       7 -54.9797       8 -54.9010       9 -68.6729      10 -68.6675
      11 -69.1696      12 -69.2685      13 -68.1526      14 -68.4414      15 -68.7516
      16 -68.7152      17 -68.8027      18 -68.5765      19 -68.2031      20 -68.5061
      21 -68.6501      22 -68.5469      23 -69.2117      24 -68.1603      25 -68.5031
      26 -68.8474      27 -69.3170      28 -68.5818      29 -68.3105      30 -68.1413
      31 -68.4346      32 -68.7345      33 -68.5531      34 -68.7861      35 -68.1675
      36 -68.3531      37 -68.6766      38 -69.2926      39 -68.5223      40 -68.4748
      41 -68.1412      42 -68.4860      43 -68.5631      44 -68.6003      45 -68.7090
      46 -68.1873      47 -68.5479      48 -68.6598      49 -68.9293      50 -68.5834
      51 -68.3584      52 -68.2213      53 -68.4775      54 -68.6788      55 -68.4486
      56 -68.6678      57 -68.1072      58 -68.3081      59 -68.6391      60 -68.8019
      61 -68.4594      62 -68.4604      63 -68.1380      64 -68.5769      65 -68.7593
      66 -68.4237      67 -68.5692      68 -68.1241      69 -68.4714      70 -68.7597
      71 -68.6537      72 -68.4788      73 -68.3993      74 -68.1684      75 -68.4347
      76 -68.6418      77 -68.5681      78 -68.7188      79 -68.1129      80 -68.3427
      81 -68.6555      82 -68.6797      83 -68.5080      84 -68.5092      85 -68.1554
      86 -68.4430      87 -68.5301      88 -68.5076      89 -68.8403      90 -68.1286
      91 -68.4725      92 -68.6340      93 -68.8182      94 -68.4729      95 -68.3069
      96 -68.1153      97-110.7245      98-110.7055      99-110.6855     100-110.7109
     101-112.5554     102-110.6649     103-110.6564     104-110.6932     105-110.6638
     106 -51.6130     107 -51.6099     108 -51.5442     109 -51.5858     110 -51.5096
     111 -51.5258     112 -51.5321     113 -51.5276     114 -40.5255     115 -40.3293
     116 -40.2800     117 -40.2692     118 -40.2844     119 -40.2614     120 -40.2756
```

The point-charge model gives +0.133 eV for the images. Beyond 6.74 Å the 72 far atoms' potentials differ from the model's by −0.020 V, with a scatter of 0.029 V. So E_corr = 0.133 − (+1)(−0.020) = +0.153 eV.

E_defect − E_perfect = −2219.4311 − (−2232.2350) = 12.804 eV.

With the second sampling of k the same atoms gave this.

```
   1 F= -.22194188E+04 E0= -.22194188E+04  d E =-.558728E-62  mag=    -0.0000
```

There the difference is −2219.4188 − (−2232.2211) = 12.802 eV. The error bar is √(0.002² + 0.029² + 0.005²), which is rounded to 0.03 eV.

Against the pure elements, with E_F = 0, E_f = 12.804 + (0.153) + (−32.634) − (−24.338) + (+1)(0.943) = 5.61 ± 0.03 eV. It becomes 5.61 + (−6.64) − (−1.24) = 0.21 eV when Br-rich and 5.61 + (−4.74) − (0.02) = 0.84 eV when Br-poor.

Another start, started with one Sn oxidised by two, ended at nearly the same energy, in 67 min of wall time on 60 CPU cores.

```
1 F= -.22194289E+04 E0= -.22194289E+04  d E =-.464111E-15  mag=     0.0000
```

##### Charge 0

VASP printed this energy after each step of the relaxation, in eV, and then these last iterations.

```
   1 F= -.22174294E+04 E0= -.22174255E+04  d E =-.783742E-02  mag=    -0.9935
   1 F= -.22179280E+04 E0= -.22179280E+04  d E =-.221793E+04  mag=    -1.0173
   2 F= -.22179653E+04 E0= -.22179653E+04  d E =-.221797E+04  mag=    -0.9997
   3 F= -.22180974E+04 E0= -.22180974E+04  d E =-.221810E+04  mag=    -0.9982
   4 F= -.22180438E+04 E0= -.22180438E+04  d E =-.221804E+04  mag=    -1.0042
   5 F= -.22181088E+04 E0= -.22181088E+04  d E =-.221811E+04  mag=    -0.9997
   6 F= -.22181103E+04 E0= -.22181103E+04  d E =-.221811E+04  mag=    -1.0001
   7 F= -.22181137E+04 E0= -.22181137E+04  d E =-.221811E+04  mag=    -0.9995
   8 F= -.22181117E+04 E0= -.22181117E+04  d E =-.221811E+04  mag=    -0.9994
   9 F= -.22181155E+04 E0= -.22181155E+04  d E =-.221812E+04  mag=    -0.9999
  10 F= -.22181147E+04 E0= -.22181147E+04  d E =-.221811E+04  mag=    -0.9995
  11 F= -.22181165E+04 E0= -.22181165E+04  d E =-.221812E+04  mag=    -0.9996
  12 F= -.22181163E+04 E0= -.22181163E+04  d E =-.221812E+04  mag=    -1.0002
  13 F= -.22181178E+04 E0= -.22181178E+04  d E =-.221812E+04  mag=    -1.0003
  14 F= -.22181172E+04 E0= -.22181172E+04  d E =-.221812E+04  mag=    -0.9996
   1 F= -.22181179E+04 E0= -.22181179E+04  d E =-.477112E-39  mag=    -1.0000

       N       E                     dE             d eps       ncg     rms          rms(c)
DAV:   1    -0.221811747178E+04   -0.22181E+04   -0.31017E-03  2760   0.355E-01    0.908E-02
DAV:   2    -0.221811786746E+04   -0.39567E-03   -0.44857E-03  3210   0.169E-01    0.943E-02
DAV:   3    -0.221811783342E+04    0.34040E-04   -0.31340E-04  1395   0.130E-01    0.885E-02
DAV:   4    -0.221811787030E+04   -0.36881E-04   -0.13132E-04  1305   0.106E-01
   1 F= -.22181179E+04 E0= -.22181179E+04  d E =-.477112E-39  mag=    -1.0000

  free  energy   TOTEN  =     -2218.11787030 eV
  energy  without entropy=    -2218.11787030  energy(sigma->0) =    -2218.11787030
```

It has 1 hole more than the nominal charges would give. It started from PET-OMat's structure, with the bonds round one or two ions bent to hold the extra charge, slightly shaken. In 16 steps F fell by 0.69 eV, E0 ended at −2218.1179 eV, and the largest force ended at 0.116 eV/Å. The cell's moment is −1.00 μB, against 0.00 without the defect. The relaxation and the second sampling of k took 78 min of wall time on 60 CPU cores.

Its atoms are Sc 1 to 8, Br 9 to 96, Sn 97 to 105, Gd 106 to 113 and Ho 114 to 120. These are the relaxed atoms nearest to the defect, and any others that moved far, with the moments that VASP found in their spheres.

| Atom | From the defect (Å) | Offset x, y, z (Å) | Moved (Å) | Moment (μB) |
|---|---|---|---|---|
| Sn101 (the defect's) | 0.00 | 0.00 0.00 0.00 | 0.07 | −0.27 |
| Br11 | 2.70 | 1.08 −0.52 −2.43 | 0.06 | −0.09 |
| Br23 | 2.78 | 0.99 −2.44 0.90 | 0.02 | −0.07 |
| Br12 | 2.80 | 2.24 1.51 0.70 | 0.02 | −0.07 |
| Br27 | 2.80 | −2.30 −1.42 −0.73 | 0.02 | −0.07 |
| Br38 | 2.80 | −0.95 2.50 −0.85 | 0.03 | −0.08 |
| Br17 | 2.84 | −1.12 0.39 2.59 | 0.03 | −0.06 |
| Sc4 | 4.04 | 1.20 3.86 −0.01 | 0.01 | −0.02 |
| Ho114 | 4.09 | −1.25 −3.89 0.06 | 0.01 | −0.01 |
| Br19 | 4.58 | −2.26 0.57 −3.94 | 0.02 | −0.02 |
| Br22 | 4.71 | −0.07 −4.04 −2.43 | 0.01 | −0.01 |
| Br71 | 4.72 | 4.44 −1.42 −0.68 | 0.01 | 0.00 |
| Br50 | 4.73 | 0.06 4.08 2.38 | 0.03 | 0.00 |
| Gd107 | 4.79 | −0.86 −1.87 −4.33 | 0.02 | 6.82 |

These pairs are much closer than any of their kind in the perfect crystal: Sn–Ho at 4.09 Å.

VASP's levels round the last filled one were these, in eV.

```
 spin component 1
 k-point     1 :       0.2300    0.2700   -0.2080
  band No.  band energies     occupation
    513       0.5426      1.00000
    514       0.6350      1.00000
    515       0.7824      1.00000
    516       0.8095      1.00000
    517       0.8254      1.00000
    518       0.8291      1.00000
    519       1.4025      0.00000
    520       3.0741      0.00000
    521       3.1223      0.00000
    522       3.2137      0.00000
    523       3.2255      0.00000
    524       3.2420      0.00000
 spin component 2
 k-point     1 :       0.2300    0.2700   -0.2080
  band No.  band energies     occupation
    514       0.6340      1.00000
    515       0.7811      1.00000
    516       0.8078      1.00000
    517       0.8243      1.00000
    518       0.8265      1.00000
    519       1.0272      1.00000
    520       3.0683      0.00000
    521       3.1163      0.00000
    522       3.1933      0.00000
    523       3.2139      0.00000
    524       3.2397      0.00000
    525       3.2819      0.00000
```

The mean potential at the atoms differs from the perfect cell's so that −0.024 eV is added to each, and the perfect cell's highest filled level, 0.821 eV, is taken away. The shares are from VASP's projections on the atoms.

| Spin | Band | Level (eV) | Filling | Atoms spanned | Largest shares |
|---|---|---|---|---|---|
| up | 518 | −0.02 | 1.00 | 27.4 | Sn97 9%, Sn100 7%, Sn98 6% |
| up | 519 | 0.56 | 0.00 | 6.2 | Sn101 34%, Br11 10%, Br38 9% |
| down | 519 | 0.18 | 1.00 | 6.7 | Sn101 32%, Br11 9%, Br38 9% |
| down | 520 | 2.22 | 0.00 | 10.4 | Sc5 15%, Sc6 14%, Sc1 12% |

E_defect − E_perfect = −2218.1179 − (−2232.2350) = 14.117 eV.

With the second sampling of k the same atoms gave this.

```
   1 F= -.22181045E+04 E0= -.22181045E+04  d E =-.181031E-15  mag=    -1.0010
```

There the difference is −2218.1045 − (−2232.2211) = 14.117 eV. The error bar is √(0.001² + 0.006²), which is rounded to 0.01 eV.

Against the pure elements, with E_F = 0, E_f = 14.117 + (−32.634) − (−24.338) = 5.82 ± 0.01 eV. It becomes 5.82 + (−6.64) − (−1.24) = 0.43 eV when Br-rich and 5.82 + (−4.74) − (0.02) = 1.06 eV when Br-poor.

##### Charge −1

VASP printed this energy after each step of the relaxation, in eV, and then these last iterations.

```
   1 F= -.22164187E+04 E0= -.22164187E+04  d E =-.506162E-61  mag=     0.0000
   1 F= -.22169435E+04 E0= -.22169435E+04  d E =-.221694E+04  mag=     0.0000
   2 F= -.22169780E+04 E0= -.22169780E+04  d E =-.221698E+04  mag=     0.0000
   3 F= -.22169983E+04 E0= -.22169983E+04  d E =-.221700E+04  mag=     0.0000
   4 F= -.22170008E+04 E0= -.22170008E+04  d E =-.221700E+04  mag=     0.0000
   5 F= -.22170049E+04 E0= -.22170049E+04  d E =-.221700E+04  mag=     0.0000
   6 F= -.22170050E+04 E0= -.22170050E+04  d E =-.221700E+04  mag=     0.0000
   7 F= -.22170067E+04 E0= -.22170067E+04  d E =-.221701E+04  mag=     0.0000
   8 F= -.22170070E+04 E0= -.22170070E+04  d E =-.221701E+04  mag=     0.0000
   9 F= -.22170078E+04 E0= -.22170078E+04  d E =-.221701E+04  mag=     0.0000
  10 F= -.22170074E+04 E0= -.22170074E+04  d E =-.221701E+04  mag=    -0.0000
  11 F= -.22170071E+04 E0= -.22170071E+04  d E =-.221701E+04  mag=     0.0000
  12 F= -.22170049E+04 E0= -.22170049E+04  d E =-.221700E+04  mag=    -0.0000
   1 F= -.22170068E+04 E0= -.22170068E+04  d E =-.154265E-49  mag=    -0.0000

       N       E                     dE             d eps       ncg     rms          rms(c)
...
DAV:   5    -0.221704229153E+04    0.45111E-01   -0.47632E-02  3975   0.641E-01    0.189E+00
DAV:   6    -0.221702211221E+04    0.20179E-01   -0.56468E-02  4185   0.601E-01    0.115E+00
DAV:   7    -0.221700825887E+04    0.13853E-01   -0.33256E-02  4110   0.563E-01    0.601E-01
DAV:   8    -0.221700636571E+04    0.18932E-02   -0.34024E-02  4140   0.549E-01    0.442E-01
DAV:   9    -0.221700683588E+04   -0.47017E-03   -0.87664E-03  4005   0.404E-01    0.467E-01
DAV:  10    -0.221700683302E+04    0.28632E-05   -0.15041E-03  1755   0.244E-01
   1 F= -.22170068E+04 E0= -.22170068E+04  d E =-.154265E-49  mag=    -0.0000

  free  energy   TOTEN  =     -2217.00683302 eV
  energy  without entropy=    -2217.00683302  energy(sigma->0) =    -2217.00683302
```

At this charge every ion could keep its nominal one. It started from the perfect crystal's positions, slightly shaken. In 14 steps F fell by 0.59 eV, E0 ended at −2217.0068 eV, and the largest force ended at 0.082 eV/Å. The cell's moment is 0.00 μB, against 0.00 without the defect. The relaxation and the second sampling of k took 54 min of wall time on 60 CPU cores.

Its atoms are Sc 1 to 8, Br 9 to 96, Sn 97 to 105, Gd 106 to 113 and Ho 114 to 120. These are the relaxed atoms nearest to the defect, and any others that moved far, with the moments that VASP found in their spheres.

| Atom | From the defect (Å) | Offset x, y, z (Å) | Moved (Å) | Moment (μB) |
|---|---|---|---|---|
| Sn101 (the defect's) | 0.00 | 0.00 0.00 0.00 | 0.08 | 0.00 |
| Br11 | 2.82 | 1.03 −0.57 −2.56 | 0.13 | −0.01 |
| Br23 | 2.95 | 0.97 −2.65 0.87 | 0.21 | 0.00 |
| Br27 | 2.95 | −2.39 −1.53 −0.83 | 0.17 | 0.00 |
| Br38 | 2.97 | −0.94 2.66 −0.93 | 0.18 | 0.00 |
| Br12 | 2.98 | 2.34 1.72 0.67 | 0.23 | 0.00 |
| Br17 | 2.99 | −1.25 0.36 2.70 | 0.18 | 0.00 |
| Sc4 | 4.06 | 1.17 3.89 −0.07 | 0.03 | 0.00 |
| Ho114 | 4.08 | −1.29 −3.87 0.02 | 0.00 | 0.00 |
| Br19 | 4.64 | −2.31 0.59 −3.98 | 0.02 | −0.02 |
| Br71 | 4.65 | 4.39 −1.37 −0.72 | 0.03 | 0.00 |
| Br21 | 4.72 | 2.31 −0.75 4.05 | 0.03 | 0.00 |
| Br50 | 4.78 | 0.02 4.16 2.36 | 0.03 | 0.00 |
| Br22 | 4.79 | −0.15 −4.09 −2.50 | 0.07 | −0.01 |

These pairs are much closer than any of their kind in the perfect crystal: Sn–Ho at 4.08 Å.

VASP's levels round the last filled one were these, in eV.

```
 spin component 1
 k-point     1 :       0.2300    0.2700   -0.2080
  band No.  band energies     occupation
    514       0.6119      1.00000
    515       0.7545      1.00000
    516       0.7872      1.00000
    517       0.7928      1.00000
    518       0.8178      1.00000
    519       0.9095      1.00000
    520       3.0244      0.00000
    521       3.1489      0.00000
    522       3.1949      0.00000
    523       3.2078      0.00000
    524       3.3085      0.00000
    525       3.3568      0.00000
 spin component 2
 k-point     1 :       0.2300    0.2700   -0.2080
  band No.  band energies     occupation
    514       0.6114      1.00000
    515       0.7562      1.00000
    516       0.7871      1.00000
    517       0.7931      1.00000
    518       0.8169      1.00000
    519       0.9104      1.00000
    520       3.0246      0.00000
    521       3.1486      0.00000
    522       3.1981      0.00000
    523       3.2093      0.00000
    524       3.3060      0.00000
    525       3.3588      0.00000
```

The mean potential at the atoms differs from the perfect cell's so that −0.036 eV is added to each, and the perfect cell's highest filled level, 0.821 eV, is taken away. The shares are from VASP's projections on the atoms.

| Spin | Band | Level (eV) | Filling | Atoms spanned | Largest shares |
|---|---|---|---|---|---|
| up | 519 | 0.05 | 1.00 | 8 | Sn101 28%, Br11 11%, Br23 9% |
| up | 520 | 2.17 | 0.00 | 3.8 | Sc5 36%, Sc6 35%, Sc1 7% |
| down | 519 | 0.05 | 1.00 | 8 | Sn101 28%, Br11 11%, Br23 9% |
| down | 520 | 2.17 | 0.00 | 3.8 | Sc5 36%, Sc6 35%, Sc1 7% |

VASP's potentials at the atoms were these, in eV.

```
       1 -54.9258       2 -54.6463       3 -54.8508       4 -54.5348       5 -55.0064
       6 -54.9915       7 -54.8850       8 -54.9297       9 -68.4762      10 -68.7579
      11 -68.3622      12 -68.2696      13 -68.2063      14 -68.3306      15 -68.6470
      16 -68.7197      17 -68.0521      18 -68.4901      19 -68.2127      20 -68.6403
      21 -68.7722      22 -68.4029      23 -68.1937      24 -68.2181      25 -68.5629
      26 -68.7924      27 -68.3520      28 -68.4652      29 -68.4532      30 -68.2364
      31 -68.5239      32 -68.6414      33 -68.5944      34 -68.6051      35 -68.2199
      36 -68.4174      37 -68.7486      38 -68.3502      39 -68.5317      40 -68.5806
      41 -68.2336      42 -68.4947      43 -68.6046      44 -68.4497      45 -68.7178
      46 -68.2142      47 -68.4947      48 -68.7266      49 -68.7050      50 -68.4222
      51 -68.3940      52 -68.1612      53 -68.6102      54 -68.7318      55 -68.5696
      56 -68.7406      57 -68.2578      58 -68.4670      59 -68.7731      60 -68.6252
      61 -68.5886      62 -68.5924      63 -68.2589      64 -68.5696      65 -68.6398
      66 -68.5494      67 -68.6269      68 -68.2625      69 -68.6054      70 -68.8874
      71 -68.7301      72 -68.5831      73 -68.4041      74 -68.2192      75 -68.5280
      76 -68.7610      77 -68.5650      78 -68.6994      79 -68.2737      80 -68.4217
      81 -68.7684      82 -68.7521      83 -68.5485      84 -68.5622      85 -68.2105
      86 -68.5677      87 -68.6530      88 -68.5866      89 -68.5588      90 -68.2604
      91 -68.6001      92 -68.7514      93 -68.8204      94 -68.5599      95 -68.4433
      96 -68.2273      97-110.7464      98-110.7747      99-110.7873     100-110.7651
     101-110.7041     102-110.8123     103-110.8204     104-110.7663     105-110.8135
     106 -51.5714     107 -51.5329     108 -51.6081     109 -51.5605     110 -51.6503
     111 -51.6399     112 -51.6236     113 -51.6181     114 -40.0073     115 -40.2928
     116 -40.3412     117 -40.3545     118 -40.3215     119 -40.3836     120 -40.3478
```

The point-charge model gives +0.133 eV for the images. Beyond 6.74 Å the 72 far atoms' potentials differ from the model's by −0.034 V, with a scatter of 0.027 V. So E_corr = 0.133 − (−1)(−0.034) = +0.099 eV.

E_defect − E_perfect = −2217.0068 − (−2232.2350) = 15.228 eV.

With the second sampling of k the same atoms gave this.

```
   1 F= -.22169925E+04 E0= -.22169925E+04  d E =-.187211E-15  mag=     0.0000
```

There the difference is −2216.9925 − (−2232.2211) = 15.229 eV. The error bar is √(0.000² + 0.027² + 0.007²), which is rounded to 0.03 eV.

Against the pure elements, with E_F = 0, E_f = 15.228 + (0.099) + (−32.634) − (−24.338) + (−1)(0.943) = 6.09 ± 0.03 eV. It becomes 6.09 + (−6.64) − (−1.24) = 0.69 eV when Br-rich and 6.09 + (−4.74) − (0.02) = 1.33 eV when Br-poor.

##### Its transition levels

Its lowest states cross where E_F = (5.82 − (5.61))/1 = 0.22 eV, from +1 to 0 and E_F = (6.09 − (5.82))/1 = 0.27 eV, from 0 to −1.

#### The Sn-on-Sc antisite, on site Sc1

##### Charge +1

VASP printed this energy after each step of the relaxation, in eV, and then these last iterations.

```
   1 F= -.22403706E+04 E0= -.22403706E+04  d E =-.106276E-36  mag=     0.0001
   1 F= -.22415806E+04 E0= -.22415806E+04  d E =-.224158E+04  mag=    -0.0000
   2 F= -.22417082E+04 E0= -.22417082E+04  d E =-.224171E+04  mag=    -0.0000
   3 F= -.22417583E+04 E0= -.22417583E+04  d E =-.224176E+04  mag=     0.0000
   4 F= -.22417682E+04 E0= -.22417682E+04  d E =-.224177E+04  mag=    -0.0000
   5 F= -.22417722E+04 E0= -.22417722E+04  d E =-.224177E+04  mag=    -0.0000
   6 F= -.22417722E+04 E0= -.22417722E+04  d E =-.224177E+04  mag=    -0.0000
   7 F= -.22417733E+04 E0= -.22417733E+04  d E =-.224177E+04  mag=    -0.0000
   8 F= -.22417733E+04 E0= -.22417733E+04  d E =-.224177E+04  mag=     0.0000
   9 F= -.22417738E+04 E0= -.22417738E+04  d E =-.224177E+04  mag=    -0.0000
  10 F= -.22417735E+04 E0= -.22417735E+04  d E =-.224177E+04  mag=    -0.0000
  11 F= -.22417736E+04 E0= -.22417736E+04  d E =-.224177E+04  mag=     0.0000
  12 F= -.22417734E+04 E0= -.22417734E+04  d E =-.224177E+04  mag=    -0.0000
   1 F= -.22417729E+04 E0= -.22417729E+04  d E =-.785742E-24  mag=    -0.0000

       N       E                     dE             d eps       ncg     rms          rms(c)
...
DAV:   7    -0.224177731070E+04    0.65636E-03   -0.14044E-02  4140   0.524E-01    0.853E-01
DAV:   8    -0.224177670425E+04    0.60646E-03   -0.32959E-03  2685   0.320E-01    0.751E-01
DAV:   9    -0.224177436300E+04    0.23412E-02   -0.26125E-03  2460   0.240E-01    0.450E-01
DAV:  10    -0.224177311474E+04    0.12483E-02   -0.54415E-03  3105   0.264E-01    0.268E-01
DAV:  11    -0.224177307510E+04    0.39644E-04   -0.26869E-03  2775   0.195E-01    0.217E-01
DAV:  12    -0.224177294826E+04    0.12684E-03   -0.32071E-04  1305   0.174E-01
   1 F= -.22417729E+04 E0= -.22417729E+04  d E =-.785742E-24  mag=    -0.0000

  free  energy   TOTEN  =     -2241.77294826 eV
  energy  without entropy=    -2241.77294826  energy(sigma->0) =    -2241.77294826
```

It has 2 holes more than the nominal charges would give. It started from the perfect crystal's positions, with the bonds round one or two ions bent to hold the extra charge, slightly shaken. In 14 steps F fell by 1.40 eV, E0 ended at −2241.7730 eV, and the largest force ended at 0.053 eV/Å. The cell's moment is 0.00 μB, against 0.00 without the defect. The relaxation and the second sampling of k took 67 min of wall time on 60 CPU cores.

Its atoms are Sc 1 to 7, Br 8 to 95, Sn 96 to 104, Gd 105 to 112 and Ho 113 to 120. These are the relaxed atoms nearest to the defect, and any others that moved far, with the moments that VASP found in their spheres.

| Atom | From the defect (Å) | Offset x, y, z (Å) | Moved (Å) | Moment (μB) |
|---|---|---|---|---|
| Sn96 (the defect's) | 0.00 | 0.00 0.00 0.00 | 0.03 | 0.00 |
| Br63 | 2.60 | −1.10 0.43 2.32 | 0.07 | −0.01 |
| Br27 | 2.64 | 1.09 −0.49 −2.36 | 0.06 | 0.00 |
| Br64 | 2.64 | −0.95 2.30 −0.90 | 0.05 | 0.00 |
| Br53 | 2.65 | −2.19 −1.30 −0.74 | 0.03 | 0.00 |
| Br25 | 2.65 | 2.19 1.31 0.71 | 0.06 | 0.00 |
| Br36 | 2.66 | 1.00 −2.33 0.80 | 0.03 | 0.00 |
| Sc1 | 3.99 | 1.20 3.81 −0.02 | 0.10 | 0.00 |
| Ho120 | 4.14 | −1.24 −3.95 −0.09 | 0.10 | 0.00 |
| Br23 | 4.55 | 2.23 −0.65 3.91 | 0.05 | −0.02 |
| Br8 | 4.55 | 0.07 3.91 2.33 | 0.05 | −0.01 |
| Br66 | 4.75 | −2.33 0.66 −4.08 | 0.01 | 0.00 |
| Br16 | 4.77 | 2.27 3.44 −2.40 | 0.04 | 0.00 |
| Gd105 | 4.78 | 0.87 1.79 4.34 | 0.07 | 6.82 |

These pairs are much closer than any of their kind in the perfect crystal: Sn–Sc at 3.99 Å and Sn–Ho at 4.14 Å.

VASP's levels round the last filled one were these, in eV.

```
 spin component 1
 k-point     1 :       0.2300    0.2700   -0.2080
  band No.  band energies     occupation
    512       0.6118      1.00000
    513       0.7054      1.00000
    514       0.8473      1.00000
    515       0.8850      1.00000
    516       0.8869      1.00000
    517       0.9166      1.00000
    518       1.6256      0.00000
    519       3.0783      0.00000
    520       3.1279      0.00000
    521       3.2026      0.00000
    522       3.2337      0.00000
    523       3.2458      0.00000
 spin component 2
 k-point     1 :       0.2300    0.2700   -0.2080
  band No.  band energies     occupation
    512       0.6110      1.00000
    513       0.7057      1.00000
    514       0.8488      1.00000
    515       0.8848      1.00000
    516       0.8871      1.00000
    517       0.9158      1.00000
    518       1.6272      0.00000
    519       3.0784      0.00000
    520       3.1279      0.00000
    521       3.2037      0.00000
    522       3.2338      0.00000
    523       3.2489      0.00000
```

The mean potential at the atoms differs from the perfect cell's so that −0.026 eV is added to each, and the perfect cell's highest filled level, 0.821 eV, is taken away. The shares are from VASP's projections on the atoms.

| Spin | Band | Level (eV) | Filling | Atoms spanned | Largest shares |
|---|---|---|---|---|---|
| up | 517 | 0.07 | 1.00 | 22.9 | Sn101 11%, Sn99 9%, Br95 6% |
| up | 518 | 0.78 | 0.00 | 5.9 | Sn96 35%, Br63 9%, Br36 8% |
| down | 517 | 0.07 | 1.00 | 24.1 | Sn101 10%, Sn99 9%, Br95 5% |
| down | 518 | 0.78 | 0.00 | 5.9 | Sn96 35%, Br63 9%, Br36 8% |

VASP's potentials at the atoms were these, in eV.

```
       1 -55.1104       2 -54.8804       3 -54.8827       4 -54.9064       5 -54.8992
       6 -54.9208       7 -54.8782       8 -68.6129       9 -68.6877      10 -68.4822
      11 -68.6585      12 -68.1455      13 -68.3807      14 -68.8720      15 -68.6276
      16 -68.6057      17 -68.4874      18 -68.1443      19 -68.5241      20 -68.6945
      21 -68.5545      22 -68.5830      23 -68.1721      24 -68.5538      25 -69.4066
      26 -68.6801      27 -68.9371      28 -68.3004      29 -68.1004      30 -68.4344
      31 -68.8791      32 -68.5411      33 -68.6745      34 -68.2103      35 -68.3367
      36 -69.3371      37 -68.6574      38 -68.4644      39 -68.4583      40 -68.1026
      41 -68.4773      42 -68.6123      43 -68.4964      44 -68.6694      45 -68.1563
      46 -68.4859      47 -68.7145      48 -68.7509      49 -68.4936      50 -68.3411
      51 -68.1418      52 -68.4997      53 -69.3151      54 -68.4152      55 -68.6458
      56 -68.1244      57 -68.2850      58 -68.7202      59 -68.6915      60 -68.4605
      61 -68.4474      62 -68.1091      63 -69.2427      64 -69.3079      65 -68.3950
      66 -68.5135      67 -68.1171      68 -68.4540      69 -68.8046      70 -68.6113
      71 -68.4672      72 -68.4210      73 -68.1345      74 -68.5016      75 -68.7143
      76 -68.5054      77 -68.6263      78 -68.1171      79 -68.3001      80 -68.6966
      81 -68.6382      82 -68.5526      83 -68.5324      84 -68.1571      85 -68.4712
      86 -68.7021      87 -68.4821      88 -68.6630      89 -68.1331      90 -68.4594
      91 -68.8084      92 -68.7731      93 -68.4838      94 -68.3203      95 -68.0921
      96-112.6182      97-110.6894      98-110.6958      99-110.6438     100-110.6777
     101-110.6404     102-110.6494     103-110.6860     104-110.6719     105 -51.6024
     106 -51.5834     107 -51.5222     108 -51.5154     109 -51.5084     110 -51.4869
     111 -51.5538     112 -51.5226     113 -40.3105     114 -40.3569     115 -40.3723
     116 -40.2762     117 -40.2493     118 -40.2259     119 -40.3428     120 -40.4764
```

The point-charge model gives +0.133 eV for the images. Beyond 6.74 Å the 74 far atoms' potentials differ from the model's by −0.036 V, with a scatter of 0.026 V. So E_corr = 0.133 − (+1)(−0.036) = +0.169 eV.

E_defect − E_perfect = −2241.7730 − (−2232.2350) = −9.538 eV.

With the second sampling of k the same atoms gave this.

```
   1 F= -.22417622E+04 E0= -.22417622E+04  d E =-.751724E-43  mag=    -0.0000
```

There the difference is −2241.7622 − (−2232.2211) = −9.541 eV. The error bar is √(0.003² + 0.026² + 0.005²), which is rounded to 0.03 eV.

Against the pure elements, with E_F = 0, E_f = −9.538 + (0.169) + (−11.084) − (−24.338) + (+1)(0.943) = 4.83 ± 0.03 eV. It becomes 4.83 + (−5.98) − (−1.24) = 0.10 eV when Br-rich and 4.83 + (−4.07) − (0.02) = 0.73 eV when Br-poor.

Another start, started with one Sn oxidised by two, ended at nearly the same energy, in 58 min of wall time on 60 CPU cores.

```
1 F= -.22417743E+04 E0= -.22417743E+04  d E =-.823523E-23  mag=     0.0000
```

##### Charge 0

VASP printed this energy after each step of the relaxation, in eV, and then these last iterations.

```
   1 F= -.22396729E+04 E0= -.22396701E+04  d E =-.564286E-02  mag=     0.9822
   1 F= -.22402989E+04 E0= -.22402989E+04  d E =-.224030E+04  mag=     1.0000
   2 F= -.22403667E+04 E0= -.22403667E+04  d E =-.224037E+04  mag=     1.0000
   3 F= -.22404086E+04 E0= -.22404086E+04  d E =-.224041E+04  mag=     0.9999
   4 F= -.22404100E+04 E0= -.22404100E+04  d E =-.224041E+04  mag=     1.0000
   5 F= -.22404151E+04 E0= -.22404151E+04  d E =-.224042E+04  mag=     1.0000
   6 F= -.22404169E+04 E0= -.22404169E+04  d E =-.224042E+04  mag=     0.9999
   7 F= -.22404175E+04 E0= -.22404175E+04  d E =-.224042E+04  mag=     1.0001
   8 F= -.22404179E+04 E0= -.22404179E+04  d E =-.224042E+04  mag=     1.0001
   9 F= -.22404189E+04 E0= -.22404189E+04  d E =-.224042E+04  mag=     1.0000
  10 F= -.22404171E+04 E0= -.22404171E+04  d E =-.224042E+04  mag=     1.0000
  11 F= -.22404195E+04 E0= -.22404195E+04  d E =-.224042E+04  mag=     1.0000
  12 F= -.22404181E+04 E0= -.22404181E+04  d E =-.224042E+04  mag=     1.0000
   1 F= -.22404184E+04 E0= -.22404184E+04  d E =-.224834E-35  mag=     1.0000

       N       E                     dE             d eps       ncg     rms          rms(c)
DAV:   1    -0.224041830001E+04   -0.22404E+04   -0.63802E-04  1455   0.243E-01    0.442E-02
DAV:   2    -0.224041834067E+04   -0.40669E-04   -0.44297E-04  1410   0.149E-01    0.336E-02
DAV:   3    -0.224041836070E+04   -0.20023E-04   -0.22390E-04  1260   0.138E-01    0.255E-02
DAV:   4    -0.224041837362E+04   -0.12926E-04   -0.15611E-04  1215   0.107E-01
   1 F= -.22404184E+04 E0= -.22404184E+04  d E =-.224834E-35  mag=     1.0000

  free  energy   TOTEN  =     -2240.41837362 eV
  energy  without entropy=    -2240.41837362  energy(sigma->0) =    -2240.41837362
```

It has 1 hole more than the nominal charges would give. It started from PET-OMat's structure, with the bonds round one or two ions bent to hold the extra charge, slightly shaken. In 14 steps F fell by 0.75 eV, E0 ended at −2240.4184 eV, and the largest force ended at 0.084 eV/Å. The cell's moment is 1.00 μB, against 0.00 without the defect. The relaxation and the second sampling of k took 64 min of wall time on 60 CPU cores.

Its atoms are Sc 1 to 7, Br 8 to 95, Sn 96 to 104, Gd 105 to 112 and Ho 113 to 120. These are the relaxed atoms nearest to the defect, and any others that moved far, with the moments that VASP found in their spheres.

| Atom | From the defect (Å) | Offset x, y, z (Å) | Moved (Å) | Moment (μB) |
|---|---|---|---|---|
| Sn96 (the defect's) | 0.00 | 0.00 0.00 0.00 | 0.07 | 0.27 |
| Br63 | 2.70 | −1.11 0.48 2.42 | 0.16 | 0.08 |
| Br64 | 2.78 | −0.93 2.45 −0.92 | 0.13 | 0.07 |
| Br53 | 2.79 | −2.27 −1.43 −0.77 | 0.15 | 0.07 |
| Br27 | 2.80 | 1.13 −0.54 −2.50 | 0.11 | 0.06 |
| Br25 | 2.80 | 2.28 1.46 0.75 | 0.11 | 0.07 |
| Br36 | 2.81 | 1.02 −2.48 0.82 | 0.13 | 0.07 |
| Sc1 | 3.96 | 1.20 3.77 −0.02 | 0.06 | 0.02 |
| Ho120 | 4.09 | −1.19 −3.91 −0.10 | 0.06 | 0.01 |
| Br23 | 4.54 | 2.26 −0.65 3.89 | 0.06 | −0.02 |
| Br8 | 4.63 | 0.09 3.98 2.35 | 0.04 | −0.01 |
| Gd105 | 4.71 | 0.87 1.79 4.27 | 0.02 | 6.82 |
| Br66 | 4.72 | −2.29 0.66 −4.08 | 0.02 | 0.00 |
| Br69 | 4.79 | −4.53 1.37 0.69 | 0.02 | 0.00 |

These pairs are much closer than any of their kind in the perfect crystal: Sn–Sc at 3.96 Å and Sn–Ho at 4.09 Å.

VASP's levels round the last filled one were these, in eV.

```
 spin component 1
 k-point     1 :       0.2300    0.2700   -0.2080
  band No.  band energies     occupation
    513       0.6541      1.00000
    514       0.8029      1.00000
    515       0.8317      1.00000
    516       0.8452      1.00000
    517       0.8545      1.00000
    518       1.0849      1.00000
    519       3.0673      0.00000
    520       3.1285      0.00000
    521       3.1995      0.00000
    522       3.2460      0.00000
    523       3.3059      0.00000
    524       3.3771      0.00000
 spin component 2
 k-point     1 :       0.2300    0.2700   -0.2080
  band No.  band energies     occupation
    512       0.5645      1.00000
    513       0.6555      1.00000
    514       0.8047      1.00000
    515       0.8327      1.00000
    516       0.8474      1.00000
    517       0.8556      1.00000
    518       1.4644      0.00000
    519       3.0678      0.00000
    520       3.1301      0.00000
    521       3.1997      0.00000
    522       3.2464      0.00000
    523       3.3004      0.00000
```

The mean potential at the atoms differs from the perfect cell's so that −0.035 eV is added to each, and the perfect cell's highest filled level, 0.821 eV, is taken away. The shares are from VASP's projections on the atoms.

| Spin | Band | Level (eV) | Filling | Atoms spanned | Largest shares |
|---|---|---|---|---|---|
| up | 518 | 0.23 | 1.00 | 6.6 | Sn96 32%, Br63 10%, Br36 9% |
| up | 519 | 2.21 | 0.00 | 7.3 | Sc2 20%, Sc3 19%, Sc6 17% |
| down | 517 | 0.00 | 1.00 | 25.9 | Sn102 10%, Sn100 7%, Br78 6% |
| down | 518 | 0.61 | 0.00 | 6.1 | Sn96 34%, Br63 11%, Br36 8% |

E_defect − E_perfect = −2240.4184 − (−2232.2350) = −8.183 eV.

With the second sampling of k the same atoms gave this.

```
   1 F= -.22404074E+04 E0= -.22404074E+04  d E =-.321638E-18  mag=     1.0000
```

There the difference is −2240.4074 − (−2232.2211) = −8.186 eV. The error bar is √(0.003² + 0.007²), which is rounded to 0.01 eV.

Against the pure elements, with E_F = 0, E_f = −8.183 + (−11.084) − (−24.338) = 5.07 ± 0.01 eV. It becomes 5.07 + (−5.98) − (−1.24) = 0.34 eV when Br-rich and 5.07 + (−4.07) − (0.02) = 0.97 eV when Br-poor.

##### Charge −1

VASP printed this energy after each step of the relaxation, in eV, and then these last iterations.

```
   1 F= -.22377167E+04 E0= -.22377167E+04  d E =-.100613E-18  mag=     0.0000
   1 F= -.22390593E+04 E0= -.22390593E+04  d E =-.223906E+04  mag=    -0.0000
   2 F= -.22391333E+04 E0= -.22391333E+04  d E =-.223913E+04  mag=    -0.0000
   3 F= -.22391610E+04 E0= -.22391610E+04  d E =-.223916E+04  mag=    -0.0000
   4 F= -.22391700E+04 E0= -.22391700E+04  d E =-.223917E+04  mag=    -0.0000
   5 F= -.22391732E+04 E0= -.22391732E+04  d E =-.223917E+04  mag=    -0.0000
   6 F= -.22391761E+04 E0= -.22391761E+04  d E =-.223918E+04  mag=    -0.0000
   7 F= -.22391778E+04 E0= -.22391778E+04  d E =-.223918E+04  mag=     0.0000
   8 F= -.22391801E+04 E0= -.22391801E+04  d E =-.223918E+04  mag=     0.0000
   9 F= -.22391812E+04 E0= -.22391812E+04  d E =-.223918E+04  mag=     0.0000
  10 F= -.22391816E+04 E0= -.22391816E+04  d E =-.223918E+04  mag=     0.0000
  11 F= -.22391803E+04 E0= -.22391803E+04  d E =-.223918E+04  mag=     0.0000
  12 F= -.22391815E+04 E0= -.22391815E+04  d E =-.223918E+04  mag=     0.0000
  13 F= -.22391816E+04 E0= -.22391816E+04  d E =-.223918E+04  mag=     0.0000
   1 F= -.22391818E+04 E0= -.22391818E+04  d E =-.937213E-61  mag=     0.0000

       N       E                     dE             d eps       ncg     rms          rms(c)
DAV:   1    -0.223918171540E+04   -0.22392E+04   -0.40851E-04  1440   0.143E-01    0.281E-02
DAV:   2    -0.223918174022E+04   -0.24817E-04   -0.26494E-04  1380   0.113E-01    0.227E-02
DAV:   3    -0.223918175071E+04   -0.10488E-04   -0.11818E-04  1215   0.109E-01    0.196E-02
DAV:   4    -0.223918175804E+04   -0.73334E-05   -0.85838E-05  1170   0.804E-02
   1 F= -.22391818E+04 E0= -.22391818E+04  d E =-.937213E-61  mag=     0.0000

  free  energy   TOTEN  =     -2239.18175804 eV
  energy  without entropy=    -2239.18175804  energy(sigma->0) =    -2239.18175804
```

At this charge every ion could keep its nominal one. It started from the perfect crystal's positions, slightly shaken. In 15 steps F fell by 1.47 eV, E0 ended at −2239.1818 eV, and the largest force ended at 0.069 eV/Å. The cell's moment is 0.00 μB, against 0.00 without the defect. The relaxation and the second sampling of k took 169 min of wall time on 60 CPU cores.

Its atoms are Sc 1 to 7, Br 8 to 95, Sn 96 to 104, Gd 105 to 112 and Ho 113 to 120. These are the relaxed atoms nearest to the defect, and any others that moved far, with the moments that VASP found in their spheres.

| Atom | From the defect (Å) | Offset x, y, z (Å) | Moved (Å) | Moment (μB) |
|---|---|---|---|---|
| Sn96 (the defect's) | 0.00 | 0.00 0.00 0.00 | 0.10 | 0.00 |
| Br63 | 2.83 | −1.08 0.55 2.56 | 0.28 | −0.01 |
| Br27 | 2.92 | 1.26 −0.56 −2.58 | 0.22 | 0.00 |
| Br64 | 2.94 | −0.88 2.66 −0.90 | 0.34 | 0.00 |
| Br25 | 2.96 | 2.35 1.58 0.84 | 0.26 | 0.00 |
| Br53 | 2.96 | −2.35 −1.62 −0.80 | 0.37 | 0.00 |
| Br36 | 2.97 | 1.03 −2.65 0.88 | 0.29 | 0.00 |
| Sc1 | 3.98 | 1.25 3.78 0.02 | 0.08 | 0.00 |
| Ho120 | 4.10 | −1.16 −3.93 −0.08 | 0.08 | 0.00 |
| Br23 | 4.58 | 2.31 −0.65 3.91 | 0.07 | −0.02 |
| Br66 | 4.64 | −2.23 0.65 −4.03 | 0.04 | 0.00 |
| Br69 | 4.72 | −4.47 1.35 0.71 | 0.04 | 0.00 |
| Br8 | 4.73 | 0.16 4.05 2.42 | 0.13 | −0.01 |
| Gd105 | 4.73 | 0.90 1.79 4.29 | 0.04 | 6.82 |

These pairs are much closer than any of their kind in the perfect crystal: Sn–Sc at 3.98 Å and Sn–Ho at 4.10 Å.

VASP's levels round the last filled one were these, in eV.

```
 spin component 1
 k-point     1 :       0.2300    0.2700   -0.2080
  band No.  band energies     occupation
    513       0.6156      1.00000
    514       0.7645      1.00000
    515       0.7938      1.00000
    516       0.8064      1.00000
    517       0.8242      1.00000
    518       1.0284      1.00000
    519       3.0306      0.00000
    520       3.1035      0.00000
    521       3.1618      0.00000
    522       3.2090      0.00000
    523       3.2846      0.00000
    524       3.3516      0.00000
 spin component 2
 k-point     1 :       0.2300    0.2700   -0.2080
  band No.  band energies     occupation
    513       0.6153      1.00000
    514       0.7657      1.00000
    515       0.7937      1.00000
    516       0.8071      1.00000
    517       0.8236      1.00000
    518       1.0291      1.00000
    519       3.0304      0.00000
    520       3.1037      0.00000
    521       3.1617      0.00000
    522       3.2090      0.00000
    523       3.2786      0.00000
    524       3.3504      0.00000
```

The mean potential at the atoms differs from the perfect cell's so that −0.045 eV is added to each, and the perfect cell's highest filled level, 0.821 eV, is taken away. The shares are from VASP's projections on the atoms.

| Spin | Band | Level (eV) | Filling | Atoms spanned | Largest shares |
|---|---|---|---|---|---|
| up | 518 | 0.16 | 1.00 | 7.4 | Sn96 29%, Br63 12%, Br53 9% |
| up | 519 | 2.16 | 0.00 | 5.9 | Sc2 27%, Sc3 22%, Sc7 15% |
| down | 518 | 0.16 | 1.00 | 7.3 | Sn96 29%, Br63 12%, Br53 9% |
| down | 519 | 2.16 | 0.00 | 5.9 | Sc2 27%, Sc3 23%, Sc7 15% |

VASP's potentials at the atoms were these, in eV.

```
       1 -54.5558       2 -54.9929       3 -54.9380       4 -54.9575       5 -54.9290
       6 -54.9108       7 -54.9424       8 -68.4348       9 -68.7117      10 -68.4931
      11 -68.7211      12 -68.1971      13 -68.3859      14 -68.5822      15 -68.7882
      16 -68.4079      17 -68.5600      18 -68.2232      19 -68.6269      20 -68.7347
      21 -68.4599      22 -68.5266      23 -68.2146      24 -68.4796      25 -68.4189
      26 -68.6703      27 -67.9970      28 -68.4562      29 -68.2524      30 -68.5090
      31 -68.5561      32 -68.5751      33 -68.6599      34 -68.1434      35 -68.4093
      36 -68.2478      37 -68.7232      38 -68.5723      39 -68.6003      40 -68.2545
      41 -68.5152      42 -68.5878      43 -68.5948      44 -68.7255      45 -68.2124
      46 -68.5286      47 -68.7041      48 -68.8773      49 -68.5320      50 -68.3890
      51 -68.2134      52 -68.6128      53 -68.2036      54 -68.5630      55 -68.7625
      56 -68.2250      57 -68.4504      58 -68.7283      59 -68.6705      60 -68.5529
      61 -68.5858      62 -68.2610      63 -68.3094      64 -68.2900      65 -68.5332
      66 -68.6439      67 -68.2558      68 -68.6011      69 -68.8723      70 -68.7467
      71 -68.5643      72 -68.3345      73 -68.2182      74 -68.4097      75 -68.7224
      76 -68.6388      77 -68.7578      78 -68.2452      79 -68.4373      80 -68.7608
      81 -68.7663      82 -68.4520      83 -68.5292      84 -68.1947      85 -68.4981
      86 -68.4869      87 -68.6010      88 -68.7593      89 -68.2258      90 -68.5795
      91 -68.5902      92 -68.8484      93 -68.5245      94 -68.4126      95 -68.2476
      96-110.6129      97-110.7654      98-110.7560      99-110.8059     100-110.7605
     101-110.8059     102-110.8059     103-110.7596     104-110.7668     105 -51.5149
     106 -51.5493     107 -51.6069     108 -51.6150     109 -51.6238     110 -51.6373
     111 -51.5563     112 -51.5997     113 -40.2873     114 -40.0523     115 -40.2138
     116 -40.3049     117 -40.3706     118 -40.3715     119 -40.2324     120 -39.9397
```

The point-charge model gives +0.133 eV for the images. Beyond 6.74 Å the 73 far atoms' potentials differ from the model's by −0.040 V, with a scatter of 0.027 V. So E_corr = 0.133 − (−1)(−0.040) = +0.093 eV.

E_defect − E_perfect = −2239.1818 − (−2232.2350) = −6.947 eV.

With the second sampling of k the same atoms gave this.

```
   1 F= -.22391713E+04 E0= -.22391713E+04  d E =-.347628E-29  mag=    -0.0000
```

There the difference is −2239.1713 − (−2232.2211) = −6.950 eV. The error bar is √(0.003² + 0.027² + 0.006²), which is rounded to 0.03 eV.

Against the pure elements, with E_F = 0, E_f = −6.947 + (0.093) + (−11.084) − (−24.338) + (−1)(0.943) = 5.46 ± 0.03 eV. It becomes 5.46 + (−5.98) − (−1.24) = 0.73 eV when Br-rich and 5.46 + (−4.07) − (0.02) = 1.36 eV when Br-poor.

##### Its transition levels

Its lowest states cross where E_F = (5.07 − (4.83))/1 = 0.24 eV, from +1 to 0 and E_F = (5.46 − (5.07))/1 = 0.39 eV, from 0 to −1.

#### The Br vacancy, on site Br6

##### Charge +1

VASP printed this energy after each step of the relaxation, in eV, and then these last iterations.

```
   1 F= -.22183768E+04 E0= -.22183768E+04  d E =-.581475E-54  mag=     0.0000
   1 F= -.22190511E+04 E0= -.22190511E+04  d E =-.879611E-14  mag=     0.0000
   1 F= -.22191886E+04 E0= -.22191886E+04  d E =-.123943E-15  mag=    -0.0000
   1 F= -.22192313E+04 E0= -.22192313E+04  d E =-.113982E-53  mag=     0.0000
   1 F= -.22192532E+04 E0= -.22192532E+04  d E =-.544919E-11  mag=     0.0000
   1 F= -.22192562E+04 E0= -.22192562E+04  d E =-.100922E-11  mag=     0.0000
   1 F= -.22192569E+04 E0= -.22192569E+04  d E =-.796222E-64  mag=     0.0000
   1 F= -.22192646E+04 E0= -.22192646E+04  d E =-.157181E-38  mag=     0.0000
   1 F= -.22192673E+04 E0= -.22192673E+04  d E =-.126274E-45  mag=    -0.0000
   1 F= -.22192612E+04 E0= -.22192612E+04  d E =-.268508E-44  mag=    -0.0000
   1 F= -.22186683E+04 E0= -.22186683E+04  d E =-.329039E-54  mag=    -0.0000
   1 F= -.22192414E+04 E0= -.22192414E+04  d E =-.287595E-17  mag=    -0.0000
   1 F= -.22192599E+04 E0= -.22192599E+04  d E =-.808660E-14  mag=    -0.0000
   1 F= -.22188685E+04 E0= -.22188685E+04  d E =-.391953E-12  mag=    -0.0000
   1 F= -.22192762E+04 E0= -.22192762E+04  d E =-.280733E-20  mag=     0.0000
   1 F= -.22192790E+04 E0= -.22192790E+04  d E =-.862155E-16  mag=    -0.0000
   1 F= -.22192680E+04 E0= -.22192680E+04  d E =-.218037E-61  mag=    -0.0000
   1 F= -.22191832E+04 E0= -.22191832E+04  d E =-.307598E-12  mag=     0.0000
   1 F= -.22192587E+04 E0= -.22192587E+04  d E =-.466039E-13  mag=    -0.0000
   1 F= -.22192792E+04 E0= -.22192792E+04  d E =-.730400E-13  mag=    -0.0000

       N       E                     dE             d eps       ncg     rms          rms(c)
...
DAV:  16    -0.221928012761E+04   -0.30972E-02   -0.37589E-02  3885   0.691E-01    0.660E-01
DAV:  17    -0.221927992552E+04    0.20209E-03   -0.11194E-02  2880   0.433E-01    0.481E-01
DAV:  18    -0.221927826040E+04    0.16651E-02   -0.12500E-02  3675   0.398E-01    0.226E-01
DAV:  19    -0.221927882062E+04   -0.56022E-03   -0.13376E-02  2865   0.323E-01    0.220E-01
DAV:  20    -0.221927919216E+04   -0.37153E-03   -0.31668E-03  2580   0.289E-01    0.202E-01
DAV:  21    -0.221927915932E+04    0.32835E-04   -0.60110E-04  1230   0.171E-01
   1 F= -.22192792E+04 E0= -.22192792E+04  d E =-.730400E-13  mag=    -0.0000

  free  energy   TOTEN  =     -2219.27915932 eV
  energy  without entropy=    -2219.27915932  energy(sigma->0) =    -2219.27915932
```

At this charge every ion could keep its nominal one. It started from the perfect crystal's positions, slightly shaken. In 20 steps F fell by 0.90 eV, E0 ended at −2219.2792 eV, and the largest force ended at 0.059 eV/Å. The cell's moment is 0.00 μB, against 0.00 without the defect. The relaxation and the second sampling of k took 315 min of wall time on 60 CPU cores.

Its atoms are Sc 1 to 8, Br 9 to 95, Sn 96 to 103, Gd 104 to 111 and Ho 112 to 119. These are the relaxed atoms nearest to the defect, and any others that moved far, with the moments that VASP found in their spheres.

| Atom | From the defect (Å) | Offset x, y, z (Å) | Moved (Å) | Moment (μB) |
|---|---|---|---|---|
| Sn96 | 3.03 | −1.02 2.50 1.38 | 0.11 | 0.00 |
| Br72 | 3.04 | −2.79 −0.69 −0.96 | 0.52 | −0.02 |
| Gd105 | 3.30 | −2.26 −1.45 1.92 | 0.44 | 6.82 |
| Br11 | 3.39 | −0.10 −0.10 3.38 | 0.13 | −0.01 |
| Gd104 | 3.41 | −1.27 0.53 −3.12 | 0.41 | 6.82 |
| Br23 | 3.51 | 0.19 −1.89 −2.95 | 0.14 | −0.02 |
| Br13 | 3.52 | 1.27 1.63 −2.86 | 0.13 | −0.02 |
| Br17 | 3.61 | −2.05 2.70 −1.26 | 0.14 | −0.01 |
| Br24 | 3.72 | −1.11 −3.54 0.18 | 0.21 | −0.01 |
| Br28 | 3.81 | 3.52 −0.91 −1.12 | 0.02 | −0.03 |
| Br29 | 3.87 | 2.20 −2.58 1.87 | 0.03 | −0.02 |
| Br62 | 4.00 | 3.32 1.03 1.96 | 0.02 | −0.02 |
| Br18 | 4.16 | −3.44 1.14 2.03 | 0.11 | −0.02 |
| Br46 | 4.23 | 1.32 4.02 0.02 | 0.05 | 0.01 |

VASP's levels round the last filled one were these, in eV.

```
 spin component 1
 k-point     1 :       0.2300    0.2700   -0.2080
  band No.  band energies     occupation
    507       0.4434      1.00000
    508       0.5332      1.00000
    509       0.6152      1.00000
    510       0.7230      1.00000
    511       0.7648      1.00000
    512       0.7869      1.00000
    513       2.9748      0.00000
    514       3.0307      0.00000
    515       3.1267      0.00000
    516       3.1468      0.00000
    517       3.1670      0.00000
    518       3.2248      0.00000
 spin component 2
 k-point     1 :       0.2300    0.2700   -0.2080
  band No.  band energies     occupation
    507       0.4425      1.00000
    508       0.5346      1.00000
    509       0.6260      1.00000
    510       0.7226      1.00000
    511       0.7626      1.00000
    512       0.7854      1.00000
    513       2.9778      0.00000
    514       3.0339      0.00000
    515       3.1253      0.00000
    516       3.1415      0.00000
    517       3.1649      0.00000
    518       3.2189      0.00000
```

The mean potential at the atoms differs from the perfect cell's so that +0.058 eV is added to each, and the perfect cell's highest filled level, 0.821 eV, is taken away. The shares are from VASP's projections on the atoms.

| Spin | Band | Level (eV) | Filling | Atoms spanned | Largest shares |
|---|---|---|---|---|---|
| up | 512 | 0.02 | 1.00 | 26.6 | Sn101 10%, Sn100 7%, Sn98 5% |
| up | 513 | 2.21 | 0.00 | 8.9 | Sc2 24%, Sc1 12%, Sc4 11% |
| down | 512 | 0.02 | 1.00 | 26.2 | Sn101 10%, Sn100 7%, Br78 6% |
| down | 513 | 2.22 | 0.00 | 8.9 | Sc2 23%, Sc4 12%, Sc1 11% |

VASP's potentials at the atoms were these, in eV.

```
       1 -55.0995       2 -55.0833       3 -54.9982       4 -55.0099       5 -54.9601
       6 -54.9459       7 -55.0070       8 -54.9642       9 -68.7447      10 -68.7392
      11 -68.7605      12 -68.8124      13 -68.3227      14 -68.8005      15 -68.7426
      16 -68.6729      17 -68.7161      18 -68.3364      19 -68.5956      20 -68.7271
      21 -68.6403      22 -68.7011      23 -68.3274      24 -68.6429      25 -69.1413
      26 -69.0531      27 -68.7095      28 -68.4059      29 -68.2360      30 -68.5266
      31 -68.8103      32 -68.6570      33 -68.7929      34 -68.3238      35 -68.5541
      36 -68.7913      37 -68.7859      38 -68.5631      39 -68.5763      40 -68.2340
      41 -68.5759      42 -68.6326      43 -68.6328      44 -68.7472      45 -68.2771
      46 -68.6512      47 -68.7412      48 -68.8774      49 -68.5857      50 -68.4862
      51 -68.7021      52 -68.5519      53 -68.8204      54 -68.5307      55 -68.7232
      56 -68.2018      57 -68.3937      58 -68.7162      59 -68.7782      60 -68.5351
      61 -68.5615      62 -68.2387      63 -68.8034      64 -68.8162      65 -68.5079
      66 -68.6186      67 -68.2405      68 -68.5885      69 -68.8438      70 -68.7172
      71 -68.5531      72 -68.6449      73 -68.4274      74 -68.5096      75 -68.7173
      76 -68.6203      77 -68.7259      78 -68.2347      79 -68.4475      80 -68.7370
      81 -68.7156      82 -68.5726      83 -68.6373      84 -68.3394      85 -68.5318
      86 -68.6224      87 -68.5742      88 -68.7637      89 -68.2437      90 -68.5603
      91 -68.7491      92 -68.8557      93 -68.5471      94 -68.4154      95 -68.2162
      96-111.0813      97-110.8496      98-110.7881      99-110.8289     100-110.7611
     101-110.7680     102-110.8580     103-110.7872     104 -51.7742     105 -51.9428
     106 -51.6458     107 -51.7118     108 -51.6135     109 -51.6080     110 -51.6649
     111 -51.6421     112 -40.5537     113 -40.4193     114 -40.3838     115 -40.3344
     116 -40.3333     117 -40.3246     118 -40.3453     119 -40.3511
```

The point-charge model gives +0.133 eV for the images. Beyond 6.74 Å the 77 far atoms' potentials differ from the model's by +0.065 V, with a scatter of 0.034 V. So E_corr = 0.133 − (+1)(0.065) = +0.068 eV.

E_defect − E_perfect = −2219.2792 − (−2232.2350) = 12.956 eV.

With the second sampling of k the same atoms gave this.

```
   1 F= -.22192603E+04 E0= -.22192603E+04  d E =-.828579E-44  mag=    -0.0000
```

There the difference is −2219.2603 − (−2232.2211) = 12.961 eV. The error bar is √(0.005² + 0.034² + 0.004²), which is rounded to 0.04 eV.

Against the pure elements, with E_F = 0, E_f = 12.956 + (0.068) + (−13.063) + (+1)(0.943) = 0.90 ± 0.04 eV. It becomes 0.90 + (−0.59) = 0.31 eV when Br-rich and 0.90 + (−1.23) = −0.32 eV when Br-poor.

##### Charge 0

VASP printed this energy after each step of the relaxation, in eV, and then these last iterations.

```
   1 F= -.22158443E+04 E0= -.22158429E+04  d E =-.272777E-02  mag=     1.0016
   1 F= -.22161858E+04 E0= -.22161847E+04  d E =-.221619E+04  mag=     0.9997
   2 F= -.22162595E+04 E0= -.22162583E+04  d E =-.221626E+04  mag=     1.0030
   3 F= -.22162795E+04 E0= -.22162782E+04  d E =-.221628E+04  mag=     1.0013
   4 F= -.22162959E+04 E0= -.22162947E+04  d E =-.221630E+04  mag=     0.9999
   5 F= -.22163053E+04 E0= -.22163042E+04  d E =-.221631E+04  mag=     0.9995
   6 F= -.22163071E+04 E0= -.22163061E+04  d E =-.221631E+04  mag=     1.0013
   7 F= -.22163076E+04 E0= -.22163066E+04  d E =-.221631E+04  mag=     1.0016
   8 F= -.22163063E+04 E0= -.22163052E+04  d E =-.221631E+04  mag=     0.9983
   9 F= -.22163072E+04 E0= -.22163062E+04  d E =-.221631E+04  mag=     0.9994
  10 F= -.22163093E+04 E0= -.22163084E+04  d E =-.221631E+04  mag=     0.9994
  11 F= -.22163113E+04 E0= -.22163103E+04  d E =-.221631E+04  mag=     0.9998
  12 F= -.22163106E+04 E0= -.22163096E+04  d E =-.221631E+04  mag=     0.9991
   1 F= -.22163122E+04 E0= -.22163112E+04  d E =-.205976E-02  mag=     1.0000

       N       E                     dE             d eps       ncg     rms          rms(c)
...
DAV:  10    -0.221631457493E+04    0.11325E-02   -0.60102E-03  3240   0.318E-01    0.610E-01
DAV:  11    -0.221631332111E+04    0.12538E-02   -0.93004E-03  3225   0.289E-01    0.414E-01
DAV:  12    -0.221631280510E+04    0.51601E-03   -0.43178E-03  2835   0.236E-01    0.192E-01
DAV:  13    -0.221631246762E+04    0.33748E-03   -0.12837E-03  1365   0.214E-01    0.105E-01
DAV:  14    -0.221631222547E+04    0.24215E-03   -0.10462E-03  1320   0.203E-01    0.753E-02
DAV:  15    -0.221631219432E+04    0.31153E-04   -0.68813E-04  1185   0.230E-01
   1 F= -.22163122E+04 E0= -.22163112E+04  d E =-.205976E-02  mag=     1.0000

  free  energy   TOTEN  =     -2216.31219432 eV
  energy  without entropy=    -2216.31013456  energy(sigma->0) =    -2216.31116444
```

It started from PET-OMat's structure, with the bonds round one or two ions bent to hold the extra charge, slightly shaken. In 14 steps F fell by 0.47 eV, E0 ended at −2216.3112 eV, and the largest force ended at 0.123 eV/Å. The cell's moment is 1.00 μB, against 0.00 without the defect. The relaxation and the second sampling of k took 73 min of wall time on 60 CPU cores.

Its atoms are Sc 1 to 8, Br 9 to 95, Sn 96 to 103, Gd 104 to 111 and Ho 112 to 119. These are the relaxed atoms nearest to the defect, and any others that moved far, with the moments that VASP found in their spheres.

| Atom | From the defect (Å) | Offset x, y, z (Å) | Moved (Å) | Moment (μB) |
|---|---|---|---|---|
| Br72 | 3.02 | −2.78 −0.69 −0.96 | 0.53 | −0.02 |
| Sn96 | 3.06 | −1.03 2.52 1.40 | 0.09 | 0.00 |
| Gd105 | 3.29 | −2.25 −1.45 1.91 | 0.42 | 6.82 |
| Br11 | 3.36 | −0.10 −0.09 3.36 | 0.15 | −0.01 |
| Gd104 | 3.42 | −1.26 0.54 −3.13 | 0.42 | 6.82 |
| Br23 | 3.50 | 0.20 −1.89 −2.93 | 0.15 | −0.02 |
| Br13 | 3.51 | 1.29 1.63 −2.83 | 0.15 | −0.02 |
| Br17 | 3.61 | −2.04 2.70 −1.25 | 0.14 | −0.01 |
| Br24 | 3.72 | −1.11 −3.55 0.18 | 0.21 | −0.01 |
| Br28 | 3.80 | 3.52 −0.91 −1.11 | 0.02 | −0.03 |
| Br29 | 3.87 | 2.20 −2.59 1.86 | 0.03 | −0.02 |
| Br62 | 3.99 | 3.31 1.04 1.96 | 0.02 | −0.02 |
| Br18 | 4.15 | −3.45 1.14 2.01 | 0.11 | −0.02 |
| Br46 | 4.23 | 1.30 4.02 0.02 | 0.04 | 0.01 |

VASP's levels round the last filled one were these, in eV.

```
 spin component 1
 k-point     1 :       0.2300    0.2700   -0.2080
  band No.  band energies     occupation
    508       0.4810      1.00000
    509       0.5614      1.00000
    510       0.6710      1.00000
    511       0.7048      1.00000
    512       0.7277      1.00000
    513       2.9772      0.96743
    514       3.0293      0.03257
    515       3.1225      0.00000
    516       3.1433      0.00000
    517       3.2912      0.00000
    518       3.3234      0.00000
    519       3.4246      0.00000
 spin component 2
 k-point     1 :       0.2300    0.2700   -0.2080
  band No.  band energies     occupation
    507       0.3918      1.00000
    508       0.4826      1.00000
    509       0.5718      1.00000
    510       0.6704      1.00000
    511       0.7033      1.00000
    512       0.7268      1.00000
    513       3.2121      0.00000
    514       3.2661      0.00000
    515       3.3301      0.00000
    516       3.3621      0.00000
    517       3.3812      0.00000
    518       3.4642      0.00000
```

The mean potential at the atoms differs from the perfect cell's so that +0.036 eV is added to each, and the perfect cell's highest filled level, 0.821 eV, is taken away. The shares are from VASP's projections on the atoms.

| Spin | Band | Level (eV) | Filling | Atoms spanned | Largest shares |
|---|---|---|---|---|---|
| up | 513 | 2.19 | 0.97 | 9.8 | Sc2 17%, Sc1 17%, Sc4 10% |
| up | 514 | 2.24 | 0.03 | 9.1 | Sc1 16%, Sc2 15%, Sc4 14% |
| down | 512 | −0.06 | 1.00 | 22.8 | Sn101 12%, Br78 7%, Sn99 6% |
| down | 513 | 2.43 | 0.00 | 9.8 | Sc5 15%, Sc6 15%, Sc7 13% |

The orbital that holds the electron, or part of it, spans 9.8 atoms and lies near the conduction band's edge, so the electron has gone to the band. From this start the defect doesn't localise that carrier, so this isn't counted as a charge state of its own. The carrier is taken as free, which leaves out any weaker binding.

##### Charge −1

VASP printed this energy after each step of the relaxation, in eV, and then these last iterations.

```
   1 F= -.22122373E+04 E0= -.22122348E+04  d E =-.491772E-02  mag=     2.0000
   1 F= -.22129175E+04 E0= -.22129166E+04  d E =-.221292E+04  mag=     2.0009
   2 F= -.22130793E+04 E0= -.22130784E+04  d E =-.221308E+04  mag=     2.0016
   3 F= -.22131691E+04 E0= -.22131683E+04  d E =-.221317E+04  mag=     2.0014
   4 F= -.22132098E+04 E0= -.22132091E+04  d E =-.221321E+04  mag=     2.0003
   5 F= -.22132284E+04 E0= -.22132277E+04  d E =-.221323E+04  mag=     2.0002
   6 F= -.22132343E+04 E0= -.22132336E+04  d E =-.221323E+04  mag=     2.0005
   7 F= -.22132354E+04 E0= -.22132348E+04  d E =-.221324E+04  mag=     2.0003
   8 F= -.22132366E+04 E0= -.22132360E+04  d E =-.221324E+04  mag=     2.0004
   9 F= -.22132379E+04 E0= -.22132372E+04  d E =-.221324E+04  mag=     1.9993
  10 F= -.22132377E+04 E0= -.22132370E+04  d E =-.221324E+04  mag=     2.0004
  11 F= -.22132378E+04 E0= -.22132371E+04  d E =-.221324E+04  mag=     2.0006
  12 F= -.22132373E+04 E0= -.22132366E+04  d E =-.221324E+04  mag=     2.0001
  13 F= -.22132373E+04 E0= -.22132366E+04  d E =-.221324E+04  mag=     1.9995
   1 F= -.22132351E+04 E0= -.22132345E+04  d E =-.128917E-02  mag=     2.0000

       N       E                     dE             d eps       ncg     rms          rms(c)
...
DAV:  10    -0.221323693394E+04    0.20804E-02   -0.58093E-03  3225   0.333E-01    0.362E-01
DAV:  11    -0.221323607423E+04    0.85971E-03   -0.43362E-03  2760   0.269E-01    0.250E-01
DAV:  12    -0.221323568204E+04    0.39219E-03   -0.16518E-03  1890   0.259E-01    0.208E-01
DAV:  13    -0.221323535717E+04    0.32487E-03   -0.84174E-04  1485   0.218E-01    0.129E-01
DAV:  14    -0.221323509848E+04    0.25869E-03   -0.11151E-03  1485   0.234E-01    0.779E-02
DAV:  15    -0.221323510053E+04   -0.20508E-05   -0.11510E-03  1455   0.224E-01
   1 F= -.22132351E+04 E0= -.22132345E+04  d E =-.128917E-02  mag=     2.0000

  free  energy   TOTEN  =     -2213.23510053 eV
  energy  without entropy=    -2213.23381137  energy(sigma->0) =    -2213.23445595
```

It started from the perfect crystal's positions, with the bonds round one or two ions bent to hold the extra charge, slightly shaken. In 15 steps F fell by 1.00 eV, E0 ended at −2213.2345 eV, and the largest force ended at 0.080 eV/Å. The cell's moment is 2.00 μB, against 0.00 without the defect. The relaxation and the second sampling of k took 111 min of wall time on 60 CPU cores.

Its atoms are Sc 1 to 8, Br 9 to 95, Sn 96 to 103, Gd 104 to 111 and Ho 112 to 119. These are the relaxed atoms nearest to the defect, and any others that moved far, with the moments that VASP found in their spheres.

| Atom | From the defect (Å) | Offset x, y, z (Å) | Moved (Å) | Moment (μB) |
|---|---|---|---|---|
| Sn96 | 2.43 | −0.94 1.89 1.21 | 0.64 | 0.25 |
| Gd105 | 3.00 | −2.05 −1.34 1.74 | 0.17 | 6.93 |
| Br72 | 3.25 | −2.96 −0.77 −1.09 | 0.30 | −0.01 |
| Gd104 | 3.43 | −1.32 0.54 −3.12 | 0.42 | 6.83 |
| Br13 | 3.49 | 1.25 1.60 −2.83 | 0.17 | −0.02 |
| Br23 | 3.50 | 0.18 −1.87 −2.95 | 0.15 | −0.02 |
| Br11 | 3.53 | −0.05 −0.09 3.53 | 0.09 | −0.01 |
| Br17 | 3.61 | −2.10 2.66 −1.27 | 0.16 | −0.02 |
| Br24 | 3.72 | −1.08 −3.55 0.09 | 0.15 | −0.02 |
| Br28 | 3.79 | 3.51 −0.91 −1.12 | 0.02 | −0.03 |
| Br29 | 3.88 | 2.20 −2.59 1.87 | 0.02 | −0.02 |
| Br62 | 4.00 | 3.32 1.04 1.97 | 0.02 | −0.02 |
| Br18 | 4.17 | −3.44 1.12 2.06 | 0.12 | −0.01 |
| Br46 | 4.22 | 1.34 4.00 0.01 | 0.06 | 0.02 |

VASP's levels round the last filled one were these, in eV.

```
 spin component 1
 k-point     1 :       0.2300    0.2700   -0.2080
  band No.  band energies     occupation
    509       0.5585      1.00000
    510       0.6735      1.00000
    511       0.7100      1.00000
    512       0.7462      1.00000
    513       2.3522      1.00000
    514       2.9413      0.98137
    515       3.0002      0.01863
    516       3.0813      0.00000
    517       3.1152      0.00000
    518       3.2667      0.00000
    519       3.3024      0.00000
    520       3.4069      0.00000
 spin component 2
 k-point     1 :       0.2300    0.2700   -0.2080
  band No.  band energies     occupation
    507       0.4008      1.00000
    508       0.4843      1.00000
    509       0.5858      1.00000
    510       0.6746      1.00000
    511       0.7108      1.00000
    512       0.7484      1.00000
    513       3.1423      0.00000
    514       3.2768      0.00000
    515       3.2976      0.00000
    516       3.3067      0.00000
    517       3.3332      0.00000
    518       3.4518      0.00000
```

The mean potential at the atoms differs from the perfect cell's so that +0.027 eV is added to each, and the perfect cell's highest filled level, 0.821 eV, is taken away. The shares are from VASP's projections on the atoms.

| Spin | Band | Level (eV) | Filling | Atoms spanned | Largest shares |
|---|---|---|---|---|---|
| up | 513 | 1.56 | 1.00 | 3.5 | Sn96 48%, Gd105 21%, Br51 10% |
| up | 514 | 2.15 | 0.98 | 9.2 | Sc1 19%, Sc2 17%, Sc5 11% |
| up | 515 | 2.21 | 0.02 | 8.3 | Sc7 21%, Sc8 19%, Sc1 10% |
| down | 512 | −0.05 | 1.00 | 14.7 | Sn99 17%, Br13 9%, Br45 8% |
| down | 513 | 2.35 | 0.00 | 5.5 | Sc3 29%, Sc4 26%, Sc7 12% |

The orbital that holds the electron, or part of it, spans 9.2 atoms and lies near the conduction band's edge, so the electron has gone to the band. From this start the defect doesn't localise that carrier, so this isn't counted as a charge state of its own. The carrier is taken as free, which leaves out any weaker binding.

##### Its transition levels

Only charge +1 counts as a state of its own, so no level is found.

#### The Br interstitial, from void 3

##### Charge +1, started with one Sn oxidised by two

VASP printed this energy after each step of the relaxation, in eV, and then these last iterations.

```
   1 F= -.22430226E+04 E0= -.22430202E+04  d E =-.482742E-02  mag=     0.0211
   1 F= -.22444032E+04 E0= -.22444006E+04  d E =-.534574E-02  mag=    -0.0286
   1 F= -.22447631E+04 E0= -.22447608E+04  d E =-.479474E-02  mag=    -0.0012
   1 F= -.22448138E+04 E0= -.22448113E+04  d E =-.504639E-02  mag=    -0.0093
   1 F= -.22448431E+04 E0= -.22448412E+04  d E =-.384461E-02  mag=    -0.0117
   1 F= -.22448599E+04 E0= -.22448588E+04  d E =-.224713E-02  mag=    -0.0127
   1 F= -.22448622E+04 E0= -.22448621E+04  d E =-.806409E-04  mag=    -0.0001
   1 F= -.22448853E+04 E0= -.22448853E+04  d E =-.708047E-05  mag=    -0.0001
   1 F= -.22448550E+04 E0= -.22448550E+04  d E =-.140217E-10  mag=    -0.0000
   1 F= -.22449044E+04 E0= -.22449044E+04  d E =-.487286E-06  mag=    -0.0000
   1 F= -.22449135E+04 E0= -.22449135E+04  d E =-.730175E-09  mag=     0.0000
   1 F= -.22449240E+04 E0= -.22449240E+04  d E =-.253254E-14  mag=     0.0000
   1 F= -.22449502E+04 E0= -.22449502E+04  d E =-.278070E-39  mag=     0.0000
   1 F= -.22449003E+04 E0= -.22449003E+04  d E =-.492933E-55  mag=    -0.0000
   1 F= -.22449841E+04 E0= -.22449841E+04  d E =-.657393E-34  mag=     0.0000
   1 F= -.22449748E+04 E0= -.22449748E+04  d E =-.123548E-50  mag=    -0.0000
   1 F= -.22450106E+04 E0= -.22450106E+04  d E =-.163628E-58  mag=     0.0000
   1 F= -.22450235E+04 E0= -.22450235E+04  d E =-.223732E-37  mag=     0.0001
   1 F= -.22450418E+04 E0= -.22450418E+04  d E =-.538934E-35  mag=     0.0000
   1 F= -.22449104E+04 E0= -.22449104E+04  d E =-.614831E-32  mag=    -0.0017
   1 F= -.22450290E+04 E0= -.22450290E+04  d E =-.157361E-45  mag=    -0.0001
   1 F= -.22450170E+04 E0= -.22450170E+04  d E =-.461687E-61  mag=     0.0000
   1 F= -.22450495E+04 E0= -.22450495E+04  d E =-.524197E-59  mag=     0.0000
   1 F= -.22450194E+04 E0= -.22450194E+04  d E =-.590391E-44  mag=     0.0000
   1 F= -.22450666E+04 E0= -.22450666E+04  d E =-.744443E-13  mag=    -0.0003
   1 F= -.22450831E+04 E0= -.22450831E+04  d E =-.904917E-11  mag=    -0.0000
   1 F= -.22450951E+04 E0= -.22450951E+04  d E =-.158460E-52  mag=    -0.0000
   1 F= -.22450974E+04 E0= -.22450974E+04  d E =-.185171E-47  mag=     0.0000
   1 F= -.22451512E+04 E0= -.22451512E+04  d E =-.212000E-57  mag=     0.0000
   1 F= -.22448304E+04 E0= -.22448304E+04  d E =-.320823E-22  mag=    -0.0000
   1 F= -.22452107E+04 E0= -.22452107E+04  d E =-.168793E-17  mag=     0.0000
   1 F= -.22452441E+04 E0= -.22452441E+04  d E =-.402004E-18  mag=     0.0000
   1 F= -.22451410E+04 E0= -.22451410E+04  d E =-.690380E-32  mag=     0.0000
   1 F= -.22452329E+04 E0= -.22452329E+04  d E =-.883646E-11  mag=    -0.0000

       N       E                     dE             d eps       ncg     rms          rms(c)
...
DAV:  19    -0.224523381866E+04   -0.34035E-03   -0.57099E-03  3090   0.353E-01    0.525E-01
DAV:  20    -0.224523435878E+04   -0.54011E-03   -0.18741E-03  2115   0.263E-01    0.343E-01
DAV:  21    -0.224523319579E+04    0.11630E-02   -0.38045E-03  2700   0.267E-01    0.279E-01
DAV:  22    -0.224523263953E+04    0.55626E-03   -0.58648E-03  2760   0.262E-01    0.255E-01
DAV:  23    -0.224523287010E+04   -0.23058E-03   -0.46756E-03  2835   0.230E-01    0.131E-01
DAV:  24    -0.224523288828E+04   -0.18174E-04   -0.44073E-04  1260   0.209E-01
   1 F= -.22452329E+04 E0= -.22452329E+04  d E =-.883646E-11  mag=    -0.0000

  free  energy   TOTEN  =     -2245.23288828 eV
  energy  without entropy=    -2245.23288828  energy(sigma->0) =    -2245.23288828
```

It has 2 holes more than the nominal charges would give. It started from the atoms of charge −1, with that cation's neighbours drawn in. In 34 steps F fell by 2.21 eV, E0 ended at −2245.2329 eV, and the largest force ended at 0.118 eV/Å. The cell's moment is 0.00 μB, against 0.00 without the defect. The relaxation and the second sampling of k took 351 min of wall time on 60 CPU cores.

Its atoms are Sc 1 to 8, Br 9 to 97, Sn 98 to 105, Gd 106 to 113 and Ho 114 to 121. These are the relaxed atoms nearest to the defect, and any others that moved far, with the moments that VASP found in their spheres.

| Atom | From the defect (Å) | Offset x, y, z (Å) | Moved (Å) | Moment (μB) |
|---|---|---|---|---|
| Br97 (the defect's) | 0.00 | 0.00 0.00 0.00 |  | 0.00 |
| Sc2 | 2.81 | −0.60 −1.42 2.35 | 0.27 | 0.00 |
| Ho114 | 2.95 | 1.40 −1.93 −1.75 | 0.60 | 0.00 |
| Ho116 | 3.16 | 0.41 2.21 2.23 | 0.38 | 0.00 |
| Br17 | 3.19 | 0.92 −2.96 0.76 | 1.41 | 0.00 |
| Br32 | 3.21 | −2.02 0.93 2.31 | 0.55 | 0.00 |
| Br38 | 3.38 | 0.84 0.52 −3.23 | 0.21 | 0.00 |
| Br50 | 3.40 | 2.23 2.56 0.12 | 0.78 | 0.00 |
| Br56 | 3.43 | −2.93 −0.58 −1.69 | 0.09 | 0.00 |
| Br15 | 3.63 | 1.53 −0.12 3.28 | 0.14 | 0.00 |
| Br45 | 3.93 | −1.78 3.14 −1.54 | 0.04 | 0.00 |
| Br12 | 4.12 | 3.83 −0.56 −1.41 | 0.23 | 0.00 |
| Sc4 | 4.17 | 3.01 1.81 −2.25 | 0.22 | 0.00 |
| Br65 | 4.29 | −2.69 −2.91 1.64 | 0.12 | 0.00 |
| Br26 | 5.42 | 0.19 −3.89 3.77 | 0.45 | −0.01 |
| Br11 | 5.72 | 2.48 −2.55 −4.48 | 0.35 | −0.01 |
| Br28 | 6.00 | −0.79 −5.94 0.28 | 0.30 | 0.00 |
| Sn98 | 6.38 | 1.83 −0.26 −6.10 | 0.73 | 0.00 |
| Br46 | 7.16 | 2.50 1.50 6.54 | 0.45 | 0.01 |
| Gd106 | 7.55 | −1.07 −3.45 6.63 | 0.30 | 6.82 |
| Sn101 | 7.77 | 0.59 0.24 7.75 | 0.72 | 0.00 |
| Gd108 | 7.98 | 1.28 4.24 6.63 | 0.33 | −6.82 |
| Gd109 | 8.01 | 3.21 3.74 −6.31 | 0.36 | −6.82 |
| Br18 | 8.54 | −1.64 −0.95 8.33 | 0.34 | −0.01 |

VASP's levels round the last filled one were these, in eV.

```
 spin component 1
 k-point     1 :       0.2300    0.2700   -0.2080
  band No.  band energies     occupation
    514       0.5207      1.00000
    515       0.5929      1.00000
    516       0.6440      1.00000
    517       0.8079      1.00000
    518       0.8407      1.00000
    519       0.8690      1.00000
    520       1.6006      0.00000
    521       3.1160      0.00000
    522       3.2522      0.00000
    523       3.2820      0.00000
    524       3.3057      0.00000
    525       3.3513      0.00000
 spin component 2
 k-point     1 :       0.2300    0.2700   -0.2080
  band No.  band energies     occupation
    514       0.5193      1.00000
    515       0.5916      1.00000
    516       0.6391      1.00000
    517       0.8075      1.00000
    518       0.8434      1.00000
    519       0.8696      1.00000
    520       1.6004      0.00000
    521       3.1148      0.00000
    522       3.2526      0.00000
    523       3.2814      0.00000
    524       3.3050      0.00000
    525       3.3504      0.00000
```

The mean potential at the atoms differs from the perfect cell's so that −0.034 eV is added to each, and the perfect cell's highest filled level, 0.821 eV, is taken away. The shares are from VASP's projections on the atoms.

| Spin | Band | Level (eV) | Filling | Atoms spanned | Largest shares |
|---|---|---|---|---|---|
| up | 519 | 0.01 | 1.00 | 22.2 | Sn102 11%, Sn104 9%, Sn105 6% |
| up | 520 | 0.75 | 0.00 | 4.8 | Sn101 37%, Br18 13%, Br46 13% |
| down | 519 | 0.01 | 1.00 | 21.4 | Sn102 11%, Sn104 10%, Sn105 6% |
| down | 520 | 0.74 | 0.00 | 4.9 | Sn101 37%, Br18 13%, Br46 13% |

An extra carrier sits on Sn101, 7.8 Å away, so this state is a polaron at a distance from the defect, and a nearer ion might bind it more strongly.

VASP's potentials at the atoms were these, in eV.

```
       1 -54.8679       2 -54.6462       3 -54.9041       4 -54.9531       5 -54.8277
       6 -54.7360       7 -54.8371       8 -54.8016       9 -68.0964      10 -68.5383
      11 -68.5749      12 -68.7197      13 -69.3953      14 -68.1536      15 -68.4668
      16 -68.6519      17 -68.2409      18 -69.4095      19 -68.4010      20 -68.5179
      21 -68.5878      22 -68.3985      23 -68.2694      24 -68.2002      25 -68.5138
      26 -68.6791      27 -68.5555      28 -68.3588      29 -68.3974      30 -68.1560
      31 -68.5060      32 -68.2788      33 -68.4550      34 -68.5441      35 -68.2124
      36 -68.2874      37 -68.5751      38 -68.8782      39 -68.4927      40 -68.5701
      41 -68.2639      42 -68.1268      43 -68.4089      44 -68.7976      45 -68.5606
      46 -69.4158      47 -69.5918      48 -68.5453      49 -68.9725      50 -68.4692
      51 -69.4309      52 -68.1043      53 -68.4720      54 -68.5608      55 -68.4035
      56 -68.5882      57 -68.1490      58 -68.3262      59 -68.5787      60 -68.5457
      61 -68.3886      62 -68.4802      63 -68.1700      64 -68.5436      65 -68.5594
      66 -68.4047      67 -68.4665      68 -68.2161      69 -68.5724      70 -68.6966
      71 -68.6262      72 -68.4111      73 -68.3597      74 -68.1367      75 -68.3649
      76 -68.5453      77 -68.6523      78 -68.6680      79 -68.2353      80 -68.2823
      81 -68.5965      82 -68.5942      83 -68.3631      84 -68.4876      85 -68.1163
      86 -68.4152      87 -68.4594      88 -68.4362      89 -68.6431      90 -68.1539
      91 -68.4611      92 -68.5617      93 -68.6856      94 -68.3839      95 -68.3180
      96 -68.1340      97 -68.3820      98-110.8542      99-110.7753     100-110.7666
     101-112.6737     102-110.7059     103-110.8129     104-110.6816     105-110.6549
     106 -51.7283     107 -51.5709     108 -51.8633     109 -51.7303     110 -51.5554
     111 -51.5446     112 -51.5327     113 -51.5098     114 -40.3339     115 -40.2023
     116 -40.2514     117 -40.2655     118 -40.1610     119 -40.2029     120 -40.1882
     121 -40.1715
```

Sn101, 7.8 Å away, lies 2.0 V from the far atoms' median. So the alignment leaves out Br13, Br18, Br46, Br47, Br51 and Sn101.

The point-charge model gives +0.133 eV for the images. Beyond 6.74 Å the 74 remaining far atoms' potentials differ from the model's by −0.039 V, with a scatter of 0.090 V. So E_corr = 0.133 − (+1)(−0.039) = +0.172 eV.

E_defect − E_perfect = −2245.2329 − (−2232.2350) = −12.998 eV.

With the second sampling of k the same atoms gave this.

```
   1 F= -.22452006E+04 E0= -.22452006E+04  d E =-.413976E-33  mag=    -0.0000
```

There the difference is −2245.2006 − (−2232.2211) = −12.980 eV. The error bar is √(0.018² + 0.090² + 0.030²), which is rounded to 0.10 eV.

Against the pure elements, with E_F = 0, E_f = −12.998 + (0.172) − (−13.063) + (+1)(0.943) = 1.18 ± 0.10 eV. It becomes 1.18 − (−0.59) = 1.77 eV when Br-rich and 1.18 − (−1.23) = 2.41 eV when Br-poor.

##### Charge −1

VASP printed this energy after each step of the relaxation, in eV, and then these last iterations.

```
   1 F= -.22425555E+04 E0= -.22425555E+04  d E =-.131303E-39  mag=     0.0000
   1 F= -.22429141E+04 E0= -.22429141E+04  d E =-.224291E+04  mag=    -0.0000
   2 F= -.22429610E+04 E0= -.22429610E+04  d E =-.224296E+04  mag=    -0.0000
   3 F= -.22430133E+04 E0= -.22430133E+04  d E =-.224301E+04  mag=    -0.0000
   4 F= -.22430344E+04 E0= -.22430344E+04  d E =-.224303E+04  mag=    -0.0000
   5 F= -.22430375E+04 E0= -.22430375E+04  d E =-.224304E+04  mag=    -0.0000
   6 F= -.22430403E+04 E0= -.22430403E+04  d E =-.224304E+04  mag=    -0.0000
   7 F= -.22430431E+04 E0= -.22430431E+04  d E =-.224304E+04  mag=    -0.0000
   8 F= -.22430439E+04 E0= -.22430439E+04  d E =-.224304E+04  mag=    -0.0000
   9 F= -.22430445E+04 E0= -.22430445E+04  d E =-.224304E+04  mag=    -0.0000
  10 F= -.22430448E+04 E0= -.22430448E+04  d E =-.224304E+04  mag=    -0.0000
  11 F= -.22430445E+04 E0= -.22430445E+04  d E =-.224304E+04  mag=    -0.0000
  12 F= -.22430453E+04 E0= -.22430453E+04  d E =-.224305E+04  mag=    -0.0000
  13 F= -.22430456E+04 E0= -.22430456E+04  d E =-.224305E+04  mag=    -0.0000
   1 F= -.22430439E+04 E0= -.22430439E+04  d E =-.102209E-20  mag=    -0.0000

       N       E                     dE             d eps       ncg     rms          rms(c)
...
DAV:  10    -0.224304726468E+04    0.68364E-03   -0.35245E-02  3510   0.405E-01    0.439E-01
DAV:  11    -0.224304693638E+04    0.32829E-03   -0.61134E-03  3435   0.301E-01    0.379E-01
DAV:  12    -0.224304633084E+04    0.60554E-03   -0.10793E-03  1500   0.204E-01    0.328E-01
DAV:  13    -0.224304482181E+04    0.15090E-02   -0.27817E-03  2340   0.201E-01    0.183E-01
DAV:  14    -0.224304413973E+04    0.68208E-03   -0.34897E-03  2400   0.253E-01    0.127E-01
DAV:  15    -0.224304390445E+04    0.23527E-03   -0.21842E-03  1770   0.229E-01
   1 F= -.22430439E+04 E0= -.22430439E+04  d E =-.102209E-20  mag=    -0.0000

  free  energy   TOTEN  =     -2243.04390445 eV
  energy  without entropy=    -2243.04390445  energy(sigma->0) =    -2243.04390445
```

At this charge every ion could keep its nominal one. It started from PET-OMat's structure, slightly shaken. In 15 steps F fell by 0.49 eV, E0 ended at −2243.0439 eV, and the largest force ended at 0.078 eV/Å. The cell's moment is 0.00 μB, against 0.00 without the defect. The relaxation and the second sampling of k took 66 min of wall time on 60 CPU cores.

Its atoms are Sc 1 to 8, Br 9 to 97, Sn 98 to 105, Gd 106 to 113 and Ho 114 to 121. These are the relaxed atoms nearest to the defect, and any others that moved far, with the moments that VASP found in their spheres.

| Atom | From the defect (Å) | Offset x, y, z (Å) | Moved (Å) | Moment (μB) |
|---|---|---|---|---|
| Br97 (the defect's) | 0.00 | 0.00 0.00 0.00 |  | 0.00 |
| Sc2 | 2.71 | −0.25 −1.73 2.07 | 0.28 | 0.00 |
| Ho116 | 2.81 | 0.85 1.79 2.00 | 0.27 | 0.00 |
| Br32 | 3.14 | −1.62 0.57 2.62 | 1.19 | 0.00 |
| Br17 | 3.25 | 1.27 −2.99 0.08 | 0.89 | 0.00 |
| Br50 | 3.33 | 2.68 1.95 −0.22 | 0.68 | 0.00 |
| Br56 | 3.43 | −2.46 −1.07 −2.14 | 0.15 | 0.00 |
| Br45 | 3.60 | −1.35 2.71 −1.93 | 0.06 | 0.00 |
| Br38 | 3.64 | 1.20 −0.04 −3.44 | 0.13 | 0.00 |
| Br15 | 3.68 | 1.95 −0.57 3.07 | 0.03 | 0.00 |
| Ho114 | 4.13 | 2.07 −2.55 −2.51 | 0.14 | 0.00 |
| Br65 | 4.22 | −2.29 −3.29 1.34 | 0.06 | 0.00 |
| Sc4 | 4.49 | 3.37 1.34 −2.66 | 0.11 | 0.00 |
| Br43 | 4.55 | −0.01 4.37 1.28 | 0.06 | 0.00 |

VASP's levels round the last filled one were these, in eV.

```
 spin component 1
 k-point     1 :       0.2300    0.2700   -0.2080
  band No.  band energies     occupation
    515       0.6604      1.00000
    516       0.7872      1.00000
    517       0.8140      1.00000
    518       0.8408      1.00000
    519       0.8589      1.00000
    520       0.9335      1.00000
    521       3.0409      0.00000
    522       3.1616      0.00000
    523       3.1734      0.00000
    524       3.2302      0.00000
    525       3.3061      0.00000
    526       3.3529      0.00000
 spin component 2
 k-point     1 :       0.2300    0.2700   -0.2080
  band No.  band energies     occupation
    515       0.6614      1.00000
    516       0.7871      1.00000
    517       0.8133      1.00000
    518       0.8405      1.00000
    519       0.8599      1.00000
    520       0.9337      1.00000
    521       3.0407      0.00000
    522       3.1617      0.00000
    523       3.1733      0.00000
    524       3.2266      0.00000
    525       3.3037      0.00000
    526       3.3521      0.00000
```

The mean potential at the atoms differs from the perfect cell's so that −0.066 eV is added to each, and the perfect cell's highest filled level, 0.821 eV, is taken away. The shares are from VASP's projections on the atoms.

| Spin | Band | Level (eV) | Filling | Atoms spanned | Largest shares |
|---|---|---|---|---|---|
| up | 520 | 0.05 | 1.00 | 12.4 | Br32 18%, Br97 17%, Sn101 8% |
| up | 521 | 2.15 | 0.00 | 5.6 | Sc8 26%, Sc7 23%, Sc3 17% |
| down | 520 | 0.05 | 1.00 | 12 | Br32 18%, Br97 18%, Sn101 8% |
| down | 521 | 2.15 | 0.00 | 5.6 | Sc8 26%, Sc7 23%, Sc3 17% |

VASP's potentials at the atoms were these, in eV.

```
       1 -54.8461       2 -54.7168       3 -54.9171       4 -54.8606       5 -54.9156
       6 -54.8567       7 -54.9464       8 -54.9818       9 -68.1854      10 -68.6308
      11 -68.3895      12 -68.7139      13 -68.0945      14 -68.3420      15 -68.5579
      16 -68.7447      17 -68.1466      18 -68.4469      19 -68.1463      20 -68.5859
      21 -68.7060      22 -68.4698      23 -68.4940      24 -68.1865      25 -68.5308
      26 -68.5189      27 -68.6928      28 -68.4413      29 -68.4065      30 -68.1806
      31 -68.3990      32 -68.0799      33 -68.6024      34 -68.7273      35 -68.1823
      36 -68.3877      37 -68.6332      38 -68.6971      39 -68.4831      40 -68.5304
      41 -68.1991      42 -68.2206      43 -68.5166      44 -68.4581      45 -68.7448
      46 -68.0996      47 -68.4386      48 -68.4116      49 -68.8191      50 -68.2673
      51 -68.2818      52 -68.1579      53 -68.5522      54 -68.6142      55 -68.5287
      56 -68.7422      57 -68.1929      58 -68.4073      59 -68.7184      60 -68.7404
      61 -68.5286      62 -68.5635      63 -68.2241      64 -68.4890      65 -68.6272
      66 -68.5040      67 -68.6109      68 -68.1987      69 -68.5346      70 -68.7931
      71 -68.7701      72 -68.5360      73 -68.3411      74 -68.1986      75 -68.4531
      76 -68.6833      77 -68.5688      78 -68.7392      79 -68.1965      80 -68.3655
      81 -68.6876      82 -68.7594      83 -68.5130      84 -68.5455      85 -68.1884
      86 -68.5164      87 -68.5941      88 -68.5984      89 -68.6418      90 -68.2134
      91 -68.5577      92 -68.6884      93 -68.8650      94 -68.5593      95 -68.4012
      96 -68.2073      97 -68.0776      98-110.6866      99-110.7261     100-110.7349
     101-110.7200     102-110.7680     103-110.7473     104-110.7534     105-110.7721
     106 -51.4301     107 -51.5595     108 -51.4486     109 -51.5518     110 -51.5910
     111 -51.5779     112 -51.6019     113 -51.5954     114 -40.3454     115 -40.2906
     116 -40.0830     117 -40.2519     118 -40.3184     119 -40.3162     120 -40.3725
     121 -40.2674
```

The point-charge model gives +0.133 eV for the images. Beyond 6.74 Å the 77 far atoms' potentials differ from the model's by −0.080 V, with a scatter of 0.035 V. So E_corr = 0.133 − (−1)(−0.080) = +0.053 eV.

E_defect − E_perfect = −2243.0439 − (−2232.2350) = −10.809 eV.

With the second sampling of k the same atoms gave this.

```
   1 F= -.22430320E+04 E0= -.22430320E+04  d E =-.130500E-28  mag=    -0.0000
```

There the difference is −2243.0320 − (−2232.2211) = −10.811 eV. The error bar is √(0.002² + 0.035² + 0.006²), which is rounded to 0.04 eV.

Against the pure elements, with E_F = 0, E_f = −10.809 + (0.053) − (−13.063) + (−1)(0.943) = 1.36 ± 0.04 eV. It becomes 1.36 − (−0.59) = 1.95 eV when Br-rich and 1.36 − (−1.23) = 2.59 eV when Br-poor.

##### Its transition levels

Its lowest states cross where E_F = (1.36 − (1.18))/2 = 0.09 eV, from +1 to −1. This leaves out charge 0, for which no run reached a usable energy, and which could add a level or replace one.

### Self-trapping

A carrier can trap itself in the perfect crystal, if the ions' relaxation pays for its confinement. To test that, it's added to the perfect supercell and started on one ion of the kind that makes up its band's edge, which needn't be the best site.

#### An added hole

VASP printed this energy after each step of the relaxation, in eV, and then these last iterations.

```
   1 F= -.22325832E+04 E0= -.22325774E+04  d E =-.115916E-01  mag=     0.9996
   1 F= -.22330160E+04 E0= -.22330107E+04  d E =-.223302E+04  mag=     0.9999
   2 F= -.22330523E+04 E0= -.22330468E+04  d E =-.223305E+04  mag=     0.9994
   3 F= -.22330638E+04 E0= -.22330585E+04  d E =-.223306E+04  mag=     0.9997
   4 F= -.22330699E+04 E0= -.22330648E+04  d E =-.223307E+04  mag=     1.0001
   5 F= -.22330736E+04 E0= -.22330689E+04  d E =-.223307E+04  mag=     0.9996
   6 F= -.22330782E+04 E0= -.22330744E+04  d E =-.223308E+04  mag=     0.9987
   7 F= -.22330869E+04 E0= -.22330845E+04  d E =-.223309E+04  mag=     0.9990
   8 F= -.22330996E+04 E0= -.22330996E+04  d E =-.223310E+04  mag=     0.9999
   9 F= -.22331182E+04 E0= -.22331182E+04  d E =-.223312E+04  mag=     0.9995
  10 F= -.22331348E+04 E0= -.22331348E+04  d E =-.223313E+04  mag=     1.0002
  11 F= -.22331443E+04 E0= -.22331443E+04  d E =-.223314E+04  mag=     0.9998
  12 F= -.22331435E+04 E0= -.22331435E+04  d E =-.223314E+04  mag=     1.0000
  13 F= -.22331476E+04 E0= -.22331476E+04  d E =-.223315E+04  mag=     1.0001
  14 F= -.22331497E+04 E0= -.22331497E+04  d E =-.223315E+04  mag=     1.0000
  15 F= -.22331514E+04 E0= -.22331514E+04  d E =-.223315E+04  mag=     1.0000
  16 F= -.22331512E+04 E0= -.22331512E+04  d E =-.223315E+04  mag=     1.0000
  17 F= -.22331527E+04 E0= -.22331527E+04  d E =-.223315E+04  mag=     1.0000
  18 F= -.22331523E+04 E0= -.22331523E+04  d E =-.223315E+04  mag=     1.0000
  19 F= -.22331528E+04 E0= -.22331528E+04  d E =-.223315E+04  mag=     1.0000
  20 F= -.22331523E+04 E0= -.22331523E+04  d E =-.223315E+04  mag=     1.0000
   1 F= -.22331530E+04 E0= -.22331530E+04  d E =-.100394E-24  mag=     1.0000

       N       E                     dE             d eps       ncg     rms          rms(c)
...
DAV:   7    -0.223315661419E+04    0.38246E-03   -0.69693E-03  3405   0.379E-01    0.105E+00
DAV:   8    -0.223315623542E+04    0.37877E-03   -0.17405E-03  1935   0.277E-01    0.820E-01
DAV:   9    -0.223315453966E+04    0.16958E-02   -0.27505E-03  2595   0.213E-01    0.632E-01
DAV:  10    -0.223315365702E+04    0.88264E-03   -0.47492E-03  2985   0.251E-01    0.515E-01
DAV:  11    -0.223315315533E+04    0.50169E-03   -0.75570E-04  1440   0.215E-01    0.377E-01
DAV:  12    -0.223315300756E+04    0.14777E-03   -0.71399E-04  1395   0.223E-01
   1 F= -.22331530E+04 E0= -.22331530E+04  d E =-.100394E-24  mag=     1.0000

  free  energy   TOTEN  =     -2233.15300756 eV
  energy  without entropy=    -2233.15300756  energy(sigma->0) =    -2233.15300756
```

It started from the perfect crystal's positions, with the bonds round one or two ions bent to hold the extra charge, slightly shaken. In 22 steps F fell by 0.57 eV, E0 ended at −2233.1530 eV, and the largest force ended at 0.099 eV/Å. The cell's moment is 1.00 μB, against 0.00 without the defect. The relaxation and the second sampling of k took 102 min of wall time on 60 CPU cores.

Its atoms are Sc 1 to 8, Br 9 to 96, Sn 97 to 104, Gd 105 to 112 and Ho 113 to 120. These are the relaxed atoms nearest to the carrier, which is placed at the centre of the change in the moments, and any others that moved far, with the moments that VASP found in their spheres.

| Atom | From the carrier (Å) | Offset x, y, z (Å) | Moved (Å) | Moment (μB) |
|---|---|---|---|---|
| Sn100 | 0.11 | −0.08 0.08 −0.02 | 0.33 | 0.26 |
| Br47 | 2.61 | 1.05 −0.21 2.38 | 0.14 | 0.03 |
| Br13 | 2.63 | 0.95 −2.34 −0.72 | 0.16 | 0.09 |
| Br46 | 2.70 | 2.15 1.42 −0.81 | 0.16 | 0.12 |
| Br18 | 2.88 | −2.34 −1.29 1.08 | 0.16 | 0.08 |
| Br51 | 2.92 | −1.17 2.43 1.13 | 0.15 | 0.11 |
| Br42 | 3.59 | −1.04 2.52 −2.34 | 0.10 | 0.03 |
| Br9 | 3.61 | −2.28 −1.46 −2.39 | 0.08 | 0.00 |
| Gd105 | 4.06 | −1.61 −3.69 −0.51 | 0.08 | 6.82 |
| Gd107 | 4.08 | 0.79 3.97 −0.48 | 0.06 | −6.82 |
| Br15 | 4.18 | 0.97 −0.41 −4.05 | 0.08 | 0.00 |
| Sn97 | 4.50 | −1.34 −1.74 3.93 | 0.23 | 0.00 |
| Gd108 | 4.53 | 0.09 2.13 3.99 | 0.14 | −6.82 |
| Br80 | 4.58 | 2.01 3.45 2.26 | 0.07 | 0.03 |

VASP's levels round the last filled one were these, in eV.

```
 spin component 1
 k-point     1 :       0.2300    0.2700   -0.2080
  band No.  band energies     occupation
    511       0.4832      1.00000
    512       0.5712      1.00000
    513       0.7020      1.00000
    514       0.7313      1.00000
    515       0.7717      1.00000
    516       0.8021      1.00000
    517       3.0515      0.00000
    518       3.1063      0.00000
    519       3.1968      0.00000
    520       3.2158      0.00000
    521       3.2274      0.00000
    522       3.2683      0.00000
 spin component 2
 k-point     1 :       0.2300    0.2700   -0.2080
  band No.  band energies     occupation
    510       0.4602      1.00000
    511       0.5264      1.00000
    512       0.5992      1.00000
    513       0.7165      1.00000
    514       0.7762      1.00000
    515       0.8054      1.00000
    516       1.1700      0.00000
    517       3.0515      0.00000
    518       3.1066      0.00000
    519       3.1968      0.00000
    520       3.2159      0.00000
    521       3.2273      0.00000
```

The mean potential at the atoms differs from the perfect cell's so that +0.018 eV is added to each, and the perfect cell's highest filled level, 0.821 eV, is taken away. The shares are from VASP's projections on the atoms.

| Spin | Band | Level (eV) | Filling | Atoms spanned | Largest shares |
|---|---|---|---|---|---|
| up | 516 | 0.00 | 1.00 | 22.8 | Sn101 12%, Sn104 7%, Sn103 7% |
| up | 517 | 2.25 | 0.00 | 9 | Sc4 20%, Sc3 19%, Sc7 9% |
| down | 515 | 0.00 | 1.00 | 24.1 | Sn101 10%, Sn104 8%, Sn103 7% |
| down | 516 | 0.37 | 0.00 | 5.6 | Sn100 35%, Br13 13%, Br46 12% |

VASP's potentials at the atoms were these, in eV.

```
       1 -54.9389       2 -54.9098       3 -54.9623       4 -54.9736       5 -54.9315
       6 -54.8976       7 -54.9100       8 -54.8853       9 -68.5702      10 -68.6571
      11 -68.6552      12 -68.7174      13 -68.8417      14 -68.4211      15 -68.6464
      16 -68.7076      17 -68.5175      18 -68.9799      19 -68.4214      20 -68.5806
      21 -68.6557      22 -68.4849      23 -68.5796      24 -68.2664      25 -68.5765
      26 -68.8159      27 -68.6872      28 -68.4978      29 -68.4374      30 -68.2363
      31 -68.5340      32 -68.6823      33 -68.5478      34 -68.6545      35 -68.2565
      36 -68.4036      37 -68.6737      38 -68.7771      39 -68.5401      40 -68.6261
      41 -68.2901      42 -68.5517      43 -68.5640      44 -68.6770      45 -68.6561
      46 -68.8224      47 -69.0909      48 -68.7119      49 -68.8751      50 -68.5517
      51 -68.9894      52 -68.2638      53 -68.5371      54 -68.6566      55 -68.4897
      56 -68.6493      57 -68.1967      58 -68.3819      59 -68.6568      60 -68.6864
      61 -68.4739      62 -68.5364      63 -68.2150      64 -68.5934      65 -68.6826
      66 -68.4885      67 -68.5471      68 -68.2587      69 -68.6027      70 -68.8006
      71 -68.6677      72 -68.4964      73 -68.4710      74 -68.2059      75 -68.4696
      76 -68.6499      77 -68.6390      78 -68.6916      79 -68.2783      80 -68.4388
      81 -68.6968      82 -68.6630      83 -68.4806      84 -68.5702      85 -68.2062
      86 -68.4844      87 -68.5366      88 -68.5131      89 -68.7235      90 -68.2084
      91 -68.5282      92 -68.6457      93 -68.7730      94 -68.4678      95 -68.3845
      96 -68.1844      97-110.9638      98-110.8327      99-110.8126     100-111.6457
     101-110.7510     102-110.8292     103-110.7564     104-110.7362     105 -51.7477
     106 -51.6618     107 -51.7760     108 -51.7275     109 -51.6028     110 -51.6073
     111 -51.5928     112 -51.5763     113 -40.3332     114 -40.2932     115 -40.3135
     116 -40.3169     117 -40.2840     118 -40.2897     119 -40.2766     120 -40.2725
```

The point-charge model gives +0.133 eV for the images. Beyond 6.74 Å the 75 far atoms' potentials differ from the model's by +0.006 V, with a scatter of 0.035 V. So E_corr = 0.133 − (+1)(0.006) = +0.127 eV.

E_defect − E_perfect = −2233.1530 − (−2232.2350) = −0.918 eV.

With the second sampling of k the same atoms gave this.

```
   1 F= -.22331241E+04 E0= -.22331241E+04  d E =-.646577E-18  mag=     1.0000
```

There the difference is −2233.1241 − (−2232.2211) = −0.903 eV. The error bar is √(0.015² + 0.035² + 0.006²), which is rounded to 0.04 eV.

Against a free hole at the band's edge its energy is −0.918 + 0.127 + (+1)(0.943) = +0.15 ± 0.04 eV. A negative value means that it traps itself.

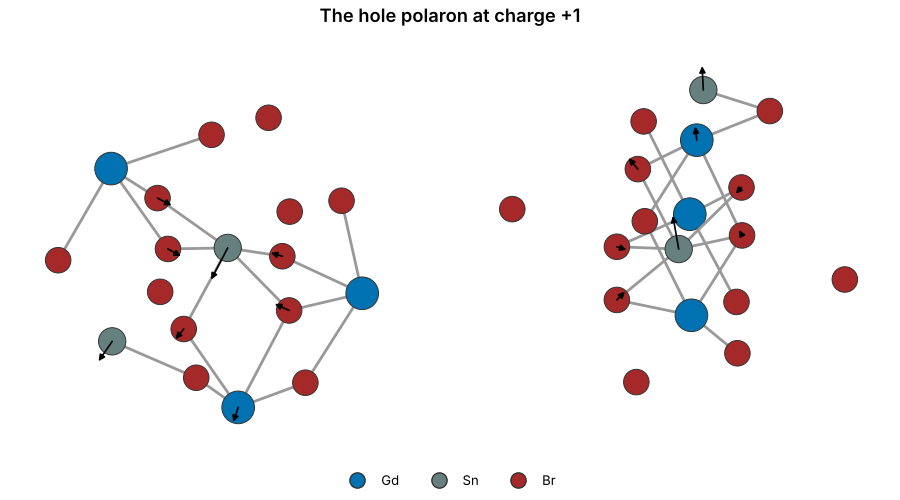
The relaxed atoms within 4.9 Å of the hole polaron at charge +1, in two views. An arrow starts at an atom's new place and shows the move that brought it there, 3 times enlarged, where that is over 0.1 Å.

#### An added electron

VASP printed this energy after each step of the relaxation, in eV, and then these last iterations.

```
   1 F= -.22289605E+04 E0= -.22289595E+04  d E =-.216919E-02  mag=     0.9997
   1 F= -.22291977E+04 E0= -.22291969E+04  d E =-.222920E+04  mag=     0.9946
   2 F= -.22292213E+04 E0= -.22292202E+04  d E =-.222922E+04  mag=     1.0610
   3 F= -.22292270E+04 E0= -.22292259E+04  d E =-.222923E+04  mag=     1.0206
   4 F= -.22292245E+04 E0= -.22292234E+04  d E =-.222922E+04  mag=     1.0201
   5 F= -.22292306E+04 E0= -.22292296E+04  d E =-.222923E+04  mag=     0.9860
   6 F= -.22292297E+04 E0= -.22292287E+04  d E =-.222923E+04  mag=     1.0228
   7 F= -.22292317E+04 E0= -.22292307E+04  d E =-.222923E+04  mag=     1.0267
   8 F= -.22292312E+04 E0= -.22292302E+04  d E =-.222923E+04  mag=     0.9925
   9 F= -.22292322E+04 E0= -.22292312E+04  d E =-.222923E+04  mag=     0.9972
  10 F= -.22292314E+04 E0= -.22292304E+04  d E =-.222923E+04  mag=     0.9989
  11 F= -.22292327E+04 E0= -.22292317E+04  d E =-.222923E+04  mag=     0.9980
  12 F= -.22292318E+04 E0= -.22292308E+04  d E =-.222923E+04  mag=     0.9992
   1 F= -.22292326E+04 E0= -.22292316E+04  d E =-.205243E-02  mag=     1.0000

       N       E                     dE             d eps       ncg     rms          rms(c)
...
DAV:   9    -0.222923468250E+04    0.77864E-03   -0.23272E-03  2220   0.222E-01    0.673E-01
DAV:  10    -0.222923395495E+04    0.72756E-03   -0.25564E-03  2700   0.194E-01    0.485E-01
DAV:  11    -0.222923335733E+04    0.59762E-03   -0.17890E-03  1800   0.216E-01    0.366E-01
DAV:  12    -0.222923288070E+04    0.47663E-03   -0.15411E-03  1650   0.204E-01    0.212E-01
DAV:  13    -0.222923265856E+04    0.22214E-03   -0.25356E-03  1815   0.254E-01    0.163E-01
DAV:  14    -0.222923262468E+04    0.33882E-04   -0.80584E-04  1395   0.192E-01
   1 F= -.22292326E+04 E0= -.22292316E+04  d E =-.205243E-02  mag=     1.0000

  free  energy   TOTEN  =     -2229.23262468 eV
  energy  without entropy=    -2229.23057225  energy(sigma->0) =    -2229.23159847
```

It started from the perfect crystal's positions, with the bonds round one or two ions bent to hold the extra charge, slightly shaken. In 14 steps F fell by 0.27 eV, E0 ended at −2229.2316 eV, and the largest force ended at 0.044 eV/Å. The cell's moment is 1.00 μB, against 0.00 without the defect. The relaxation and the second sampling of k took 60 min of wall time on 60 CPU cores.

Its atoms are Sc 1 to 8, Br 9 to 96, Sn 97 to 104, Gd 105 to 112 and Ho 113 to 120. None ended more than 0.04 Å from its place in the perfect crystal.

VASP's levels round the last filled one were these, in eV.

```
 spin component 1
 k-point     1 :       0.2300    0.2700   -0.2080
  band No.  band energies     occupation
    512       0.5703      1.00000
    513       0.7177      1.00000
    514       0.7439      1.00000
    515       0.7628      1.00000
    516       0.7634      1.00000
    517       3.0126      0.96757
    518       3.0649      0.03243
    519       3.1488      0.00000
    520       3.1663      0.00000
    521       3.3330      0.00000
    522       3.3617      0.00000
    523       3.4723      0.00000
 spin component 2
 k-point     1 :       0.2300    0.2700   -0.2080
  band No.  band energies     occupation
    511       0.4788      1.00000
    512       0.5704      1.00000
    513       0.7178      1.00000
    514       0.7441      1.00000
    515       0.7629      1.00000
    516       0.7635      1.00000
    517       3.2646      0.00000
    518       3.3253      0.00000
    519       3.3822      0.00000
    520       3.4022      0.00000
    521       3.4313      0.00000
    522       3.4492      0.00000
```

The mean potential at the atoms differs from the perfect cell's so that −0.021 eV is added to each, and the perfect cell's highest filled level, 0.821 eV, is taken away. The shares are from VASP's projections on the atoms.

| Spin | Band | Level (eV) | Filling | Atoms spanned | Largest shares |
|---|---|---|---|---|---|
| up | 517 | 2.17 | 0.97 | 11.2 | Sc7 12%, Sc3 11%, Sc8 11% |
| up | 518 | 2.22 | 0.03 | 10.8 | Sc1 12%, Sc5 11%, Sc7 11% |
| down | 516 | −0.08 | 1.00 | 29.6 | Sn97 7%, Sn98 7%, Sn100 7% |
| down | 517 | 2.42 | 0.00 | 12.3 | Sc5 11%, Sc6 11%, Sc1 10% |

The orbital that holds the electron, or part of it, spans 11.2 atoms and lies near the conduction band's edge, so the electron has gone to the band. It didn't trap itself from this one start, though another start might find a trapped state.

### All the formation energies

| Defect | Charge | Br-rich (eV) | Br-poor (eV) | Error bar (eV) |
|---|---|---|---|---|
| Gd vacancy | +1 | 1.71 | 3.61 | 0.10 |
| Gd vacancy | 0 | 1.74 | 3.65 | 0.02 |
| Gd vacancy | −1 | 2.29 | 4.20 | 0.10 |
| Gd vacancy | −2 | 3.13 | 5.03 | 0.09 |
| Gd vacancy | −3 | 4.26 | 6.16 | 0.16 |
| Gd interstitial | +3 | 0.25 | −1.65 | 0.32 |
| Gd-on-Ho antisite | +2 | 0.49 | 0.49 | 0.22 |
| Gd-on-Ho antisite | 0 | 0.07 | 0.07 | 0.01 |
| Gd-on-Sc antisite | +2 | 0.49 | 0.49 | 0.22 |
| Gd-on-Sc antisite | +1 | 0.13 | 0.13 | 0.19 |
| Gd-on-Sc antisite | 0 | 0.01 | 0.01 | 0.01 |
| Gd-on-Sn antisite | +1 | −0.29 | −0.93 | 0.03 |
| Ho vacancy | 0 | 2.18 | 4.09 | 0.06 |
| Ho vacancy | −2 | 3.09 | 4.99 | 0.26 |
| Ho vacancy | −3 | 3.70 | 5.60 | 0.33 |
| Ho interstitial | +3 | 0.13 | −1.77 | 0.33 |
| Ho-on-Gd antisite | +2 | 0.56 | 0.56 | 0.25 |
| Ho-on-Gd antisite | +1 | 0.23 | 0.23 | 0.06 |
| Ho-on-Gd antisite | 0 | 0.06 | 0.06 | 0.01 |
| Ho-on-Sc antisite | +2 | 0.31 | 0.31 | 0.22 |
| Ho-on-Sc antisite | 0 | −0.09 | −0.09 | 0.01 |
| Ho-on-Sn antisite | +1 | −0.25 | −0.88 | 0.03 |
| Sc vacancy | −2 | 3.42 | 5.32 | 0.15 |
| Sc vacancy | −3 | 3.73 | 5.64 | 0.31 |
| Sc interstitial | +3 | 0.09 | −1.81 | 0.32 |
| Sc interstitial | +2 | 1.74 | −0.17 | 0.23 |
| Sc-on-Gd antisite | +2 | 0.84 | 0.84 | 0.19 |
| Sc-on-Gd antisite | +1 | 0.67 | 0.67 | 0.06 |
| Sc-on-Gd antisite | 0 | 0.49 | 0.49 | 0.01 |
| Sc-on-Ho antisite | +2 | 0.50 | 0.50 | 0.21 |
| Sc-on-Ho antisite | 0 | 0.14 | 0.14 | 0.01 |
| Sc-on-Sn antisite | +1 | 0.18 | −0.46 | 0.03 |
| Sn vacancy | +1 | 1.81 | 3.08 | 0.18 |
| Sn vacancy | 0 | 1.59 | 2.85 | 0.02 |
| Sn vacancy | −1 | 2.08 | 3.35 | 0.08 |
| Sn vacancy | −2 | 2.74 | 4.01 | 0.08 |
| Sn interstitial | +2 | −0.11 | −1.37 | 0.15 |
| Sn-on-Gd antisite | +1 | 0.32 | 0.95 | 0.05 |
| Sn-on-Gd antisite | 0 | 0.55 | 1.18 | 0.01 |
| Sn-on-Gd antisite | −1 | 0.81 | 1.45 | 0.03 |
| Sn-on-Ho antisite | +1 | 0.21 | 0.84 | 0.03 |
| Sn-on-Ho antisite | 0 | 0.43 | 1.06 | 0.01 |
| Sn-on-Ho antisite | −1 | 0.69 | 1.33 | 0.03 |
| Sn-on-Sc antisite | +1 | 0.10 | 0.73 | 0.03 |
| Sn-on-Sc antisite | 0 | 0.34 | 0.97 | 0.01 |
| Sn-on-Sc antisite | −1 | 0.73 | 1.36 | 0.03 |
| Br vacancy | +1 | 0.31 | −0.32 | 0.04 |
| Br interstitial | +1 | 1.77 | 2.41 | 0.10 |
| Br interstitial | −1 | 1.95 | 2.59 | 0.04 |

These are for a Fermi level at the valence band's top, and each grows by its charge times the Fermi level.

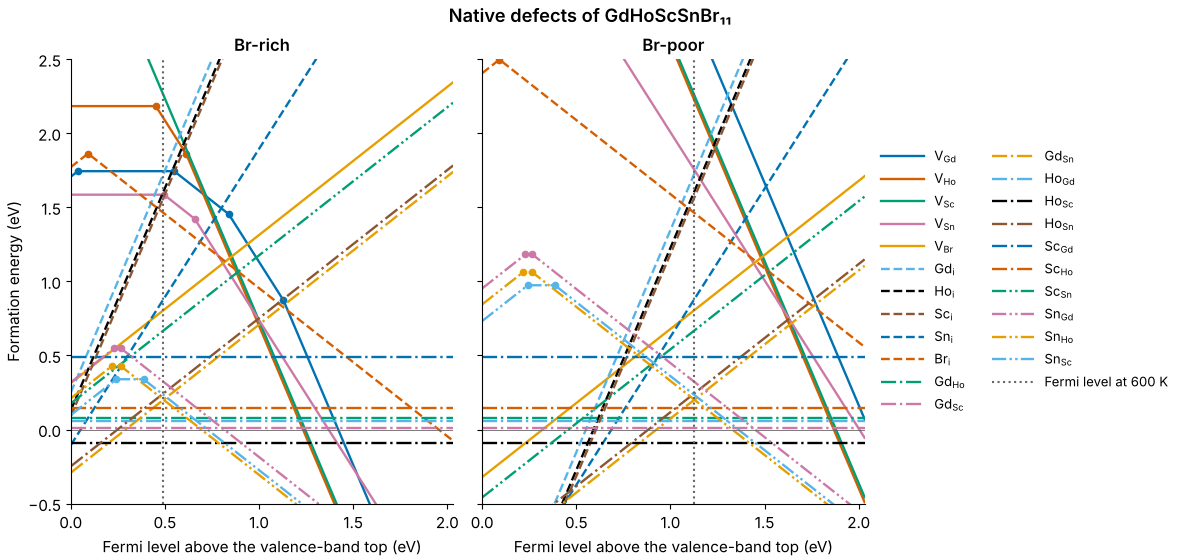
Each defect's formation energy against the Fermi level, in the lowest of the charge states that gave an energy, under Br-rich and Br-poor conditions. A line's slope is the charge, and a dot is a transition level. Vacancies (V) are solid, interstitials (i) dashed and antisites dash-dotted. The dotted line is the Fermi level at which the undoped crystal is neutral at 600 K. Lines above 2.5 eV or below −0.5 eV are cut off.

| Defect | Transition levels (eV above the valence band's top) |
|---|---|
| Gd vacancy | (+1/0) at 0.04 ± 0.09; (0/−1) at 0.55 ± 0.10; (−1/−2) at 0.84 ± 0.13; (−2/−3) at 1.13 ± 0.19 (at +1 a hole is on a host Sn 4.3 Å away) (at 0 a hole is on a host Sn 3.6 Å away) (at −2 the hole is on a host Sn 3.4 Å away) |
| Gd interstitial | +3 throughout, of the charges tried |
| Gd-on-Ho antisite | 0 throughout, of the charges tried |
| Gd-on-Sc antisite | 0 throughout, of the charges tried |
| Gd-on-Sn antisite | +1 throughout, of the charges tried |
| Ho vacancy | (0/−2) at 0.45 ± 0.13; (−2/−3) at 0.61 ± 0.42 (at 0 a hole is on a host Sn 3.7 Å away) (at −2 the hole is on a host Sn 3.9 Å away) (no energy for charge −1 and +1) |
| Ho interstitial | +3 throughout, of the charges tried |
| Ho-on-Gd antisite | 0 throughout, of the charges tried |
| Ho-on-Sc antisite | 0 throughout, of the charges tried |
| Ho-on-Sn antisite | +1 throughout, of the charges tried |
| Sc vacancy | (−2/−3) at 0.31 ± 0.34 (at −2 the hole is on a host Sn 4.7 Å away) (no energy for charge −1 and 0) |
| Sc interstitial | (+3/+2) at 1.65 ± 0.39 (doubtful: partly filled orbitals at +2) (no energy for charge +1) |
| Sc-on-Gd antisite | 0 throughout, of the charges tried |
| Sc-on-Ho antisite | 0 throughout, of the charges tried |
| Sc-on-Sn antisite | +1 throughout, of the charges tried |
| Sn vacancy | (0/−1) at 0.50 ± 0.08; (−1/−2) at 0.66 ± 0.11 (at 0 a hole is on a host Sn 3.8 Å away) (at −1 the hole is on a host Sn 4.2 Å away) |
| Sn interstitial | +2 throughout, of the charges tried |
| Sn-on-Gd antisite | (+1/0) at 0.23 ± 0.05; (0/−1) at 0.27 ± 0.03 |
| Sn-on-Ho antisite | (+1/0) at 0.22 ± 0.03; (0/−1) at 0.27 ± 0.03 |
| Sn-on-Sc antisite | (+1/0) at 0.24 ± 0.03; (0/−1) at 0.39 ± 0.03 |
| Br vacancy | +1 throughout, of the charges tried |
| Br interstitial | (+1/−1) at 0.09 ± 0.05 (at +1 a hole is on a host Sn 7.8 Å away) (no energy for charge 0) |

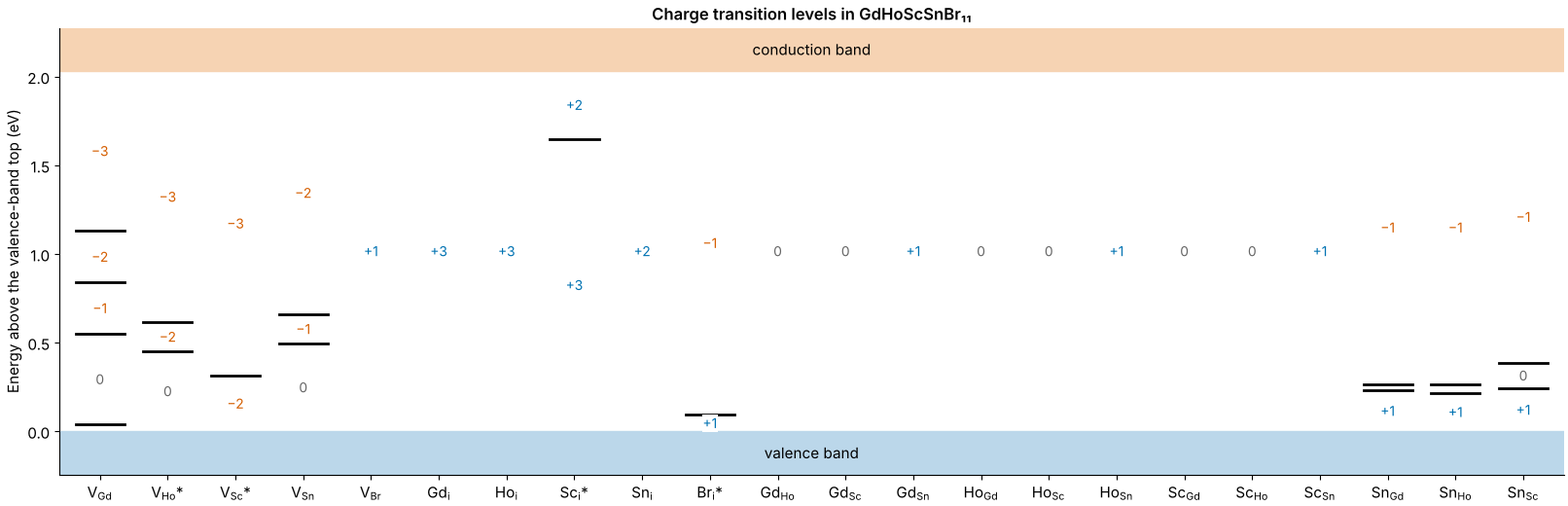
Each defect's transition levels in the gap, as black bars, with the charge that it takes for a Fermi level between them. Only some charges were tried, so a level can be missing, most of all for a dear defect. A defect without a bar keeps one of those charges across the gap, and a range too narrow for a label has none. A star marks one for which some charge gave no energy, so that its levels may be incomplete or misplaced.

### Disorder that keeps the composition

A set of defects that changes neither the composition nor the charge has an energy that depends on no chemical potential or band edge. Its members are far apart, and take the cheapest of their calculated charges that cancel, one for each kind. Where a charge gave no energy, that can force unlikely ones, and the sum is only an upper bound. In its error bar their changes with k add with their signs.

| Set | Defects | Their E_f against the pure elements (eV) | Sum (eV) | For each defect (eV) |
|---|---|---|---|---|
| Ho–Sc exchange | Ho-on-Sc antisite at 0, Sc-on-Ho antisite at 0 | (−0.76) + (0.81) | 0.05 ± 0.01 | 0.03 |
| Gd–Ho exchange | Gd-on-Ho antisite at 0, Ho-on-Gd antisite at 0 | (0.17) + (−0.03) | 0.13 ± 0.02 | 0.07 |
| Ho–Sn exchange | Ho-on-Sn antisite at +1, Sn-on-Ho antisite at −1 | (−5.64) + (6.09) | 0.45 ± 0.04 | 0.22 |
| Gd–Sc exchange | Gd-on-Sc antisite at 0, Sc-on-Gd antisite at 0 | (−0.56) + (1.06) | 0.50 ± 0.01 | 0.25 |
| Gd–Sn exchange | Gd-on-Sn antisite at +1, Sn-on-Gd antisite at −1 | (−5.60) + (6.12) | 0.52 ± 0.05 | 0.26 |
| Sc–Sn exchange | Sc-on-Sn antisite at +1, Sn-on-Sc antisite at −1 | (−4.56) + (5.46) | 0.90 ± 0.04 | 0.45 |
| Br Frenkel pair | Br vacancy at +1, Br interstitial at −1 | (0.90) + (1.36) | 2.27 ± 0.05 | 1.13 |
| Schottky set | 11 × Br vacancy at +1, Gd vacancy at −3, Ho vacancy at −3, Sc vacancy at −3, Sn vacancy at −2 | 11 × (0.90) + (10.81) + (10.34) + (9.71) + (3.98), with 15 atoms returned to the crystal at −1.794 each | 17.88 ± 0.63 | 1.19 |
| Sn Frenkel pair | Sn vacancy at −2, Sn interstitial at +2 | (3.98) + (−1.35) | 2.63 ± 0.17 | 1.32 |
| Sc Frenkel pair | Sc vacancy at −3, Sc interstitial at +3 | (9.71) + (−5.89) | 3.82 ± 0.45 | 1.91 |
| Ho Frenkel pair | Ho vacancy at −3, Ho interstitial at +3 | (10.34) + (−6.51) | 3.83 ± 0.47 | 1.91 |
| Gd Frenkel pair | Gd vacancy at −3, Gd interstitial at +3 | (10.81) + (−6.30) | 4.51 ± 0.36 | 2.26 |

### A larger supercell

The error bars leave out the supercell's size, so the leading defects were relaxed again in 180 atoms, a cell with edges of 17.63, 18.13 and 19.18 Å. Only the directions in which it grew are tested. Each started from the smaller cell's displacements, with the k-point (0.230, 0.270, 0.167).

The perfect supercell's runs took 360 min of wall time on 60 CPU cores. VASP's last iterations for it, and its energy in eV, were these.

```
       N       E                     dE             d eps       ncg     rms          rms(c)
DAV:   1    -0.334835823531E+04   -0.33484E+04   -0.49066E-03  1980   0.412E-01    0.154E-01
DAV:   2    -0.334835841350E+04   -0.17819E-03   -0.17840E-03  1860   0.331E-01    0.189E-01
DAV:   3    -0.334835850029E+04   -0.86790E-04   -0.86944E-04  1770   0.281E-01
   1 F= -.33483585E+04 E0= -.33483585E+04  d E =-.596465E-41  mag=     0.0000

  free  energy   TOTEN  =     -3348.35850029 eV
  energy  without entropy=    -3348.35850029  energy(sigma->0) =    -3348.35850029
```

It printed this electrostatic potential at each atom, as an electron's energy in eV. Its atoms are Sc 1 to 12, Br 13 to 144, Sn 145 to 156, Gd 157 to 168 and Ho 169 to 180.

```
       1 -54.9762       2 -54.9554       3 -54.9791       4 -54.9530       5 -54.9748
       6 -54.9550       7 -54.9840       8 -54.9548       9 -54.9788      10 -54.9587
      11 -54.9823      12 -54.9561      13 -68.5738      14 -68.7376      15 -68.5263
      16 -68.7384      17 -68.2006      18 -68.4006      19 -68.7341      20 -68.7465
      21 -68.5554      22 -68.5591      23 -68.2322      24 -68.6082      25 -68.7418
      26 -68.5131      27 -68.6080      28 -68.2228      29 -68.5709      30 -68.8556
      31 -68.7120      32 -68.5611      33 -68.4071      34 -68.2191      35 -68.5138
      36 -68.7362      37 -68.6058      38 -68.7339      39 -68.2218      40 -68.4076
      41 -68.7519      42 -68.7388      43 -68.5616      44 -68.5703      45 -68.2206
      46 -68.5243      47 -68.6088      48 -68.5751      49 -68.7451      50 -68.2322
      51 -68.5597      52 -68.7100      53 -68.8543      54 -68.5575      55 -68.4003
      56 -68.1998      57 -68.5743      58 -68.7319      59 -68.5279      60 -68.7382
      61 -68.1985      62 -68.4023      63 -68.7345      64 -68.7480      65 -68.5548
      66 -68.5583      67 -68.2324      68 -68.6089      69 -68.7453      70 -68.5155
      71 -68.6071      72 -68.2236      73 -68.5712      74 -68.8543      75 -68.7125
      76 -68.5568      77 -68.4084      78 -68.2196      79 -68.5124      80 -68.7353
      81 -68.6055      82 -68.7334      83 -68.2215      84 -68.4090      85 -68.7493
      86 -68.7398      87 -68.5545      88 -68.5709      89 -68.2211      90 -68.5241
      91 -68.6059      92 -68.5779      93 -68.7457      94 -68.2289      95 -68.5595
      96 -68.7088      97 -68.8529      98 -68.5529      99 -68.4014     100 -68.2001
     101 -68.5730     102 -68.7371     103 -68.5297     104 -68.7401     105 -68.1992
     106 -68.4011     107 -68.7354     108 -68.7464     109 -68.5529     110 -68.5596
     111 -68.2340     112 -68.6098     113 -68.7454     114 -68.5150     115 -68.6065
     116 -68.2209     117 -68.5737     118 -68.8596     119 -68.7116     120 -68.5539
     121 -68.4052     122 -68.2185     123 -68.5141     124 -68.7354     125 -68.6074
     126 -68.7326     127 -68.2192     128 -68.4093     129 -68.7488     130 -68.7371
     131 -68.5606     132 -68.5698     133 -68.2206     134 -68.5252     135 -68.6034
     136 -68.5766     137 -68.7423     138 -68.2307     139 -68.5598     140 -68.7107
     141 -68.8535     142 -68.5577     143 -68.3986     144 -68.2012     145-110.7756
     146-110.7731     147-110.7719     148-110.7755     149-110.7750     150-110.7713
     151-110.7710     152-110.7738     153-110.7770     154-110.7716     155-110.7734
     156-110.7753     157 -51.5887     158 -51.5994     159 -51.5936     160 -51.5895
     161 -51.5874     162 -51.5964     163 -51.5915     164 -51.5914     165 -51.5849
     166 -51.5946     167 -51.5939     168 -51.5876     169 -40.3393     170 -40.3307
     171 -40.3433     172 -40.3303     173 -40.3410     174 -40.3310     175 -40.3424
     176 -40.3299     177 -40.3442     178 -40.3301     179 -40.3402     180 -40.3267
```

#### The Gd-on-Sc antisite at 0

VASP's energies, step by step, were these.

```
   1 F= -.33781446E+04 E0= -.33781446E+04  d E =-.397357E-49  mag=     6.9997
   1 F= -.33781954E+04 E0= -.33781954E+04  d E =-.337820E+04  mag=     7.0000
   2 F= -.33782099E+04 E0= -.33782099E+04  d E =-.337821E+04  mag=     7.0000
   3 F= -.33782106E+04 E0= -.33782106E+04  d E =-.337821E+04  mag=     7.0000
   4 F= -.33782120E+04 E0= -.33782120E+04  d E =-.337821E+04  mag=     7.0000
   5 F= -.33782131E+04 E0= -.33782131E+04  d E =-.337821E+04  mag=     7.0000
   6 F= -.33782087E+04 E0= -.33782087E+04  d E =-.337821E+04  mag=     7.0000
   7 F= -.33782097E+04 E0= -.33782097E+04  d E =-.337821E+04  mag=     7.0000
   8 F= -.33782104E+04 E0= -.33782104E+04  d E =-.337821E+04  mag=     7.0000
   9 F= -.33782117E+04 E0= -.33782117E+04  d E =-.337821E+04  mag=     7.0000
  10 F= -.33782127E+04 E0= -.33782127E+04  d E =-.337821E+04  mag=     7.0000
  11 F= -.33782137E+04 E0= -.33782137E+04  d E =-.337821E+04  mag=     7.0000
  12 F= -.33782124E+04 E0= -.33782124E+04  d E =-.337821E+04  mag=     7.0000
   1 F= -.33782128E+04 E0= -.33782128E+04  d E =-.172769E-17  mag=     7.0000

  free  energy   TOTEN  =     -3378.21275454 eV
  energy  without entropy=    -3378.21275454  energy(sigma->0) =    -3378.21275454
```

The difference from the perfect cell is −3378.2128 − (−3348.3585) = −29.854 eV. So the formation energy changes by (−29.854) − (−29.847) = −0.01 eV. The relaxation took 172 min of wall time on 60 CPU cores.

The tables and diagrams keep the smaller cell's energies, so that all the defects are treated alike.

### Equilibrium

A charge state's concentration is its sites per cm³ times exp(−E_f/kT), held below the number of sites, which a defect's charges share, and the Fermi level is where all charges cancel. Different defects don't compete for a site. Only the chosen site and its equivalents are counted. The entropy of vibrations and of spins is left out, as are clusters of defects. Free carriers follow Boltzmann's statistics in one parabolic valley, whose mass comes from the curvatures along x, y and z at the band's very edge. Those are taken from the calculation that relaxed the crystal with no Hubbard term and parallel spins. In a band this undercounts the states, and so the carriers, if there are several valleys, other bands near the edge, or a heavy direction between the axes. For holes the inverse masses along x, y and z are 0.315, 1.816 and 0.084, so the mass is (1² × 3.17 × 0.55 × 11.90)^(1/3) = 2.75, where the first factor is the edge's degeneracy. No curvature was calculated for the band that holds the electrons here, so they take the free electron's mass. A band then offers 2(2πmkT/h²)^(3/2) states, which at 600 K is 3.2×10²⁰ cm⁻³ for holes and 7.1×10¹⁹ cm⁻³ for electrons. The temperatures are chosen to show the trend, and aren't a recipe for growth. The crystal may not survive the higher ones.

#### Br-rich

|  | 450 K | 600 K | 750 K | 900 K | E_f at 600 K (eV) |
|---|---|---|---|---|---|
| Fermi level (eV) | 0.49 | 0.49 | 0.49 | 0.49 |  |
| Ho-on-Sc antisite at 0 (cm⁻³) | 9.9×10²⁰ | 9.2×10²⁰ | 8.7×10²⁰ | 8.3×10²⁰ | −0.09 |
| Gd-on-Sc antisite at 0 (cm⁻³) | 4.5×10²⁰ | 4.8×10²⁰ | 4.9×10²⁰ | 5.0×10²⁰ | 0.01 |
| Ho-on-Gd antisite at 0 (cm⁻³) | 1.9×10²⁰ | 2.6×10²⁰ | 3.1×10²⁰ | 3.4×10²⁰ | 0.06 |
| Gd-on-Ho antisite at 0 (cm⁻³) | 1.4×10²⁰ | 2.1×10²⁰ | 2.6×10²⁰ | 3.0×10²⁰ | 0.07 |
| Sc-on-Ho antisite at 0 (cm⁻³) | 2.5×10¹⁹ | 6.2×10¹⁹ | 1.0×10²⁰ | 1.4×10²⁰ | 0.14 |
| Gd-on-Sn antisite at +1 (cm⁻³) | 6.3×10¹⁸ | 2.3×10¹⁹ | 5.0×10¹⁹ | 8.1×10¹⁹ | 0.20 |
| Sn-on-Ho antisite at −1 (cm⁻³) | 5.7×10¹⁸ | 2.0×10¹⁹ | 4.3×10¹⁹ | 6.9×10¹⁹ | 0.20 |
| Sn-on-Sc antisite at −1 (cm⁻³) | 2.5×10¹⁸ | 1.1×10¹⁹ | 2.6×10¹⁹ | 4.6×10¹⁹ | 0.24 |
| Ho-on-Sn antisite at +1 (cm⁻³) | 2.1×10¹⁸ | 1.0×10¹⁹ | 2.6×10¹⁹ | 4.8×10¹⁹ | 0.24 |
| Sn-on-Gd antisite at −1 (cm⁻³) | 2.6×10¹⁷ | 2.0×10¹⁸ | 6.9×10¹⁸ | 1.6×10¹⁹ | 0.32 |
| Sn-on-Sc antisite at 0 (cm⁻³) | 1.7×10¹⁷ | 1.5×10¹⁸ | 5.5×10¹⁸ | 1.3×10¹⁹ | 0.34 |
| Sn-on-Ho antisite at 0 (cm⁻³) | 1.8×10¹⁶ | 2.8×10¹⁷ | 1.4×10¹⁸ | 4.1×10¹⁸ | 0.43 |
| Sc-on-Gd antisite at 0 (cm⁻³) | 3.6×10¹⁵ | 8.4×10¹⁶ | 5.6×10¹⁷ | 2.0×10¹⁸ | 0.49 |
| Sn-on-Gd antisite at 0 (cm⁻³) | 8.0×10¹⁴ | 2.7×10¹⁶ | 2.3×10¹⁷ | 9.2×10¹⁷ | 0.55 |
| Free holes (cm⁻³) | 6.7×10¹⁴ | 2.5×10¹⁶ | 2.4×10¹⁷ | 1.1×10¹⁸ |  |
| Free electrons (cm⁻³) | 2.6×10² | 7.9×10⁶ | 4.2×10⁹ | 2.9×10¹¹ |  |
| Fermi level after cooling to 300 K (eV) | 0.45 | 0.43 | 0.42 | 0.40 |  |
| Free holes after cooling (cm⁻³) | 2.8×10¹² | 6.3×10¹² | 1.1×10¹³ | 1.9×10¹³ |  |
| Free electrons after cooling (cm⁻³) | under 1 | under 1 | under 1 | under 1 |  |

The neutrality was solved again 300 times, with each formation energy drawn independently from its error bar. The middle 68% of those put the Fermi level at 600 K at 0.47 to 0.51 eV and the Ho-on-Sc antisite at 0 at 9.0×10²⁰ to 9.5×10²⁰ cm⁻³, and after cooling gave 3.3×10¹² to 1.5×10¹³ free holes and under 1 free electrons per cm³.

When Br-rich, the Ho-on-Sc antisite at 0 fills 86% of the sites equivalent to its own at 600 K, which is beyond the dilute limit, so the figures only show that such disorder is easy.

#### Br-poor

|  | 450 K | 600 K | 750 K | 900 K | E_f at 600 K (eV) |
|---|---|---|---|---|---|
| Fermi level (eV) | 1.12 | 1.12 | 1.12 | 1.12 |  |
| Ho-on-Sc antisite at 0 (cm⁻³) | 9.9×10²⁰ | 9.2×10²⁰ | 8.7×10²⁰ | 8.3×10²⁰ | −0.09 |
| Gd-on-Sc antisite at 0 (cm⁻³) | 4.5×10²⁰ | 4.8×10²⁰ | 4.9×10²⁰ | 5.0×10²⁰ | 0.01 |
| Ho-on-Gd antisite at 0 (cm⁻³) | 1.9×10²⁰ | 2.6×10²⁰ | 3.1×10²⁰ | 3.4×10²⁰ | 0.06 |
| Gd-on-Ho antisite at 0 (cm⁻³) | 1.4×10²⁰ | 2.1×10²⁰ | 2.6×10²⁰ | 3.0×10²⁰ | 0.07 |
| Sc-on-Ho antisite at 0 (cm⁻³) | 2.5×10¹⁹ | 6.2×10¹⁹ | 1.0×10²⁰ | 1.4×10²⁰ | 0.14 |
| Gd-on-Sn antisite at +1 (cm⁻³) | 6.3×10¹⁸ | 2.3×10¹⁹ | 5.0×10¹⁹ | 8.2×10¹⁹ | 0.20 |
| Sn-on-Ho antisite at −1 (cm⁻³) | 5.7×10¹⁸ | 2.0×10¹⁹ | 4.3×10¹⁹ | 6.9×10¹⁹ | 0.20 |
| Sn-on-Sc antisite at −1 (cm⁻³) | 2.5×10¹⁸ | 1.1×10¹⁹ | 2.6×10¹⁹ | 4.6×10¹⁹ | 0.24 |
| Ho-on-Sn antisite at +1 (cm⁻³) | 2.1×10¹⁸ | 1.0×10¹⁹ | 2.6×10¹⁹ | 4.9×10¹⁹ | 0.24 |
| Sn-on-Gd antisite at −1 (cm⁻³) | 2.6×10¹⁷ | 2.0×10¹⁸ | 6.9×10¹⁸ | 1.5×10¹⁹ | 0.32 |
| Sc-on-Gd antisite at 0 (cm⁻³) | 3.6×10¹⁵ | 8.4×10¹⁶ | 5.6×10¹⁷ | 2.0×10¹⁸ | 0.49 |
| Sc-on-Sn antisite at +1 (cm⁻³) | 3.7×10¹³ | 2.8×10¹⁵ | 3.8×10¹⁶ | 2.1×10¹⁷ | 0.66 |
| Br vacancy at +1 (cm⁻³) | 1.1×10¹² | 2.0×10¹⁴ | 4.5×10¹⁵ | 3.6×10¹⁶ | 0.80 |
| Sn interstitial at +2 (cm⁻³) | 1.7×10¹¹ | 5.0×10¹³ | 1.5×10¹⁵ | 1.5×10¹⁶ | 0.87 |
| Free holes (cm⁻³) | 5.3×10⁷ | 1.2×10¹¹ | 1.3×10¹³ | 3.2×10¹⁴ |  |
| Free electrons (cm⁻³) | 3.3×10⁹ | 1.7×10¹² | 7.7×10¹³ | 1.0×10¹⁵ |  |
| Fermi level after cooling to 300 K (eV) | 0.88 | 0.76 | 0.68 | 0.63 |  |
| Free holes after cooling (cm⁻³) | 1.7×10⁵ | 2.3×10⁷ | 4.5×10⁸ | 3.4×10⁹ |  |
| Free electrons after cooling (cm⁻³) | 1.3×10⁰ | under 1 | under 1 | under 1 |  |

The neutrality was solved again 300 times, with each formation energy drawn independently from its error bar. The middle 68% of those put the Fermi level at 600 K at 1.11 to 1.14 eV and the Ho-on-Sc antisite at 0 at 9.0×10²⁰ to 9.5×10²⁰ cm⁻³, and after cooling gave 1.1×10⁷ to 5.8×10⁷ free holes and under 1 free electrons per cm³.

When Br-poor, the Ho-on-Sc antisite at 0 fills 86% of the sites equivalent to its own at 600 K, which is beyond the dilute limit, so the figures only show that such disorder is easy.

In cooling, each kind of defect keeps the number that it had when hot, and only its charge changes.

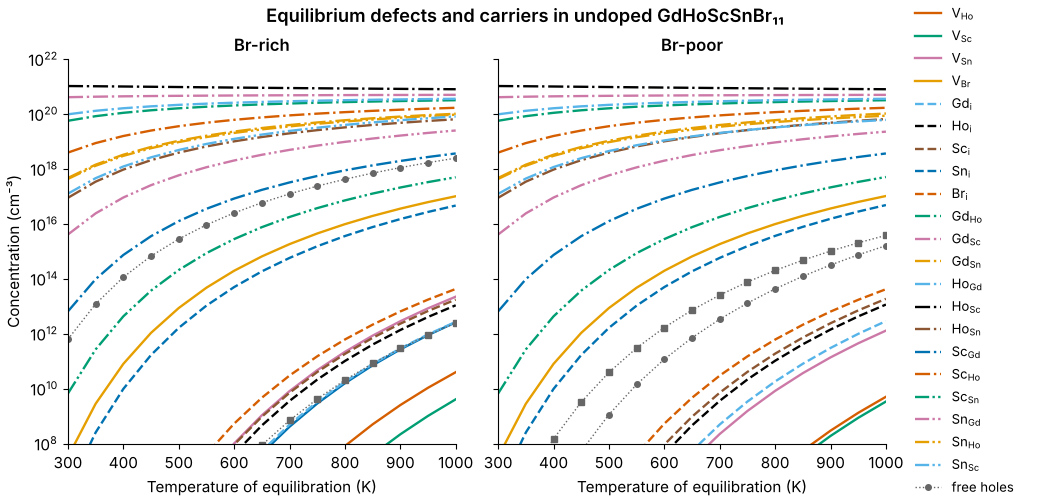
The concentrations of defects, summed over their charge states, and of carriers, if the crystal reaches equilibrium at each temperature. The formation energies and chemical potentials are those at 0 K. Two defects that compensate each other have nearly the same curve, so one can hide the other. What stays below the axis is left out.

#### With the masses of the whole bands

The calculation of the carriers' transport fitted the whole of its own r²SCAN+U bands, and gave density-of-states masses at 300 K of 2.47 for holes and 3.00 for electrons. Such masses change with the temperature, but held at those values they make 2(2πmkT/h²)^(3/2) at 600 K 2.8×10²⁰ and 3.7×10²⁰ cm⁻³. Solving the neutrality again with them shows how much the masses matter.

| Condition | Fermi level at 600 K (eV) | Free holes (cm⁻³) | Free electrons (cm⁻³) | Holes after cooling (cm⁻³) | Electrons after cooling (cm⁻³) |
|---|---|---|---|---|---|
| Br-rich | 0.49 | 2.1×10¹⁶ | 4.1×10⁷ | 5.3×10¹² | under 1 |
| Br-poor | 1.12 | 1.0×10¹¹ | 8.8×10¹² | under 1 | 1.6×10¹¹ |

Everything else here keeps the masses at the edges.

### Limits on doping

Doping moves the Fermi level towards a band, which makes the defects of opposite sign cheaper, and it stops where one of them costs nothing. Each limit is taken at the point of the chemical potentials' region that favours it most, which a linear programme finds, and which can lie between corners. For p-type doping that is Δμ = −6.55 eV for Gd, −6.64 eV for Ho, −5.98 eV for Sc, −1.24 eV for Sn and −0.59 eV for Br. For n-type doping that is Δμ = −4.65 eV for Gd, −4.74 eV for Ho, −4.07 eV for Sc, 0.02 eV for Sn and −1.23 eV for Br. Even under the best conditions for p-type doping, the Gd-on-Sn antisite at +1 costs nothing once the Fermi level falls to 0.29 eV, which is 0.29 eV short of the valence band. Even under the best conditions for n-type doping, the Sn-on-Ho antisite at −1 costs nothing once the Fermi level rises to 1.33 eV, which is 0.70 eV short of the conduction band. This says nothing of whether a suitable dopant exists.

### Limits

The supercell has 120 atoms. In 180 atoms the energy changed by −0.01 eV for the Gd-on-Sc antisite at 0. Each kind was calculated on one site, from one start for each charge, except for the few that were started again, where the lowest corrected formation energy counts. Clusters and impurities are left out, so the commonest defect is only that among defects of single atoms. The diagrams, the sets and the equilibrium lack the Ho vacancy at −1, Ho vacancy at +1, Sc vacancy at −1, Sc vacancy at 0, Sc interstitial at +1 and Br interstitial at 0, for which no run reached a usable energy. Of the 49 states that count, 4 hadn't finished relaxing. In 10 of the others the energy had nearly stopped falling, but a force of over 0.1 eV/Å was left. The error bars cover the k-points, the charge correction and the unfinished relaxation, and leave out the cell's size, the functional and any lower minimum that no start found. The gap of 2.03 eV is that of r²SCAN+rVV10+U, against 2.86 eV in HSE06, and the free carriers and doping limits depend on it. With 4f in the core, Ho can't change that shell's filling, so there are no 4f levels, and that shell's own moment is left out. Charges beyond those listed weren't tried. Semilocal DFT tends to bind holes on anions too weakly. The filling of the shells with U wasn't controlled, so part of an energy's change with k may be a change of filling. Spin–orbit coupling is left out. The balance between an ion's charges, and so the levels and chemical potentials, depends on U. Only one of the polymorph's orderings was used, and it stands for orderings with 44% of the weight at 300 K. The ions' moments start with 2 Gd up and 2 Gd down in the cell of 60 atoms, an order taken from the study of its magnetism. A Hubbard term is added, with U − J = 5.2 eV on the f shell of Gd (from linear response), in the crystal and in every phase that holds that element.

## Dopants and hydrogen in polymorph F1 of GdHoScSnBr₁₁

### The set-up

A dopant is useful if it takes a site as an ion of another charge, and leaves its spare electron or hole in a band. For each of the crystal's ions, the ion of one charge more or less that is nearest to it in tabulated radius, from a list of common dopants, was tried where one was near enough. The table has no radius for Sn at +2, so an estimate stood in. Hydrogen, which gets into most crystals, was put between the sites.

The supercell of 120 atoms, the settings of VASP's r²SCAN+rVV10+U, the formation energy and the crystal's chemical potentials are those of the native point defects. There the perfect cell's energy was −2232.2350 eV, and the band edges gave E_v = 0.943 eV and a gap of 2.03 eV.

### The dopants' chemical potentials

Each dopant is as rich as it can be without forming its pure element, or one of a few of its binaries with the crystal's elements. Unlike the crystal's own competing phases, these keep their calculated energies. Its other compounds weren't calculated, and any that form first would raise its formation energy, so these values favour dissolving it. The transition levels don't depend on that. A substitute was tried ionised and neutral, and with one more carrier if the neutral one kept its first, since two carriers together can be cheaper than one.

VASP's last line for each pure dopant is this, with the cell that it's for.

```
Zn2     1 F= -.17124987E+02 E0= -.17124525E+02  d E =-.922904E-03
Cd2     1 F= -.39438721E+02 E0= -.39436471E+02  d E =-.450003E-02
Se3     1 F= -.42476266E+02 E0= -.42476266E+02  d E =-.316101E-14
Zr2     1 F= -.45071006E+02 E0= -.45065775E+02  d E =-.104626E-01
Ag1     1 F= -.21035940E+02 E0= -.21035164E+02  d E =-.155172E-02
H2      1 F= -.68199768E+01 E0= -.68199768E+01  d E =-.303716E-40
```

So for each atom they have −8.5623 eV for Zn, −19.7182 eV for Cd, −14.1588 eV for Se, −22.5329 eV for Zr, −21.0352 eV for Ag and −3.4100 eV for H.

For the binaries it printed these.

```
Zn2Br4      1 F= -.75431386E+02 E0= -.75431386E+02  d E =-.805725E-36
Cd1Br2      1 F= -.48969145E+02 E0= -.48969145E+02  d E =-.370165E-19
Ho8Se12     1 F= -.47456460E+03 E0= -.47456460E+03  d E =-.269742E-17
Ho1Se1      1 F= -.50775745E+02 E0= -.50773094E+02  d E =-.530179E-02
Sc8Se12     1 F= -.29824741E+03 E0= -.29824741E+03  d E =-.271698E-51
Sn4Se4      1 F= -.15762523E+03 E0= -.15762523E+03  d E =-.187855E-25
Sn1Se2      1 F= -.53967996E+02 E0= -.53967996E+02  d E =-.625423E-15
Zr2Br8      1 F= -.16546908E+03 E0= -.16546908E+03  d E =-.338094E-21
Zr2Br6      1 F= -.13613376E+03 E0= -.13612884E+03  d E =-.984161E-02  mag=     0.3166
Zr2Br2      1 F= -.75953428E+02 E0= -.75952185E+02  d E =-.248621E-02
Br1Ag1      1 F= -.34961000E+02 E0= -.34961000E+02  d E =-.280226E-25
Gd2H6       1 F= -.10656959E+03 E0= -.10656910E+03  d E =-.993555E-03  mag=    13.9999
Gd1H2       1 F= -.49423604E+02 E0= -.49423474E+02  d E =-.258490E-03  mag=     7.2304
Ho6H18      1 F= -.27509163E+03 E0= -.27509163E+03  d E =-.111556E-10
Ho1H2       1 F= -.41925991E+02 E0= -.41923732E+02  d E =-.451922E-02
Sc2H6       1 F= -.47608222E+02 E0= -.47607365E+02  d E =-.171422E-02
Sc1H2       1 F= -.20234268E+02 E0= -.20233098E+02  d E =-.233978E-02
H2Br2       1 F= -.34010258E+02 E0= -.34010258E+02  d E =-.188644E-11
```

A binary D_m X_n with a formation energy ΔH from the pure elements allows at most Δμ(D) = (ΔH − n Δμ(X))/m.

| Binary | ΔH (eV for its formula) | Most Δμ of the dopant, Br-rich (eV) | Most Δμ of the dopant, Br-poor (eV) |
|---|---|---|---|
| ZnBr₂ | −3.03 | −1.85 | −0.58 |
| CdBr₂ | −3.13 | −1.94 | −0.67 |
| Ho₂Se₃ | −10.90 | 0.79 | −0.47 |
| HoSe | −3.98 | 2.66 | 0.76 |
| Sc₂Se₃ | −9.92 | 0.68 | −0.59 |
| SnSe | −0.91 | 0.34 | −0.93 |
| SnSe₂ | −1.31 | −0.03 | −0.67 |
| ZrBr₄ | −7.95 | −5.59 | −3.05 |
| ZrBr₃ | −6.34 | −4.57 | −2.67 |
| ZrBr | −2.38 | −1.79 | −1.16 |
| AgBr | −0.86 | −0.27 | 0.36 |
| GdH₃ | −2.68 | 1.29 | 0.65 |
| GdH₂ | −2.23 | 2.16 | 1.21 |
| HoH₃ | −2.99 | 1.22 | 0.58 |
| HoH₂ | −2.47 | 2.08 | 1.13 |
| ScH₃ | −2.49 | 1.16 | 0.53 |
| ScH₂ | −2.33 | 1.82 | 0.87 |
| HBr | −0.53 | 0.06 | 0.69 |

The lowest limit counts, and the pure element's is 0.

| Dopant | Δμ, Br-rich (eV) | Δμ, Br-poor (eV) |
|---|---|---|
| Zn | −1.85, by ZnBr₂ | −0.58, by ZnBr₂ |
| Cd | −1.94, by CdBr₂ | −0.67, by CdBr₂ |
| Se | −0.03, by SnSe₂ | −0.93, by SnSe |
| Zr | −5.59, by ZrBr₄ | −3.05, by ZrBr₄ |
| Ag | −0.27, by AgBr | 0.00, by Ag |
| H | 0.00, by H | 0.00, by H |

### Choosing each dopant's site

Each was first relaxed on every distinct site, neutral, in the potential PET-OMat, which returned these energies in eV. A star marks a relaxation that hadn't ended. An element's distinct sites are numbered, and so are the voids between the atoms, the widest first.

| Dopant | Sites |
|---|---|
| Zn-on-Sc substitute | Sc1 −555.736; Sc2 −555.736 |
| Cd-on-Gd substitute | Gd1 −546.632; Gd2 −546.622 |
| Se-on-Br substitute | Br1 −565.178; Br2 −565.070; Br3 −565.065; Br4 −565.064; Br5 −564.817; Br6 −565.072; Br7 −565.297; Br8 −565.298; Br9 −565.013; Br10 −565.255; Br11 −564.821; Br12 −565.178; Br13 −565.180; Br14 −565.052; Br15 −564.893; Br16 −564.819; Br17 −565.248; Br18 −565.336; Br19 −565.095; Br20 −565.023; Br21 −565.070; Br22 −564.812 |
| Zr-on-Sc substitute | Sc1 −565.750; Sc2 −565.754 |
| Ag-on-Sn substitute | Sn1 −562.284; Sn2 −562.260 |
| Cd-on-Ho substitute | Ho1 −556.653; Ho2 −556.660 |
| H interstitial | void 1 −565.730; void 2 −565.702; void 3 −565.710; void 4 −565.695; void 5 −565.661; void 6 −565.663; void 7 −565.694; void 8 −565.708 |

Together these 40 relaxations took 48 s of wall time on 60 CPU cores.

### The dopants, one by one

Each cell's orbitals, correction and error bar are found as for the native defects.

#### The Zn-on-Sc substitute, on site Sc1

##### Charge +1, started with one Sn oxidised by two

VASP printed this energy after each step of the relaxation, in eV, and then these last iterations.

```
   1 F= -.22248355E+04 E0= -.22248355E+04  d E =-.247343E-45  mag=    -0.0000
   1 F= -.22205150E+04 E0= -.22205150E+04  d E =-.222052E+04  mag=    -8.3053
   1 F= -.22253274E+04 E0= -.22253274E+04  d E =-.410931E-78  mag=    -0.0001
   1 F= -.22255536E+04 E0= -.22255536E+04  d E =-.791498E-11  mag=     0.0000
   1 F= -.22256387E+04 E0= -.22256387E+04  d E =-.501341E-60  mag=    -0.0000
   1 F= -.22256576E+04 E0= -.22256576E+04  d E =-.813595E-19  mag=    -0.0000
   1 F= -.22256829E+04 E0= -.22256829E+04  d E =-.830795E-38  mag=    -0.0000
   1 F= -.22256285E+04 E0= -.22256285E+04  d E =-.254350E-58  mag=    -0.0000
   1 F= -.22256766E+04 E0= -.22256766E+04  d E =-.173694E-13  mag=    -0.0001

       N       E                     dE             d eps       ncg     rms          rms(c)
...
DAV:  20    -0.222567580696E+04    0.22849E-02   -0.39184E-02  3525   0.641E-01    0.843E-01
DAV:  21    -0.222567699139E+04   -0.11844E-02   -0.23631E-02  3795   0.466E-01    0.630E-01
DAV:  22    -0.222567689709E+04    0.94300E-04   -0.71812E-03  2925   0.384E-01    0.515E-01
DAV:  23    -0.222567636582E+04    0.53127E-03   -0.54140E-03  2925   0.290E-01    0.484E-01
DAV:  24    -0.222567650356E+04   -0.13774E-03   -0.43441E-03  2835   0.280E-01    0.492E-01
DAV:  25    -0.222567655723E+04   -0.53670E-04   -0.75308E-04  1410   0.226E-01
   1 F= -.22256766E+04 E0= -.22256766E+04  d E =-.173694E-13  mag=    -0.0001

  free  energy   TOTEN  =     -2225.67655723 eV
  energy  without entropy=    -2225.67655723  energy(sigma->0) =    -2225.67655723
```

It has 2 holes more than the nominal charges would give. It started from the atoms of charge 0, with that cation's neighbours drawn in. In 9 steps F fell by 0.84 eV, E0 ended at −2225.6766 eV, and the largest force ended at 0.177 eV/Å. The cell's moment is 0.00 μB, against 0.00 without the defect. The relaxation and the second sampling of k took 352 min of wall time on 60 CPU cores.

Its atoms are Sc 1 to 7, Zn 8, Br 9 to 96, Sn 97 to 104, Gd 105 to 112 and Ho 113 to 120. These are the relaxed atoms nearest to the defect, and any others that moved far, with the moments that VASP found in their spheres.

| Atom | From the defect (Å) | Offset x, y, z (Å) | Moved (Å) | Moment (μB) |
|---|---|---|---|---|
| Zn8 (the defect's) | 0.00 | 0.00 0.00 0.00 | 0.24 | 0.00 |
| Br37 | 2.54 | 1.05 −2.21 0.66 | 0.25 | 0.00 |
| Br54 | 2.56 | −2.23 −1.10 −0.62 | 0.03 | 0.00 |
| Br28 | 2.60 | 1.04 −0.17 −2.38 | 0.08 | 0.00 |
| Br65 | 2.60 | −1.03 2.32 −0.57 | 0.33 | 0.00 |
| Br26 | 2.69 | 1.96 1.45 1.14 | 0.40 | −0.01 |
| Br64 | 3.02 | −1.03 −0.10 2.83 | 0.87 | −0.01 |
| Ho120 | 3.81 | −1.24 −3.60 −0.07 | 0.08 | 0.00 |
| Sc1 | 3.92 | 1.03 3.78 0.14 | 0.22 | 0.00 |
| Br10 | 4.69 | 4.50 −1.14 −0.65 | 0.05 | 0.00 |
| Br67 | 4.70 | −2.34 0.89 −3.98 | 0.02 | 0.00 |
| Br17 | 4.74 | 2.20 3.54 −2.24 | 0.20 | 0.00 |
| Br83 | 4.76 | −0.19 −3.98 −2.61 | 0.11 | 0.00 |
| Gd105 | 4.80 | 0.84 2.00 4.28 | 0.10 | 6.82 |
| Sn98 | 5.18 | −0.16 −1.66 4.91 | 0.44 | 0.00 |
| Br35 | 5.66 | 0.71 −3.95 3.98 | 0.55 | 0.01 |
| Br84 | 6.86 | −2.34 −2.94 5.74 | 0.50 | 0.01 |
| Gd106 | 8.99 | 0.06 0.21 8.99 | 0.31 | 6.82 |
| Sn103 | 9.27 | 1.13 −2.36 −8.89 | 0.44 | 0.00 |

VASP's levels round the last filled one were these, in eV.

```
 spin component 1
 k-point     1 :       0.2300    0.2700   -0.2080
  band No.  band energies     occupation
    511       0.3906      1.00000
    512       0.4652      1.00000
    513       0.5159      1.00000
    514       0.6701      1.00000
    515       0.7189      1.00000
    516       0.7522      1.00000
    517       1.5923      0.00000
    518       3.0515      0.00000
    519       3.1765      0.00000
    520       3.1976      0.00000
    521       3.2528      0.00000
    522       3.2813      0.00000
 spin component 2
 k-point     1 :       0.2300    0.2700   -0.2080
  band No.  band energies     occupation
    511       0.3940      1.00000
    512       0.4658      1.00000
    513       0.5208      1.00000
    514       0.6671      1.00000
    515       0.7186      1.00000
    516       0.7531      1.00000
    517       1.5919      0.00000
    518       3.0510      0.00000
    519       3.1692      0.00000
    520       3.1864      0.00000
    521       3.2469      0.00000
    522       3.2740      0.00000
```

The mean potential at the atoms differs from the perfect cell's so that +0.056 eV is added to each, and the perfect cell's highest filled level, 0.821 eV, is taken away. The shares are from VASP's projections on the atoms.

| Spin | Band | Level (eV) | Filling | Atoms spanned | Largest shares |
|---|---|---|---|---|---|
| up | 516 | −0.01 | 1.00 | 21.3 | Sn99 13%, Br30 7%, Sn97 6% |
| up | 517 | 0.83 | 0.00 | 5.4 | Sn98 36%, Br35 11%, Br84 11% |
| down | 516 | −0.01 | 1.00 | 20.5 | Sn99 13%, Sn97 7%, Br30 7% |
| down | 517 | 0.83 | 0.00 | 5.3 | Sn98 36%, Br35 11%, Br84 11% |

VASP's potentials at the atoms were these, in eV.

```
       1 -54.9217       2 -54.9254       3 -54.9220       4 -54.9185       5 -54.9024
       6 -54.9761       7 -54.9215       8 -43.1029       9 -68.6981      10 -68.6267
      11 -68.6014      12 -68.7126      13 -68.3659      14 -68.3891      15 -68.6062
      16 -68.6843      17 -68.5520      18 -68.6526      19 -68.3430      20 -68.5815
      21 -68.6420      22 -68.7179      23 -68.5844      24 -69.1365      25 -69.2528
      26 -68.6645      27 -68.8309      28 -68.2417      29 -68.4273      30 -68.2443
      31 -68.5175      32 -68.5883      33 -68.8569      34 -68.7345      35 -69.2995
      36 -68.4468      37 -68.3358      38 -68.7057      39 -68.5110      40 -68.5614
      41 -68.2581      42 -68.5611      43 -68.5083      44 -68.5610      45 -68.7543
      46 -68.3298      47 -68.6385      48 -68.6330      49 -68.8092      50 -68.5115
      51 -68.4817      52 -68.2433      53 -68.5807      54 -68.3272      55 -68.4979
      56 -68.6846      57 -68.2852      58 -68.4122      59 -68.6643      60 -68.9449
      61 -68.5007      62 -68.6047      63 -68.2698      64 -69.1468      65 -68.3879
      66 -68.4790      67 -68.5186      68 -68.2588      69 -68.5802      70 -68.7601
      71 -68.6528      72 -68.4931      73 -69.3652      74 -68.3603      75 -68.3793
      76 -68.6332      77 -68.5853      78 -68.6697      79 -68.2636      80 -68.4088
      81 -68.6351      82 -68.6943      83 -68.5707      84 -69.2930      85 -68.4852
      86 -68.5497      87 -68.4382      88 -68.5419      89 -68.6860      90 -68.3225
      91 -68.6379      92 -68.6320      93 -68.8161      94 -68.5000      95 -68.5517
      96 -68.2362      97-110.8315      98-112.5646      99-110.8003     100-110.8971
     101-110.8258     102-110.7774     103-111.0896     104-110.9381     105 -52.0094
     106 -51.8076     107 -51.6473     108 -51.6316     109 -51.6356     110 -51.6417
     111 -51.9045     112 -51.7367     113 -40.3732     114 -40.2733     115 -40.3169
     116 -40.2781     117 -40.2940     118 -40.2840     119 -40.2607     120 -40.1001
```

Sn98, 5.2 Å away, lies 1.6 V from the far atoms' median. So the alignment leaves out Br25 and Br84.

The point-charge model gives +0.133 eV for the images. Beyond 6.74 Å the 70 remaining far atoms' potentials differ from the model's by +0.080 V, with a scatter of 0.090 V. So E_corr = 0.133 − (+1)(0.080) = +0.053 eV.

E_defect − E_perfect = −2225.6766 − (−2232.2350) = 6.558 eV.

With the second sampling of k the same atoms gave this.

```
   1 F= -.22256527E+04 E0= -.22256527E+04  d E =-.692756E-12  mag=    -0.0000
```

There the difference is −2225.6527 − (−2232.2211) = 6.568 eV. The error bar is √(0.010² + 0.090² + 0.035²), which is rounded to 0.10 eV.

Against the pure elements, with E_F = 0, E_f = 6.558 + (0.053) + (−11.084) − (−8.562) + (+1)(0.943) = 5.03 ± 0.10 eV. It becomes 5.03 + (−5.98) − (−1.85) = 0.90 eV when Br-rich and 5.03 + (−4.07) − (−0.58) = 1.54 eV when Br-poor.

##### Charge 0

VASP printed this energy after each step of the relaxation, in eV, and then these last iterations.

```
   1 F= -.22238052E+04 E0= -.22237987E+04  d E =-.130171E-01  mag=     1.0191
   1 F= -.22244204E+04 E0= -.22244169E+04  d E =-.222442E+04  mag=    -1.0112
   2 F= -.22245169E+04 E0= -.22245151E+04  d E =-.222452E+04  mag=    -1.0086
   3 F= -.22245381E+04 E0= -.22245369E+04  d E =-.222454E+04  mag=    -1.0039
   4 F= -.22245535E+04 E0= -.22245530E+04  d E =-.222455E+04  mag=    -0.9995
   5 F= -.22245692E+04 E0= -.22245692E+04  d E =-.222457E+04  mag=    -1.0012
   6 F= -.22245779E+04 E0= -.22245779E+04  d E =-.222458E+04  mag=    -0.9992
   7 F= -.22246018E+04 E0= -.22246018E+04  d E =-.222460E+04  mag=    -1.0005
   8 F= -.22246112E+04 E0= -.22246112E+04  d E =-.222461E+04  mag=    -1.0028
   9 F= -.22246155E+04 E0= -.22246155E+04  d E =-.222462E+04  mag=    -0.9992
  10 F= -.22246235E+04 E0= -.22246235E+04  d E =-.222462E+04  mag=    -0.9993
  11 F= -.22246245E+04 E0= -.22246245E+04  d E =-.222462E+04  mag=    -1.0004
  12 F= -.22246253E+04 E0= -.22246253E+04  d E =-.222463E+04  mag=    -1.0006
  13 F= -.22246270E+04 E0= -.22246270E+04  d E =-.222463E+04  mag=    -0.9996
  14 F= -.22246247E+04 E0= -.22246247E+04  d E =-.222462E+04  mag=    -1.0006
  15 F= -.22246275E+04 E0= -.22246275E+04  d E =-.222463E+04  mag=    -0.9997
  16 F= -.22246287E+04 E0= -.22246287E+04  d E =-.222463E+04  mag=    -1.0001
  17 F= -.22246295E+04 E0= -.22246295E+04  d E =-.222463E+04  mag=    -0.9997
   1 F= -.22246302E+04 E0= -.22246302E+04  d E =-.260382E-29  mag=    -1.0000

       N       E                     dE             d eps       ncg     rms          rms(c)
...
DAV:   8    -0.222463196140E+04    0.78183E-03   -0.18061E-02  4140   0.394E-01    0.666E-01
DAV:   9    -0.222463188767E+04    0.73729E-04   -0.45917E-03  3840   0.283E-01    0.595E-01
DAV:  10    -0.222463135976E+04    0.52791E-03   -0.62631E-04  1530   0.178E-01    0.486E-01
DAV:  11    -0.222463073038E+04    0.62938E-03   -0.15146E-03  1890   0.179E-01    0.327E-01
DAV:  12    -0.222463037713E+04    0.35326E-03   -0.20932E-03  1905   0.239E-01    0.177E-01
DAV:  13    -0.222463022248E+04    0.15464E-03   -0.10183E-03  1410   0.205E-01
   1 F= -.22246302E+04 E0= -.22246302E+04  d E =-.260382E-29  mag=    -1.0000

  free  energy   TOTEN  =     -2224.63022248 eV
  energy  without entropy=    -2224.63022248  energy(sigma->0) =    -2224.63022248
```

It has 1 hole more than the nominal charges would give. It started from PET-OMat's structure, with the bonds round one or two ions bent to hold the extra charge, slightly shaken. In 19 steps F fell by 0.83 eV, E0 ended at −2224.6302 eV, and the largest force ended at 0.057 eV/Å. The cell's moment is −1.00 μB, against 0.00 without the defect. The relaxation and the second sampling of k took 84 min of wall time on 60 CPU cores.

Its atoms are Sc 1 to 7, Zn 8, Br 9 to 96, Sn 97 to 104, Gd 105 to 112 and Ho 113 to 120. These are the relaxed atoms nearest to the defect, and any others that moved far, with the moments that VASP found in their spheres.

| Atom | From the defect (Å) | Offset x, y, z (Å) | Moved (Å) | Moment (μB) |
|---|---|---|---|---|
| Zn8 (the defect's) | 0.00 | 0.00 0.00 0.00 | 0.12 | 0.00 |
| Br64 | 2.60 | −0.97 0.30 2.39 | 0.21 | −0.06 |
| Br54 | 2.61 | −2.14 −1.25 −0.81 | 0.02 | 0.00 |
| Br65 | 2.62 | −0.90 2.31 −0.85 | 0.12 | 0.00 |
| Br37 | 2.62 | 1.10 −2.29 0.66 | 0.09 | 0.00 |
| Br26 | 2.70 | 2.16 1.39 0.83 | 0.17 | 0.00 |
| Br28 | 2.72 | 1.14 −0.35 −2.45 | 0.05 | 0.00 |
| Ho120 | 3.85 | −1.11 −3.68 −0.15 | 0.12 | 0.00 |
| Sc1 | 3.85 | 1.17 3.67 −0.05 | 0.13 | 0.00 |
| Gd105 | 4.57 | 0.88 1.82 4.10 | 0.14 | 6.82 |
| Br24 | 4.59 | 2.24 −0.73 3.94 | 0.16 | −0.10 |
| Br9 | 4.64 | 0.05 4.01 2.33 | 0.08 | −0.02 |
| Br67 | 4.77 | −2.25 0.72 −4.14 | 0.01 | 0.00 |
| Br70 | 4.79 | −4.51 1.45 0.69 | 0.02 | 0.00 |
| Sn98 | 4.99 | −0.09 −1.97 4.58 | 0.22 | −0.25 |

VASP's levels round the last filled one were these, in eV.

```
 spin component 1
 k-point     1 :       0.2300    0.2700   -0.2080
  band No.  band energies     occupation
    511       0.4018      1.00000
    512       0.4626      1.00000
    513       0.5334      1.00000
    514       0.6774      1.00000
    515       0.7013      1.00000
    516       0.7283      1.00000
    517       1.0719      0.00000
    518       3.0144      0.00000
    519       3.1154      0.00000
    520       3.1392      0.00000
    521       3.1962      0.00000
    522       3.2496      0.00000
 spin component 2
 k-point     1 :       0.2300    0.2700   -0.2080
  band No.  band energies     occupation
    512       0.4264      1.00000
    513       0.5096      1.00000
    514       0.6575      1.00000
    515       0.6849      1.00000
    516       0.6988      1.00000
    517       0.7267      1.00000
    518       3.0141      0.00000
    519       3.1155      0.00000
    520       3.1391      0.00000
    521       3.1950      0.00000
    522       3.2420      0.00000
    523       3.3258      0.00000
```

The mean potential at the atoms differs from the perfect cell's so that +0.041 eV is added to each, and the perfect cell's highest filled level, 0.821 eV, is taken away. The shares are from VASP's projections on the atoms.

| Spin | Band | Level (eV) | Filling | Atoms spanned | Largest shares |
|---|---|---|---|---|---|
| up | 516 | −0.05 | 1.00 | 24.6 | Sn99 11%, Sn97 7%, Br30 6% |
| up | 517 | 0.29 | 0.00 | 6.1 | Sn98 34%, Br35 13%, Br24 11% |
| down | 517 | −0.05 | 1.00 | 21.6 | Sn99 12%, Sn97 8%, Br30 6% |
| down | 518 | 2.23 | 0.00 | 6.1 | Sc2 21%, Sc3 21%, Sc7 19% |

E_defect − E_perfect = −2224.6302 − (−2232.2350) = 7.605 eV.

With the second sampling of k the same atoms gave this.

```
   1 F= -.22246008E+04 E0= -.22246008E+04  d E =-.223262E-14  mag=    -1.0004
```

There the difference is −2224.6008 − (−2232.2211) = 7.620 eV. The error bar is √(0.016² + 0.006²), which is rounded to 0.02 eV.

Against the pure elements, with E_F = 0, E_f = 7.605 + (−11.084) − (−8.562) = 5.08 ± 0.02 eV. It becomes 5.08 + (−5.98) − (−1.85) = 0.95 eV when Br-rich and 5.08 + (−4.07) − (−0.58) = 1.59 eV when Br-poor.

##### Charge −1

VASP printed this energy after each step of the relaxation, in eV, and then these last iterations.

```
   1 F= -.22235395E+04 E0= -.22235395E+04  d E =-.135518E-27  mag=     0.0000
   1 F= -.22237181E+04 E0= -.22237181E+04  d E =-.222372E+04  mag=    -0.0000
   2 F= -.22237494E+04 E0= -.22237494E+04  d E =-.222375E+04  mag=    -0.0000
   3 F= -.22237561E+04 E0= -.22237561E+04  d E =-.222376E+04  mag=    -0.0000
   4 F= -.22237600E+04 E0= -.22237600E+04  d E =-.222376E+04  mag=    -0.0000
   5 F= -.22237614E+04 E0= -.22237614E+04  d E =-.222376E+04  mag=    -0.0000
   6 F= -.22237569E+04 E0= -.22237569E+04  d E =-.222376E+04  mag=    -0.0000
   7 F= -.22237575E+04 E0= -.22237575E+04  d E =-.222376E+04  mag=    -0.0000
   8 F= -.22237590E+04 E0= -.22237590E+04  d E =-.222376E+04  mag=    -0.0000
   9 F= -.22237633E+04 E0= -.22237633E+04  d E =-.222376E+04  mag=    -0.0000
  10 F= -.22237624E+04 E0= -.22237624E+04  d E =-.222376E+04  mag=    -0.0000
  11 F= -.22237644E+04 E0= -.22237644E+04  d E =-.222376E+04  mag=    -0.0000
  12 F= -.22237635E+04 E0= -.22237635E+04  d E =-.222376E+04  mag=    -0.0000
   1 F= -.22237644E+04 E0= -.22237644E+04  d E =-.104271E-13  mag=    -0.0000

       N       E                     dE             d eps       ncg     rms          rms(c)
...
DAV:   7    -0.222376582368E+04    0.16524E-02   -0.13174E-02  3915   0.543E-01    0.608E-01
DAV:   8    -0.222376577896E+04    0.44727E-04   -0.79810E-03  3735   0.375E-01    0.581E-01
DAV:   9    -0.222376528390E+04    0.49505E-03   -0.14910E-03  1830   0.271E-01    0.420E-01
DAV:  10    -0.222376470210E+04    0.58180E-03   -0.13026E-03  1965   0.196E-01    0.251E-01
DAV:  11    -0.222376443823E+04    0.26387E-03   -0.73528E-04  1485   0.232E-01    0.159E-01
DAV:  12    -0.222376436887E+04    0.69357E-04   -0.22971E-03  1815   0.190E-01
   1 F= -.22237644E+04 E0= -.22237644E+04  d E =-.104271E-13  mag=    -0.0000

  free  energy   TOTEN  =     -2223.76436887 eV
  energy  without entropy=    -2223.76436887  energy(sigma->0) =    -2223.76436887
```

At this charge every ion could keep its nominal one. It started from the perfect crystal's positions, slightly shaken. In 14 steps F fell by 0.22 eV, E0 ended at −2223.7644 eV, and the largest force ended at 0.063 eV/Å. The cell's moment is 0.00 μB, against 0.00 without the defect. The relaxation and the second sampling of k took 51 min of wall time on 60 CPU cores.

Its atoms are Sc 1 to 7, Zn 8, Br 9 to 96, Sn 97 to 104, Gd 105 to 112 and Ho 113 to 120. These are the relaxed atoms nearest to the defect, and any others that moved far, with the moments that VASP found in their spheres.

| Atom | From the defect (Å) | Offset x, y, z (Å) | Moved (Å) | Moment (μB) |
|---|---|---|---|---|
| Zn8 (the defect's) | 0.00 | 0.00 0.00 0.00 | 0.08 | 0.00 |
| Br64 | 2.55 | −1.00 0.40 2.32 | 0.03 | −0.01 |
| Br65 | 2.63 | −0.90 2.30 −0.91 | 0.03 | 0.00 |
| Br54 | 2.64 | −2.15 −1.31 −0.79 | 0.03 | 0.00 |
| Br37 | 2.67 | 1.03 −2.34 0.77 | 0.04 | 0.00 |
| Br26 | 2.67 | 2.18 1.35 0.74 | 0.06 | 0.00 |
| Br28 | 2.70 | 1.12 −0.46 −2.42 | 0.04 | 0.00 |
| Sc1 | 3.81 | 1.16 3.63 −0.05 | 0.09 | 0.00 |
| Ho120 | 3.93 | −1.15 −3.76 −0.12 | 0.11 | 0.00 |
| Gd105 | 4.57 | 0.85 1.73 4.15 | 0.10 | 6.82 |
| Br9 | 4.60 | 0.07 3.96 2.33 | 0.03 | −0.01 |
| Br24 | 4.60 | 2.31 −0.69 3.92 | 0.04 | −0.02 |
| Sn98 | 4.75 | −0.13 −2.06 4.28 | 0.10 | 0.00 |
| Br67 | 4.76 | −2.29 0.64 −4.12 | 0.01 | 0.00 |

VASP's levels round the last filled one were these, in eV.

```
 spin component 1
 k-point     1 :       0.2300    0.2700   -0.2080
  band No.  band energies     occupation
    512       0.4678      1.00000
    513       0.5559      1.00000
    514       0.6917      1.00000
    515       0.7269      1.00000
    516       0.7449      1.00000
    517       0.7756      1.00000
    518       2.9624      0.00000
    519       3.0533      0.00000
    520       3.0927      0.00000
    521       3.1409      0.00000
    522       3.2093      0.00000
    523       3.2802      0.00000
 spin component 2
 k-point     1 :       0.2300    0.2700   -0.2080
  band No.  band energies     occupation
    512       0.4671      1.00000
    513       0.5554      1.00000
    514       0.6933      1.00000
    515       0.7278      1.00000
    516       0.7426      1.00000
    517       0.7744      1.00000
    518       2.9621      0.00000
    519       3.0535      0.00000
    520       3.0926      0.00000
    521       3.1400      0.00000
    522       3.2025      0.00000
    523       3.2794      0.00000
```

The mean potential at the atoms differs from the perfect cell's so that +0.023 eV is added to each, and the perfect cell's highest filled level, 0.821 eV, is taken away. The shares are from VASP's projections on the atoms.

| Spin | Band | Level (eV) | Filling | Atoms spanned | Largest shares |
|---|---|---|---|---|---|
| up | 517 | −0.02 | 1.00 | 25.6 | Sn98 10%, Sn103 7%, Sn97 7% |
| up | 518 | 2.16 | 0.00 | 5.8 | Sc2 27%, Sc3 23%, Sc7 16% |
| down | 517 | −0.02 | 1.00 | 26.1 | Sn98 10%, Sn103 7%, Sn97 6% |
| down | 518 | 2.16 | 0.00 | 5.8 | Sc2 27%, Sc3 23%, Sc7 16% |

VASP's potentials at the atoms were these, in eV.

```
       1 -54.7494       2 -55.0609       3 -55.0222       4 -55.0332       5 -55.0075
       6 -54.9915       7 -55.0209       8 -42.9489       9 -68.5524      10 -68.7608
      11 -68.5673      12 -68.7983      13 -68.2687      14 -68.4145      15 -68.6429
      16 -68.8436      17 -68.4945      18 -68.6104      19 -68.2868      20 -68.6894
      21 -68.7784      22 -68.4204      23 -68.6179      24 -68.2572      25 -68.5169
      26 -68.4345      27 -68.7227      28 -68.0588      29 -68.5099      30 -68.3280
      31 -68.5920      32 -68.6297      33 -68.6376      34 -68.7365      35 -68.2068
      36 -68.4722      37 -68.2924      38 -68.7954      39 -68.6455      40 -68.6638
      41 -68.3205      42 -68.5894      43 -68.6371      44 -68.6502      45 -68.7910
      46 -68.2886      47 -68.6207      48 -68.7474      49 -68.9371      50 -68.6121
      51 -68.4671      52 -68.2548      53 -68.6561      54 -68.2434      55 -68.6333
      56 -68.8165      57 -68.2878      58 -68.5056      59 -68.7521      60 -68.7497
      61 -68.6306      62 -68.6572      63 -68.3311      64 -68.3372      65 -68.3034
      66 -68.6150      67 -68.6839      68 -68.3188      69 -68.6640      70 -68.8967
      71 -68.8183      72 -68.6352      73 -68.4004      74 -68.2822      75 -68.5051
      76 -68.7381      77 -68.6990      78 -68.8269      79 -68.3175      80 -68.5167
      81 -68.8028      82 -68.8260      83 -68.5392      84 -68.5658      85 -68.2371
      86 -68.5893      87 -68.5433      88 -68.6629      89 -68.8268      90 -68.3062
      91 -68.6444      92 -68.6362      93 -68.9086      94 -68.6084      95 -68.4907
      96 -68.3112      97-110.8180      98-110.8047      99-110.8798     100-110.8471
     101-110.8765     102-110.8767     103-110.8110     104-110.8595     105 -51.5858
     106 -51.6165     107 -51.6934     108 -51.6933     109 -51.6980     110 -51.7114
     111 -51.6484     112 -51.6779     113 -40.3616     114 -40.2142     115 -40.3514
     116 -40.3956     117 -40.4326     118 -40.4268     119 -40.3611     120 -40.1499
```

The point-charge model gives +0.133 eV for the images. Beyond 6.74 Å the 74 far atoms' potentials differ from the model's by +0.029 V, with a scatter of 0.030 V. So E_corr = 0.133 − (−1)(0.029) = +0.162 eV.

E_defect − E_perfect = −2223.7644 − (−2232.2350) = 8.471 eV.

With the second sampling of k the same atoms gave this.

```
   1 F= -.22237519E+04 E0= -.22237519E+04  d E =-.983280E-15  mag=    -0.0000
```

There the difference is −2223.7519 − (−2232.2211) = 8.469 eV. The error bar is √(0.001² + 0.030² + 0.006²), which is rounded to 0.03 eV.

Against the pure elements, with E_F = 0, E_f = 8.471 + (0.162) + (−11.084) − (−8.562) + (−1)(0.943) = 5.17 ± 0.03 eV. It becomes 5.17 + (−5.98) − (−1.85) = 1.04 eV when Br-rich and 5.17 + (−4.07) − (−0.58) = 1.67 eV when Br-poor.

##### Its transition levels

Its lowest states cross where E_F = (5.08 − (5.03))/1 = 0.05 eV, from +1 to 0 and E_F = (5.17 − (5.08))/1 = 0.08 eV, from 0 to −1.

#### The Cd-on-Gd substitute, on site Gd1

##### Charge +1, started with one Sn oxidised by two

VASP printed this energy after each step of the relaxation, in eV, and then these last iterations.

```
   1 F= -.22062173E+04 E0= -.22062173E+04  d E =-.999039E-14  mag=    -7.0000
   1 F= -.22069132E+04 E0= -.22069132E+04  d E =-.220691E+04  mag=    -7.0001
   2 F= -.22070023E+04 E0= -.22070023E+04  d E =-.220700E+04  mag=    -7.0001
   3 F= -.22070481E+04 E0= -.22070481E+04  d E =-.220705E+04  mag=    -7.0001
   4 F= -.22070626E+04 E0= -.22070626E+04  d E =-.220706E+04  mag=    -7.0001
   5 F= -.22070765E+04 E0= -.22070765E+04  d E =-.220708E+04  mag=    -7.0001
   6 F= -.22070878E+04 E0= -.22070878E+04  d E =-.220709E+04  mag=    -7.0000
   7 F= -.22070890E+04 E0= -.22070890E+04  d E =-.220709E+04  mag=    -6.9999
   8 F= -.22070933E+04 E0= -.22070933E+04  d E =-.220709E+04  mag=    -7.0001
   9 F= -.22070942E+04 E0= -.22070942E+04  d E =-.220709E+04  mag=    -6.9999
  10 F= -.22070946E+04 E0= -.22070946E+04  d E =-.220709E+04  mag=    -6.9998
  11 F= -.22070945E+04 E0= -.22070945E+04  d E =-.220709E+04  mag=    -7.0000
  12 F= -.22070951E+04 E0= -.22070951E+04  d E =-.220710E+04  mag=    -7.0000
  13 F= -.22070921E+04 E0= -.22070921E+04  d E =-.220709E+04  mag=    -7.0000
  14 F= -.22070958E+04 E0= -.22070958E+04  d E =-.220710E+04  mag=    -7.0001
  15 F= -.22070946E+04 E0= -.22070946E+04  d E =-.220709E+04  mag=    -7.0000
   1 F= -.22070994E+04 E0= -.22070994E+04  d E =-.256549E-35  mag=    -7.0000

       N       E                     dE             d eps       ncg     rms          rms(c)
...
DAV:   5    -0.220712650826E+04    0.66878E-01   -0.87498E-02  4110   0.734E-01    0.157E+00
DAV:   6    -0.220710341433E+04    0.23094E-01   -0.10742E-01  4185   0.723E-01    0.984E-01
DAV:   7    -0.220709893683E+04    0.44775E-02   -0.44098E-02  4140   0.594E-01    0.637E-01
DAV:   8    -0.220709951206E+04   -0.57523E-03   -0.14788E-02  4065   0.462E-01    0.654E-01
DAV:   9    -0.220709931886E+04    0.19320E-03   -0.31068E-03  2445   0.281E-01    0.653E-01
DAV:  10    -0.220709942094E+04   -0.10208E-03   -0.93645E-04  1575   0.174E-01
   1 F= -.22070994E+04 E0= -.22070994E+04  d E =-.256549E-35  mag=    -7.0000

  free  energy   TOTEN  =     -2207.09942094 eV
  energy  without entropy=    -2207.09942094  energy(sigma->0) =    -2207.09942094
```

It has 2 holes more than the nominal charges would give. It started from the atoms of charge 0, with that cation's neighbours drawn in. In 17 steps F fell by 0.88 eV, E0 ended at −2207.0994 eV, and the largest force ended at 0.065 eV/Å. The cell's moment is −7.00 μB, against 0.00 without the defect. The relaxation and the second sampling of k took 73 min of wall time on 60 CPU cores.

Its atoms are Sc 1 to 8, Br 9 to 96, Cd 97, Sn 98 to 105, Gd 106 to 112 and Ho 113 to 120. These are the relaxed atoms nearest to the defect, and any others that moved far, with the moments that VASP found in their spheres.

| Atom | From the defect (Å) | Offset x, y, z (Å) | Moved (Å) | Moment (μB) |
|---|---|---|---|---|
| Cd97 (the defect's) | 0.00 | 0.00 0.00 0.00 | 0.62 | 0.00 |
| Br13 | 2.66 | 2.36 1.04 −0.64 | 0.19 | 0.00 |
| Br18 | 2.74 | −1.24 2.10 1.24 | 0.14 | 0.00 |
| Br14 | 2.80 | 0.95 −0.69 2.54 | 0.30 | −0.02 |
| Br24 | 2.83 | 0.93 −2.58 −0.72 | 0.19 | 0.00 |
| Br9 | 2.94 | −1.10 1.61 −2.21 | 0.40 | 0.00 |
| Br73 | 2.97 | −2.27 −1.55 1.13 | 0.09 | −0.01 |
| Sn101 | 3.73 | 1.09 3.56 −0.31 | 0.05 | 0.00 |
| Sn99 | 3.94 | −1.30 −3.72 −0.01 | 0.48 | 0.00 |
| Br64 | 4.03 | −2.32 −2.42 −2.22 | 0.90 | 0.00 |
| Br26 | 4.23 | 0.99 −0.83 −4.03 | 0.21 | 0.00 |
| Sn98 | 4.27 | −0.14 1.89 3.82 | 0.14 | 0.00 |
| Br47 | 4.61 | 2.16 3.33 2.35 | 0.05 | 0.01 |
| Gd106 | 4.72 | −1.06 −1.97 4.15 | 0.33 | 6.82 |
| Br65 | 5.79 | −2.22 0.14 −5.34 | 0.37 | 0.00 |
| Br35 | 6.13 | −0.42 −6.05 −0.87 | 0.66 | 0.01 |
| Br84 | 6.18 | −3.45 −5.06 0.85 | 0.62 | 0.01 |
| Br37 | 6.22 | −0.10 −4.57 −4.22 | 0.35 | 0.00 |
| Sn104 | 7.57 | −2.50 −5.84 4.13 | 0.39 | 0.00 |
| Br36 | 8.40 | −3.55 7.29 2.19 | 0.32 | 0.02 |

VASP's levels round the last filled one were these, in eV.

```
 spin component 1
 k-point     1 :       0.2300    0.2700   -0.2080
  band No.  band energies     occupation
    504       0.4658      1.00000
    505       0.5443      1.00000
    506       0.6371      1.00000
    507       0.7237      1.00000
    508       0.7949      1.00000
    509       0.8218      1.00000
    510       1.7355      0.00000
    511       3.0037      0.00000
    512       3.0680      0.00000
    513       3.1492      0.00000
    514       3.1669      0.00000
    515       3.1861      0.00000
 spin component 2
 k-point     1 :       0.2300    0.2700   -0.2080
  band No.  band energies     occupation
    511       0.4726      1.00000
    512       0.5427      1.00000
    513       0.6329      1.00000
    514       0.7191      1.00000
    515       0.7980      1.00000
    516       0.8248      1.00000
    517       1.7307      0.00000
    518       3.0036      0.00000
    519       3.0679      0.00000
    520       3.1487      0.00000
    521       3.1629      0.00000
    522       3.1860      0.00000
```

The mean potential at the atoms differs from the perfect cell's so that +0.053 eV is added to each, and the perfect cell's highest filled level, 0.821 eV, is taken away. The shares are from VASP's projections on the atoms.

| Spin | Band | Level (eV) | Filling | Atoms spanned | Largest shares |
|---|---|---|---|---|---|
| up | 509 | 0.05 | 1.00 | 25.9 | Sn100 9%, Sn103 7%, Sn98 7% |
| up | 510 | 0.97 | 0.00 | 5.3 | Sn99 36%, Br35 11%, Br84 11% |
| down | 516 | 0.06 | 1.00 | 25 | Sn100 9%, Sn98 7%, Sn103 7% |
| down | 517 | 0.96 | 0.00 | 5.4 | Sn99 36%, Br35 11%, Br84 11% |

VASP's potentials at the atoms were these, in eV.

```
       1 -55.0719       2 -54.9225       3 -54.9566       4 -54.9281       5 -54.9586
       6 -54.9322       7 -55.0472       8 -54.9580       9 -68.3717      10 -68.6835
      11 -68.5027      12 -68.7006      13 -68.1810      14 -68.3996      15 -68.6752
      16 -68.7026      17 -68.4879      18 -68.4917      19 -68.2837      20 -68.5606
      21 -68.7090      22 -68.7916      23 -68.6623      24 -69.0755      25 -69.1018
      26 -68.7372      27 -68.8639      28 -68.6392      29 -68.4134      30 -68.1976
      31 -68.4958      32 -68.6320      33 -68.8867      34 -68.8111      35 -69.1934
      36 -68.4994      37 -68.7471      38 -68.7143      39 -68.5334      40 -68.5399
      41 -68.1972      42 -68.4885      43 -68.5585      44 -68.5280      45 -68.7890
      46 -68.2251      47 -68.5405      48 -68.6564      49 -68.8181      50 -68.5082
      51 -68.3117      52 -68.2079      53 -68.5681      54 -68.7253      55 -68.4880
      56 -68.7012      57 -68.1837      58 -68.4060      59 -68.7155      60 -68.9676
      61 -68.5179      62 -68.6030      63 -68.2130      64 -68.9612      65 -68.6995
      66 -68.4661      67 -68.5722      68 -68.1954      69 -68.5422      70 -68.8163
      71 -68.6767      72 -68.5121      73 -69.2324      74 -68.3410      75 -68.4249
      76 -68.6987      77 -68.5744      78 -68.7011      79 -68.1986      80 -68.3865
      81 -68.6846      82 -68.7220      83 -68.6483      84 -69.1666      85 -68.4704
      86 -68.5051      87 -68.5980      88 -68.5448      89 -68.7009      90 -68.2632
      91 -68.6126      92 -68.7504      93 -68.8685      94 -68.5142      95 -68.5296
      96 -68.1994      97 -45.4315      98-110.6857      99-112.4364     100-110.7375
     101-110.7230     102-110.7638     103-110.7185     104-111.0912     105-110.8819
     106 -51.7470     107 -51.5819     108 -51.5772     109 -51.5808     110 -51.5750
     111 -51.9033     112 -51.7425     113 -40.3375     114 -40.4383     115 -40.3540
     116 -40.3201     117 -40.3097     118 -40.3072     119 -40.3217     120 -40.2733
```

The point-charge model gives +0.133 eV for the images. Beyond 6.74 Å the 76 far atoms' potentials differ from the model's by +0.050 V, with a scatter of 0.088 V. So E_corr = 0.133 − (+1)(0.050) = +0.083 eV.

E_defect − E_perfect = −2207.0994 − (−2232.2350) = 25.136 eV.

With the second sampling of k the same atoms gave this.

```
   1 F= -.22070748E+04 E0= -.22070748E+04  d E =-.661710E-21  mag=    -7.0000
```

There the difference is −2207.0748 − (−2232.2211) = 25.146 eV. The error bar is √(0.011² + 0.088² + 0.004²), which is rounded to 0.09 eV.

Against the pure elements, with E_F = 0, E_f = 25.136 + (0.083) + (−40.371) − (−19.718) + (+1)(0.943) = 5.51 ± 0.09 eV. It becomes 5.51 + (−6.55) − (−1.94) = 0.90 eV when Br-rich and 5.51 + (−4.65) − (−0.67) = 1.54 eV when Br-poor.

##### Charge 0

VASP printed this energy after each step of the relaxation, in eV, and then these last iterations.

```
   1 F= -.22048942E+04 E0= -.22048910E+04  d E =-.638293E-02  mag=    -6.0006
   1 F= -.22056488E+04 E0= -.22056468E+04  d E =-.220565E+04  mag=    -7.9992
   2 F= -.22057504E+04 E0= -.22057487E+04  d E =-.220575E+04  mag=    -8.0001
   3 F= -.22057969E+04 E0= -.22057956E+04  d E =-.220580E+04  mag=    -7.9996
   4 F= -.22058150E+04 E0= -.22058141E+04  d E =-.220582E+04  mag=    -8.0005
   5 F= -.22058376E+04 E0= -.22058376E+04  d E =-.220584E+04  mag=    -8.0008
   6 F= -.22056305E+04 E0= -.22056305E+04  d E =-.220563E+04  mag=    -8.0005
   7 F= -.22058703E+04 E0= -.22058703E+04  d E =-.220587E+04  mag=    -8.0080
   8 F= -.22058579E+04 E0= -.22058579E+04  d E =-.220586E+04  mag=    -8.0017
   9 F= -.22058977E+04 E0= -.22058977E+04  d E =-.220590E+04  mag=    -7.9996
  10 F= -.22059031E+04 E0= -.22059031E+04  d E =-.220590E+04  mag=    -8.0017
  11 F= -.22059076E+04 E0= -.22059076E+04  d E =-.220591E+04  mag=    -8.0014
  12 F= -.22059082E+04 E0= -.22059082E+04  d E =-.220591E+04  mag=    -7.9989
  13 F= -.22059098E+04 E0= -.22059098E+04  d E =-.220591E+04  mag=    -7.9986
  14 F= -.22059113E+04 E0= -.22059113E+04  d E =-.220591E+04  mag=    -8.0012
  15 F= -.22059120E+04 E0= -.22059120E+04  d E =-.220591E+04  mag=    -7.9989
  16 F= -.22059119E+04 E0= -.22059119E+04  d E =-.220591E+04  mag=    -7.9994
  17 F= -.22059087E+04 E0= -.22059087E+04  d E =-.220591E+04  mag=    -8.0003
  18 F= -.22059110E+04 E0= -.22059110E+04  d E =-.220591E+04  mag=    -8.0011
   1 F= -.22059112E+04 E0= -.22059112E+04  d E =-.129556E-46  mag=    -8.0000

       N       E                     dE             d eps       ncg     rms          rms(c)
DAV:   1    -0.220591119380E+04   -0.22059E+04   -0.58551E-04  1665   0.147E-01    0.438E-02
DAV:   2    -0.220591122646E+04   -0.32659E-04   -0.38887E-04  1590   0.117E-01    0.389E-02
DAV:   3    -0.220591124068E+04   -0.14220E-04   -0.17122E-04  1305   0.119E-01    0.336E-02
DAV:   4    -0.220591124877E+04   -0.80910E-05   -0.10208E-04  1215   0.816E-02
   1 F= -.22059112E+04 E0= -.22059112E+04  d E =-.129556E-46  mag=    -8.0000

  free  energy   TOTEN  =     -2205.91124877 eV
  energy  without entropy=    -2205.91124877  energy(sigma->0) =    -2205.91124877
```

It has 1 hole more than the nominal charges would give. It started from PET-OMat's structure, with the bonds round one or two ions bent to hold the extra charge, slightly shaken. In 20 steps F fell by 1.02 eV, E0 ended at −2205.9113 eV, and the largest force ended at 0.108 eV/Å. The cell's moment is −8.00 μB, against 0.00 without the defect. The relaxation and the second sampling of k took 223 min of wall time on 60 CPU cores.

Its atoms are Sc 1 to 8, Br 9 to 96, Cd 97, Sn 98 to 105, Gd 106 to 112 and Ho 113 to 120. These are the relaxed atoms nearest to the defect, and any others that moved far, with the moments that VASP found in their spheres.

| Atom | From the defect (Å) | Offset x, y, z (Å) | Moved (Å) | Moment (μB) |
|---|---|---|---|---|
| Cd97 (the defect's) | 0.00 | 0.00 0.00 0.00 | 0.33 | 0.00 |
| Br13 | 2.70 | 2.37 1.15 −0.55 | 0.04 | 0.00 |
| Br18 | 2.78 | −1.07 2.21 1.31 | 0.06 | 0.00 |
| Br24 | 2.80 | 1.17 −2.47 −0.62 | 0.10 | −0.09 |
| Br73 | 2.88 | −2.12 −1.45 1.31 | 0.07 | −0.11 |
| Br14 | 2.89 | 1.12 −0.54 2.61 | 0.20 | −0.02 |
| Br9 | 3.16 | −0.96 2.06 −2.20 | 0.11 | 0.00 |
| Br64 | 3.39 | −2.04 −1.58 −2.20 | 0.22 | −0.04 |
| Sn99 | 3.86 | −1.08 −3.71 0.08 | 0.30 | −0.26 |
| Sn101 | 3.87 | 1.20 3.67 −0.20 | 0.14 | −0.01 |
| Br26 | 4.14 | 1.18 −0.47 −3.94 | 0.11 | 0.00 |
| Sn98 | 4.37 | 0.06 1.98 3.89 | 0.02 | 0.00 |
| Br57 | 4.57 | −4.37 1.21 −0.54 | 0.02 | −0.02 |
| Gd106 | 4.67 | −0.89 −1.85 4.19 | 0.18 | 6.82 |

VASP's levels round the last filled one were these, in eV.

```
 spin component 1
 k-point     1 :       0.2300    0.2700   -0.2080
  band No.  band energies     occupation
    504       0.4560      1.00000
    505       0.5188      1.00000
    506       0.6263      1.00000
    507       0.7134      1.00000
    508       0.7674      1.00000
    509       0.7905      1.00000
    510       1.2114      0.00000
    511       2.9951      0.00000
    512       3.0740      0.00000
    513       3.1289      0.00000
    514       3.1830      0.00000
    515       3.2362      0.00000
 spin component 2
 k-point     1 :       0.2300    0.2700   -0.2080
  band No.  band energies     occupation
    512       0.4967      1.00000
    513       0.5843      1.00000
    514       0.7014      1.00000
    515       0.7520      1.00000
    516       0.7707      1.00000
    517       0.7974      1.00000
    518       2.9949      0.00000
    519       3.0738      0.00000
    520       3.1287      0.00000
    521       3.1812      0.00000
    522       3.2291      0.00000
    523       3.2480      0.00000
```

The mean potential at the atoms differs from the perfect cell's so that +0.037 eV is added to each, and the perfect cell's highest filled level, 0.821 eV, is taken away. The shares are from VASP's projections on the atoms.

| Spin | Band | Level (eV) | Filling | Atoms spanned | Largest shares |
|---|---|---|---|---|---|
| up | 509 | 0.01 | 1.00 | 26.2 | Sn98 8%, Sn101 8%, Sn103 7% |
| up | 510 | 0.43 | 0.00 | 5.6 | Sn99 35%, Br35 13%, Br73 12% |
| down | 517 | 0.01 | 1.00 | 24.3 | Sn101 11%, Sn98 7%, Br13 6% |
| down | 518 | 2.21 | 0.00 | 6.7 | Sc7 23%, Sc8 22%, Sc3 15% |

E_defect − E_perfect = −2205.9113 − (−2232.2350) = 26.324 eV.

With the second sampling of k the same atoms gave this.

```
   1 F= -.22058839E+04 E0= -.22058839E+04  d E =-.278993E-35  mag=    -8.0002
```

There the difference is −2205.8839 − (−2232.2211) = 26.337 eV. The error bar is √(0.013² + 0.007²), which is rounded to 0.02 eV.

Against the pure elements, with E_F = 0, E_f = 26.324 + (−40.371) − (−19.718) = 5.67 ± 0.02 eV. It becomes 5.67 + (−6.55) − (−1.94) = 1.07 eV when Br-rich and 5.67 + (−4.65) − (−0.67) = 1.70 eV when Br-poor.

##### Charge −1

VASP printed this energy after each step of the relaxation, in eV, and then these last iterations.

```
   1 F= -.22046167E+04 E0= -.22046167E+04  d E =-.176781E-22  mag=    -7.0000
   1 F= -.22048273E+04 E0= -.22048273E+04  d E =-.220483E+04  mag=    -7.0000
   2 F= -.22048706E+04 E0= -.22048706E+04  d E =-.220487E+04  mag=    -7.0000
   3 F= -.22048862E+04 E0= -.22048862E+04  d E =-.220489E+04  mag=    -7.0000
   4 F= -.22048884E+04 E0= -.22048884E+04  d E =-.220489E+04  mag=    -7.0000
   5 F= -.22049008E+04 E0= -.22049008E+04  d E =-.220490E+04  mag=    -7.0000
   6 F= -.22049045E+04 E0= -.22049045E+04  d E =-.220490E+04  mag=    -7.0000
   7 F= -.22049092E+04 E0= -.22049092E+04  d E =-.220491E+04  mag=    -7.0000
   8 F= -.22049147E+04 E0= -.22049147E+04  d E =-.220491E+04  mag=    -7.0000
   9 F= -.22049204E+04 E0= -.22049204E+04  d E =-.220492E+04  mag=    -7.0000
  10 F= -.22049247E+04 E0= -.22049247E+04  d E =-.220492E+04  mag=    -7.0000
  11 F= -.22049277E+04 E0= -.22049277E+04  d E =-.220493E+04  mag=    -7.0000
  12 F= -.22049288E+04 E0= -.22049288E+04  d E =-.220493E+04  mag=    -7.0000
  13 F= -.22049309E+04 E0= -.22049309E+04  d E =-.220493E+04  mag=    -7.0000
  14 F= -.22049310E+04 E0= -.22049310E+04  d E =-.220493E+04  mag=    -7.0000
  15 F= -.22049310E+04 E0= -.22049310E+04  d E =-.220493E+04  mag=    -7.0000
  16 F= -.22049317E+04 E0= -.22049317E+04  d E =-.220493E+04  mag=    -7.0000
  17 F= -.22049321E+04 E0= -.22049321E+04  d E =-.220493E+04  mag=    -7.0000
  18 F= -.22049321E+04 E0= -.22049321E+04  d E =-.220493E+04  mag=    -7.0000
   1 F= -.22049318E+04 E0= -.22049318E+04  d E =-.122483E-16  mag=    -7.0000

       N       E                     dE             d eps       ncg     rms          rms(c)
...
DAV:   7    -0.220493574008E+04    0.90675E-03   -0.94761E-03  3960   0.407E-01    0.753E-01
DAV:   8    -0.220493478003E+04    0.96005E-03   -0.21288E-03  2010   0.240E-01    0.448E-01
DAV:   9    -0.220493337911E+04    0.14009E-02   -0.29212E-03  2640   0.194E-01    0.284E-01
DAV:  10    -0.220493223678E+04    0.11423E-02   -0.24217E-03  2250   0.233E-01    0.154E-01
DAV:  11    -0.220493185827E+04    0.37851E-03   -0.30387E-03  2175   0.203E-01    0.905E-02
DAV:  12    -0.220493177244E+04    0.85833E-04   -0.73766E-04  1395   0.212E-01
   1 F= -.22049318E+04 E0= -.22049318E+04  d E =-.122483E-16  mag=    -7.0000

  free  energy   TOTEN  =     -2204.93177244 eV
  energy  without entropy=    -2204.93177244  energy(sigma->0) =    -2204.93177244
```

At this charge every ion could keep its nominal one. It started from the perfect crystal's positions, slightly shaken. In 20 steps F fell by 0.32 eV, E0 ended at −2204.9318 eV, and the largest force ended at 0.068 eV/Å. The cell's moment is −7.00 μB, against 0.00 without the defect. The relaxation and the second sampling of k took 73 min of wall time on 60 CPU cores.

Its atoms are Sc 1 to 8, Br 9 to 96, Cd 97, Sn 98 to 105, Gd 106 to 112 and Ho 113 to 120. These are the relaxed atoms nearest to the defect, and any others that moved far, with the moments that VASP found in their spheres.

| Atom | From the defect (Å) | Offset x, y, z (Å) | Moved (Å) | Moment (μB) |
|---|---|---|---|---|
| Cd97 (the defect's) | 0.00 | 0.00 0.00 0.00 | 0.46 | 0.00 |
| Br13 | 2.71 | 2.30 1.27 −0.67 | 0.03 | 0.00 |
| Br24 | 2.73 | 1.19 −2.33 −0.75 | 0.04 | 0.00 |
| Br73 | 2.78 | −2.16 −1.26 1.21 | 0.09 | −0.01 |
| Br14 | 2.81 | 1.12 −0.43 2.54 | 0.25 | −0.02 |
| Br18 | 2.83 | −1.10 2.31 1.20 | 0.05 | 0.00 |
| Br9 | 3.42 | −1.02 2.27 −2.34 | 0.04 | 0.00 |
| Br64 | 3.46 | −2.15 −1.30 −2.38 | 0.07 | 0.00 |
| Sn99 | 3.82 | −1.21 −3.61 −0.33 | 0.19 | 0.00 |
| Sn101 | 3.92 | 1.11 3.75 −0.31 | 0.15 | 0.00 |
| Br26 | 4.23 | 1.11 −0.35 −4.06 | 0.12 | 0.00 |
| Sn98 | 4.32 | −0.02 2.07 3.80 | 0.02 | 0.00 |
| Gd106 | 4.44 | −0.98 −1.78 3.95 | 0.04 | 6.82 |
| Br57 | 4.68 | −4.45 1.28 −0.65 | 0.01 | −0.02 |

VASP's levels round the last filled one were these, in eV.

```
 spin component 1
 k-point     1 :       0.2300    0.2700   -0.2080
  band No.  band energies     occupation
    505       0.5367      1.00000
    506       0.6292      1.00000
    507       0.7412      1.00000
    508       0.7893      1.00000
    509       0.8071      1.00000
    510       0.8604      1.00000
    511       2.9401      0.00000
    512       3.0085      0.00000
    513       3.0711      0.00000
    514       3.1288      0.00000
    515       3.1957      0.00000
    516       3.2306      0.00000
 spin component 2
 k-point     1 :       0.2300    0.2700   -0.2080
  band No.  band energies     occupation
    512       0.5321      1.00000
    513       0.6258      1.00000
    514       0.7442      1.00000
    515       0.7923      1.00000
    516       0.8067      1.00000
    517       0.8629      1.00000
    518       2.9399      0.00000
    519       3.0086      0.00000
    520       3.0710      0.00000
    521       3.1293      0.00000
    522       3.1874      0.00000
    523       3.2306      0.00000
```

The mean potential at the atoms differs from the perfect cell's so that +0.020 eV is added to each, and the perfect cell's highest filled level, 0.821 eV, is taken away. The shares are from VASP's projections on the atoms.

| Spin | Band | Level (eV) | Filling | Atoms spanned | Largest shares |
|---|---|---|---|---|---|
| up | 510 | 0.06 | 1.00 | 16 | Sn99 16%, Sn101 10%, Br35 8% |
| up | 511 | 2.14 | 0.00 | 7.3 | Sc3 19%, Sc8 18%, Sc7 18% |
| down | 517 | 0.06 | 1.00 | 16.5 | Sn99 15%, Sn101 10%, Br35 8% |
| down | 518 | 2.14 | 0.00 | 7.3 | Sc3 19%, Sc8 18%, Sc7 18% |

VASP's potentials at the atoms were these, in eV.

```
       1 -54.7482       2 -54.7317       3 -55.0517       4 -55.0038       5 -55.0512
       6 -55.0260       7 -55.0292       8 -55.0345       9 -68.1859      10 -68.8048
      11 -68.4786      12 -68.7916      13 -68.2081      14 -68.3616      15 -68.6946
      16 -68.8284      17 -68.4581      18 -68.5250      19 -68.2220      20 -68.6706
      21 -68.8225      22 -68.5308      23 -68.6589      24 -68.1837      25 -68.4893
      26 -68.6411      27 -68.7636      28 -68.4470      29 -68.4747      30 -68.2894
      31 -68.5569      32 -68.6574      33 -68.6509      34 -68.7985      35 -68.0636
      36 -68.4639      37 -68.6952      38 -68.7812      39 -68.6372      40 -68.6205
      41 -68.2806      42 -68.5366      43 -68.6693      44 -68.6239      45 -68.8282
      46 -68.1256      47 -68.5076      48 -68.7688      49 -68.9320      50 -68.5997
      51 -68.3375      52 -68.2150      53 -68.6517      54 -68.6406      55 -68.6184
      56 -68.8196      57 -68.2147      58 -68.4940      59 -68.8086      60 -68.7968
      61 -68.6474      62 -68.6260      63 -68.3001      64 -68.1875      65 -68.6584
      66 -68.5960      67 -68.7101      68 -68.2629      69 -68.6427      70 -68.9231
      71 -68.8182      72 -68.6482      73 -68.3492      74 -68.2561      75 -68.4989
      76 -68.8120      77 -68.6630      78 -68.8288      79 -68.2730      80 -68.4729
      81 -68.8235      82 -68.8261      83 -68.5973      84 -68.5194      85 -68.2204
      86 -68.5735      87 -68.6676      88 -68.6603      89 -68.8386      90 -68.2738
      91 -68.6256      92 -68.7615      93 -68.9489      94 -68.6286      95 -68.4309
      96 -68.2834      97 -45.2753      98-110.7333      99-110.6931     100-110.8274
     101-110.7354     102-110.8469     103-110.8437     104-110.7749     105-110.8203
     106 -51.5758     107 -51.6257     108 -51.6376     109 -51.6620     110 -51.6822
     111 -51.6129     112 -51.6666     113 -40.3215     114 -40.3408     115 -40.3525
     116 -40.3952     117 -40.4439     118 -40.4311     119 -40.4096     120 -40.3280
```

The point-charge model gives +0.133 eV for the images. Beyond 6.74 Å the 78 far atoms' potentials differ from the model's by +0.010 V, with a scatter of 0.033 V. So E_corr = 0.133 − (−1)(0.010) = +0.143 eV.

E_defect − E_perfect = −2204.9318 − (−2232.2350) = 27.303 eV.

With the second sampling of k the same atoms gave this.

```
   1 F= -.22049164E+04 E0= -.22049164E+04  d E =-.205624E-28  mag=    -6.9999
```

There the difference is −2204.9164 − (−2232.2211) = 27.305 eV. The error bar is √(0.001² + 0.033² + 0.004²), which is rounded to 0.04 eV.

Against the pure elements, with E_F = 0, E_f = 27.303 + (0.143) + (−40.371) − (−19.718) + (−1)(0.943) = 5.85 ± 0.04 eV. It becomes 5.85 + (−6.55) − (−1.94) = 1.25 eV when Br-rich and 5.85 + (−4.65) − (−0.67) = 1.88 eV when Br-poor.

##### Its transition levels

Its lowest states cross where E_F = (5.67 − (5.51))/1 = 0.16 eV, from +1 to 0 and E_F = (5.85 − (5.67))/1 = 0.18 eV, from 0 to −1.

#### The Se-on-Br substitute, on site Br18

##### Charge 0

VASP printed this energy after each step of the relaxation, in eV, and then these last iterations.

```
   1 F= -.22309808E+04 E0= -.22309749E+04  d E =-.116634E-01  mag=    -1.0008
   1 F= -.22310827E+04 E0= -.22310776E+04  d E =-.223108E+04  mag=    -0.9986
   2 F= -.22311078E+04 E0= -.22311024E+04  d E =-.223111E+04  mag=    -0.9993
   3 F= -.22311111E+04 E0= -.22311059E+04  d E =-.223111E+04  mag=    -1.0022
   4 F= -.22311154E+04 E0= -.22311103E+04  d E =-.223112E+04  mag=    -0.9949
   5 F= -.22311155E+04 E0= -.22311102E+04  d E =-.223112E+04  mag=    -0.9989
   6 F= -.22311153E+04 E0= -.22311100E+04  d E =-.223112E+04  mag=    -0.9997
   7 F= -.22311162E+04 E0= -.22311108E+04  d E =-.223112E+04  mag=    -1.0022
   8 F= -.22311149E+04 E0= -.22311096E+04  d E =-.223111E+04  mag=    -1.0004
   9 F= -.22311173E+04 E0= -.22311121E+04  d E =-.223112E+04  mag=    -0.9989
  10 F= -.22311171E+04 E0= -.22311118E+04  d E =-.223112E+04  mag=    -0.9993
  11 F= -.22311191E+04 E0= -.22311138E+04  d E =-.223112E+04  mag=    -0.9999
  12 F= -.22311192E+04 E0= -.22311141E+04  d E =-.223112E+04  mag=    -1.0008
   1 F= -.22311214E+04 E0= -.22311161E+04  d E =-.106672E-01  mag=    -1.0002

       N       E                     dE             d eps       ncg     rms          rms(c)
...
DAV:   8    -0.223112183995E+04    0.44469E-02   -0.48695E-02  3825   0.483E-01    0.676E-01
DAV:   9    -0.223112184765E+04   -0.77035E-05   -0.22231E-02  4110   0.404E-01    0.530E-01
DAV:  10    -0.223112127370E+04    0.57395E-03   -0.12154E-02  3855   0.302E-01    0.405E-01
DAV:  11    -0.223112162754E+04   -0.35383E-03   -0.35323E-03  2640   0.220E-01    0.329E-01
DAV:  12    -0.223112137302E+04    0.25452E-03   -0.12660E-03  1605   0.176E-01    0.236E-01
DAV:  13    -0.223112141847E+04   -0.45447E-04   -0.84871E-04  1560   0.148E-01
   1 F= -.22311214E+04 E0= -.22311161E+04  d E =-.106672E-01  mag=    -1.0002

  free  energy   TOTEN  =     -2231.12141847 eV
  energy  without entropy=    -2231.11075128  energy(sigma->0) =    -2231.11608488
```

It started from PET-OMat's structure, with the bonds round one or two ions bent to hold the extra charge, slightly shaken. In 14 steps F fell by 0.14 eV, E0 ended at −2231.1161 eV, and the largest force ended at 0.058 eV/Å. The cell's moment is −1.00 μB, against 0.00 without the defect. The relaxation and the second sampling of k took 56 min of wall time on 60 CPU cores.

Its atoms are Sc 1 to 8, Se 9, Br 10 to 96, Sn 97 to 104, Gd 105 to 112 and Ho 113 to 120. These are the relaxed atoms nearest to the defect, and any others that moved far, with the moments that VASP found in their spheres.

| Atom | From the defect (Å) | Offset x, y, z (Å) | Moved (Å) | Moment (μB) |
|---|---|---|---|---|
| Se9 (the defect's) | 0.00 | 0.00 0.00 0.00 | 0.26 | −0.15 |
| Sc1 | 2.59 | −2.01 −1.34 −0.96 | 0.09 | 0.01 |
| Sc2 | 2.60 | −0.90 2.24 −0.94 | 0.10 | 0.01 |
| Gd105 | 3.33 | −1.20 0.35 3.09 | 0.23 | 6.82 |
| Br10 | 3.63 | −2.06 2.64 1.41 | 0.10 | −0.03 |
| Br64 | 3.63 | −3.20 −1.01 1.39 | 0.11 | −0.04 |
| Br25 | 3.67 | 0.20 −2.12 3.00 | 0.07 | −0.03 |
| Br65 | 3.69 | −3.05 0.95 −1.85 | 0.04 | 0.00 |
| Br14 | 3.73 | 1.33 1.64 3.08 | 0.06 | −0.04 |
| Br16 | 3.91 | 1.25 3.71 −0.15 | 0.04 | 0.00 |
| Br18 | 3.92 | 0.28 2.03 −3.35 | 0.08 | −0.01 |
| Br37 | 3.93 | −1.09 −3.78 −0.16 | 0.03 | 0.00 |
| Br28 | 3.93 | −0.93 −1.83 −3.35 | 0.05 | −0.01 |
| Br21 | 4.02 | 3.64 −0.98 1.41 | 0.03 | −0.02 |

VASP's levels round the last filled one were these, in eV.

```
 spin component 1
 k-point     1 :       0.2300    0.2700   -0.2080
  band No.  band energies     occupation
    510       0.5140      1.00000
    511       0.6068      1.00000
    512       0.7181      1.00000
    513       0.7661      1.00000
    514       0.7955      0.99631
    515       0.8280      0.64873
    516       0.8386      0.35499
    517       3.0150      0.00000
    518       3.1173      0.00000
    519       3.1434      0.00000
    520       3.2043      0.00000
    521       3.2564      0.00000
 spin component 2
 k-point     1 :       0.2300    0.2700   -0.2080
  band No.  band energies     occupation
    511       0.5006      1.00000
    512       0.5737      1.00000
    513       0.7179      1.00000
    514       0.7446      1.00000
    515       0.7561      1.00000
    516       0.7747      0.99998
    517       3.0147      0.00000
    518       3.1174      0.00000
    519       3.1432      0.00000
    520       3.2023      0.00000
    521       3.2482      0.00000
    522       3.3368      0.00000
```

The mean potential at the atoms differs from the perfect cell's so that +0.008 eV is added to each, and the perfect cell's highest filled level, 0.821 eV, is taken away. The shares are from VASP's projections on the atoms.

| Spin | Band | Level (eV) | Filling | Atoms spanned | Largest shares |
|---|---|---|---|---|---|
| up | 515 | 0.02 | 0.65 | 22.5 | Sn97 14%, Br52 7%, Br15 5% |
| up | 516 | 0.03 | 0.36 | 13.3 | Se9 24%, Sn102 6%, Sn100 4% |
| down | 516 | −0.04 | 1.00 | 27.2 | Sn98 9%, Sn97 8%, Br35 5% |
| down | 517 | 2.20 | 0.00 | 6.2 | Sc3 21%, Sc7 20%, Sc8 20% |

The orbital that holds the hole, or part of it, spans 22.5 atoms and lies near the valence band's edge, so the hole has gone to the band. From this start the defect doesn't localise that carrier, so this isn't counted as a charge state of its own. The carrier is taken as free, which leaves out any weaker binding.

##### Charge −1

VASP printed this energy after each step of the relaxation, in eV, and then these last iterations.

```
   1 F= -.22297233E+04 E0= -.22297233E+04  d E =-.263089E-48  mag=    -0.0000
   1 F= -.22300800E+04 E0= -.22300800E+04  d E =-.223008E+04  mag=    -0.0003
   2 F= -.22302167E+04 E0= -.22302167E+04  d E =-.223022E+04  mag=    -0.0001
   3 F= -.22302845E+04 E0= -.22302845E+04  d E =-.223028E+04  mag=     0.0000
   4 F= -.22302998E+04 E0= -.22302998E+04  d E =-.223030E+04  mag=     0.0001
   5 F= -.22303070E+04 E0= -.22303070E+04  d E =-.223031E+04  mag=     0.0001
   6 F= -.22303086E+04 E0= -.22303086E+04  d E =-.223031E+04  mag=     0.0001
   7 F= -.22303108E+04 E0= -.22303108E+04  d E =-.223031E+04  mag=    -0.0000
   8 F= -.22303119E+04 E0= -.22303119E+04  d E =-.223031E+04  mag=    -0.0000
   9 F= -.22303121E+04 E0= -.22303121E+04  d E =-.223031E+04  mag=     0.0000
  10 F= -.22303128E+04 E0= -.22303128E+04  d E =-.223031E+04  mag=    -0.0000
  11 F= -.22303137E+04 E0= -.22303137E+04  d E =-.223031E+04  mag=    -0.0000
  12 F= -.22303140E+04 E0= -.22303140E+04  d E =-.223031E+04  mag=     0.0000
  13 F= -.22303141E+04 E0= -.22303141E+04  d E =-.223031E+04  mag=    -0.0000
   1 F= -.22303134E+04 E0= -.22303134E+04  d E =-.382292E-16  mag=    -0.0000

       N       E                     dE             d eps       ncg     rms          rms(c)
...
DAV:  10    -0.223031436977E+04    0.20333E-02   -0.10324E-02  3285   0.275E-01    0.263E-01
DAV:  11    -0.223031443588E+04   -0.66110E-04   -0.43004E-03  3210   0.191E-01    0.247E-01
DAV:  12    -0.223031396309E+04    0.47279E-03   -0.77280E-04  1530   0.177E-01    0.158E-01
DAV:  13    -0.223031362332E+04    0.33978E-03   -0.48324E-04  1305   0.157E-01    0.885E-02
DAV:  14    -0.223031337976E+04    0.24356E-03   -0.84900E-04  1395   0.195E-01    0.574E-02
DAV:  15    -0.223031342445E+04   -0.44686E-04   -0.22685E-03  1755   0.197E-01
   1 F= -.22303134E+04 E0= -.22303134E+04  d E =-.382292E-16  mag=    -0.0000

  free  energy   TOTEN  =     -2230.31342445 eV
  energy  without entropy=    -2230.31342445  energy(sigma->0) =    -2230.31342445
```

At this charge every ion could keep its nominal one. It started from the perfect crystal's positions, slightly shaken. In 15 steps F fell by 0.59 eV, E0 ended at −2230.3134 eV, and the largest force ended at 0.096 eV/Å. The cell's moment is 0.00 μB, against 0.00 without the defect. The relaxation and the second sampling of k took 63 min of wall time on 60 CPU cores.

Its atoms are Sc 1 to 8, Se 9, Br 10 to 96, Sn 97 to 104, Gd 105 to 112 and Ho 113 to 120. These are the relaxed atoms nearest to the defect, and any others that moved far, with the moments that VASP found in their spheres.

| Atom | From the defect (Å) | Offset x, y, z (Å) | Moved (Å) | Moment (μB) |
|---|---|---|---|---|
| Se9 (the defect's) | 0.00 | 0.00 0.00 0.00 | 0.32 | −0.01 |
| Sc2 | 2.56 | −0.89 2.20 −0.95 | 0.16 | 0.00 |
| Sc1 | 2.56 | −1.98 −1.31 −0.96 | 0.16 | 0.00 |
| Gd105 | 3.16 | −1.14 0.34 2.92 | 0.34 | 6.83 |
| Br64 | 3.66 | −3.25 −1.03 1.33 | 0.17 | −0.01 |
| Br10 | 3.66 | −2.10 2.68 1.35 | 0.17 | −0.01 |
| Br25 | 3.67 | 0.23 −2.15 2.96 | 0.11 | −0.02 |
| Br65 | 3.70 | −3.02 0.95 −1.91 | 0.02 | 0.00 |
| Br14 | 3.72 | 1.38 1.63 3.05 | 0.10 | −0.02 |
| Br16 | 3.92 | 1.27 3.70 −0.20 | 0.05 | 0.00 |
| Br37 | 3.94 | −1.08 −3.78 −0.20 | 0.04 | 0.00 |
| Br18 | 3.97 | 0.28 2.04 −3.40 | 0.07 | 0.00 |
| Br28 | 3.99 | −0.94 −1.85 −3.41 | 0.04 | 0.00 |
| Br21 | 4.00 | 3.64 −0.98 1.33 | 0.02 | −0.01 |

VASP's levels round the last filled one were these, in eV.

```
 spin component 1
 k-point     1 :       0.2300    0.2700   -0.2080
  band No.  band energies     occupation
    511       0.6111      1.00000
    512       0.6223      1.00000
    513       0.7470      1.00000
    514       0.7795      1.00000
    515       0.8059      1.00000
    516       0.8360      1.00000
    517       2.9738      0.00000
    518       3.0709      0.00000
    519       3.1026      0.00000
    520       3.1632      0.00000
    521       3.2258      0.00000
    522       3.2949      0.00000
 spin component 2
 k-point     1 :       0.2300    0.2700   -0.2080
  band No.  band energies     occupation
    511       0.6100      1.00000
    512       0.6280      1.00000
    513       0.7500      1.00000
    514       0.7808      1.00000
    515       0.8040      1.00000
    516       0.8359      1.00000
    517       2.9736      0.00000
    518       3.0712      0.00000
    519       3.1025      0.00000
    520       3.1627      0.00000
    521       3.2174      0.00000
    522       3.2953      0.00000
```

The mean potential at the atoms differs from the perfect cell's so that −0.005 eV is added to each, and the perfect cell's highest filled level, 0.821 eV, is taken away. The shares are from VASP's projections on the atoms.

| Spin | Band | Level (eV) | Filling | Atoms spanned | Largest shares |
|---|---|---|---|---|---|
| up | 516 | 0.01 | 1.00 | 17.2 | Sn97 16%, Br52 8%, Br15 7% |
| up | 517 | 2.15 | 0.00 | 6.1 | Sc8 21%, Sc3 21%, Sc7 21% |
| down | 516 | 0.01 | 1.00 | 17.8 | Sn97 16%, Br52 8%, Br15 6% |
| down | 517 | 2.15 | 0.00 | 6.1 | Sc8 21%, Sc3 21%, Sc7 21% |

VASP's potentials at the atoms were these, in eV.

```
       1 -54.3067       2 -54.2925       3 -55.0306       4 -54.9772       5 -55.0004
       6 -54.9866       7 -55.0129       8 -55.0161       9 -59.3933      10 -68.4541
      11 -68.7324      12 -68.4833      13 -68.7672      14 -68.2183      15 -68.2511
      16 -68.5506      17 -68.8185      18 -68.3839      19 -68.4984      20 -68.2277
      21 -68.6554      22 -68.7494      23 -68.4800      24 -68.6257      25 -68.2173
      26 -68.5842      27 -68.7244      28 -68.3966      29 -68.4834      30 -68.2738
      31 -68.5535      32 -68.4013      33 -68.6384      34 -68.7677      35 -68.1590
      36 -68.4371      37 -68.5481      38 -68.7462      39 -68.6125      40 -68.6205
      41 -68.2685      42 -68.5189      43 -68.5908      44 -68.5819      45 -68.7918
      46 -68.1960      47 -68.5611      48 -68.6735      49 -68.9069      50 -68.5510
      51 -68.3975      52 -68.1420      53 -68.6327      54 -68.3923      55 -68.6064
      56 -68.7968      57 -68.2546      58 -68.4728      59 -68.7712      60 -68.7842
      61 -68.6111      62 -68.6320      63 -68.2946      64 -68.4849      65 -68.5096
      66 -68.5781      67 -68.6861      68 -68.2850      69 -68.6239      70 -68.8948
      71 -68.7976      72 -68.6089      73 -68.3151      74 -68.2494      75 -68.5021
      76 -68.7501      77 -68.6609      78 -68.8048      79 -68.2672      80 -68.4498
      81 -68.7741      82 -68.8117      83 -68.5692      84 -68.5682      85 -68.2306
      86 -68.5689      87 -68.5979      88 -68.6411      89 -68.7924      90 -68.2743
      91 -68.6133      92 -68.6706      93 -68.9156      94 -68.6015      95 -68.4486
      96 -68.2720      97-110.7171      98-110.7433      99-110.8241     100-110.7726
     101-110.8420     102-110.8329     103-110.7979     104-110.8211     105 -51.5286
     106 -51.5835     107 -51.6206     108 -51.6201     109 -51.6633     110 -51.6811
     111 -51.6143     112 -51.6568     113 -40.3320     114 -40.3237     115 -40.2521
     116 -40.3485     117 -40.4244     118 -40.4121     119 -40.3701     120 -40.2386
```

The point-charge model gives +0.133 eV for the images. Beyond 6.74 Å the 81 far atoms' potentials differ from the model's by −0.005 V, with a scatter of 0.024 V. So E_corr = 0.133 − (−1)(−0.005) = +0.128 eV.

E_defect − E_perfect = −2230.3134 − (−2232.2350) = 1.922 eV.

With the second sampling of k the same atoms gave this.

```
   1 F= -.22302997E+04 E0= -.22302997E+04  d E =-.807587E-52  mag=    -0.0000
```

There the difference is −2230.2997 − (−2232.2211) = 1.921 eV. The error bar is √(0.000² + 0.024² + 0.007²), which is rounded to 0.03 eV.

Against the pure elements, with E_F = 0, E_f = 1.922 + (0.128) + (−13.063) − (−14.159) + (−1)(0.943) = 2.20 ± 0.03 eV. It becomes 2.20 + (−0.59) − (−0.03) = 1.64 eV when Br-rich and 2.20 + (−1.23) − (−0.93) = 1.91 eV when Br-poor.

##### Its transition levels

Only charge −1 counts as a state of its own, so no level is found.

#### The Zr-on-Sc substitute, on site Sc2

##### Charge +1

VASP printed this energy after each step of the relaxation, in eV, and then these last iterations.

```
   1 F= -.22441297E+04 E0= -.22441297E+04  d E =-.750967E-14  mag=     0.0000
   1 F= -.22443353E+04 E0= -.22443353E+04  d E =-.224434E+04  mag=     0.0000
   2 F= -.22443535E+04 E0= -.22443535E+04  d E =-.224435E+04  mag=     0.0000
   3 F= -.22443733E+04 E0= -.22443733E+04  d E =-.224437E+04  mag=     0.0000
   4 F= -.22443734E+04 E0= -.22443734E+04  d E =-.224437E+04  mag=     0.0000
   5 F= -.22443768E+04 E0= -.22443768E+04  d E =-.224438E+04  mag=     0.0000
   6 F= -.22443776E+04 E0= -.22443776E+04  d E =-.224438E+04  mag=     0.0000
   7 F= -.22443781E+04 E0= -.22443781E+04  d E =-.224438E+04  mag=     0.0000
   8 F= -.22443785E+04 E0= -.22443785E+04  d E =-.224438E+04  mag=     0.0000
   9 F= -.22443787E+04 E0= -.22443787E+04  d E =-.224438E+04  mag=     0.0000
  10 F= -.22443789E+04 E0= -.22443789E+04  d E =-.224438E+04  mag=     0.0000
  11 F= -.22443793E+04 E0= -.22443793E+04  d E =-.224438E+04  mag=     0.0000
  12 F= -.22443739E+04 E0= -.22443739E+04  d E =-.224437E+04  mag=     0.0000
   1 F= -.22443741E+04 E0= -.22443741E+04  d E =-.485205E-15  mag=     0.0000

       N       E                     dE             d eps       ncg     rms          rms(c)
DAV:   1    -0.224437403022E+04   -0.22444E+04   -0.39261E-04  1380   0.142E-01    0.383E-02
DAV:   2    -0.224437405263E+04   -0.22417E-04   -0.26612E-04  1305   0.116E-01    0.275E-02
DAV:   3    -0.224437406432E+04   -0.11690E-04   -0.14763E-04  1305   0.119E-01    0.192E-02
DAV:   4    -0.224437406969E+04   -0.53672E-05   -0.95493E-05  1245   0.852E-02
   1 F= -.22443741E+04 E0= -.22443741E+04  d E =-.485205E-15  mag=     0.0000

  free  energy   TOTEN  =     -2244.37406969 eV
  energy  without entropy=    -2244.37406969  energy(sigma->0) =    -2244.37406969
```

At this charge every ion could keep its nominal one. It started from the perfect crystal's positions, slightly shaken. In 14 steps F fell by 0.24 eV, E0 ended at −2244.3741 eV, and the largest force ended at 0.135 eV/Å. The cell's moment is 0.00 μB, against 0.00 without the defect. The relaxation and the second sampling of k took 68 min of wall time on 60 CPU cores.

Its atoms are Sc 1 to 7, Br 8 to 95, Zr 96, Sn 97 to 104, Gd 105 to 112 and Ho 113 to 120. These are the relaxed atoms nearest to the defect, and any others that moved far, with the moments that VASP found in their spheres.

| Atom | From the defect (Å) | Offset x, y, z (Å) | Moved (Å) | Moment (μB) |
|---|---|---|---|---|
| Zr96 (the defect's) | 0.00 | 0.00 0.00 0.00 | 0.03 | 0.00 |
| Br8 | 2.60 | −1.09 0.24 2.34 | 0.07 | −0.01 |
| Br16 | 2.63 | 1.12 −0.27 −2.36 | 0.03 | 0.00 |
| Br31 | 2.64 | −1.04 2.32 −0.73 | 0.02 | 0.00 |
| Br64 | 2.65 | −2.10 −1.37 −0.86 | 0.05 | 0.00 |
| Br14 | 2.66 | 2.16 1.32 0.81 | 0.03 | 0.00 |
| Br25 | 2.66 | 1.06 −2.32 0.75 | 0.07 | 0.00 |
| Sc1 | 3.97 | −1.14 −3.80 0.02 | 0.05 | 0.00 |
| Ho115 | 4.11 | 1.26 3.91 −0.06 | 0.10 | 0.00 |
| Br63 | 4.57 | −2.15 −3.27 2.37 | 0.06 | −0.01 |
| Br12 | 4.67 | 2.20 −0.75 4.05 | 0.04 | −0.02 |
| Br27 | 4.77 | −0.05 −4.16 −2.35 | 0.04 | 0.00 |
| Br58 | 4.84 | −4.57 1.35 0.83 | 0.01 | 0.00 |
| Gd105 | 4.84 | −0.30 −2.01 4.39 | 0.07 | 6.82 |

VASP's levels round the last filled one were these, in eV.

```
 spin component 1
 k-point     1 :       0.2300    0.2700   -0.2080
  band No.  band energies     occupation
    511       0.6102      1.00000
    512       0.7040      1.00000
    513       0.8399      1.00000
    514       0.8795      1.00000
    515       0.8880      1.00000
    516       0.9197      1.00000
    517       2.4054      0.00000
    518       2.5955      0.00000
    519       2.6821      0.00000
    520       3.0969      0.00000
    521       3.1424      0.00000
    522       3.2222      0.00000
 spin component 2
 k-point     1 :       0.2300    0.2700   -0.2080
  band No.  band energies     occupation
    511       0.6095      1.00000
    512       0.7040      1.00000
    513       0.8417      1.00000
    514       0.8803      1.00000
    515       0.8871      1.00000
    516       0.9192      1.00000
    517       2.4056      0.00000
    518       2.6069      0.00000
    519       2.6849      0.00000
    520       3.0967      0.00000
    521       3.1424      0.00000
    522       3.2224      0.00000
```

The mean potential at the atoms differs from the perfect cell's so that −0.029 eV is added to each, and the perfect cell's highest filled level, 0.821 eV, is taken away. The shares are from VASP's projections on the atoms.

| Spin | Band | Level (eV) | Filling | Atoms spanned | Largest shares |
|---|---|---|---|---|---|
| up | 516 | 0.07 | 1.00 | 24 | Sn101 12%, Br95 6%, Sn99 5% |
| up | 517 | 1.56 | 0.00 | 1.8 | Zr96 73%, Sc1 9%, Br64 3% |
| up | 518 | 1.75 | 0.00 | 1.6 | Zr96 78%, Br16 4%, Br8 3% |
| up | 519 | 1.83 | 0.00 | 1.5 | Zr96 80%, Br8 4%, Br16 4% |
| down | 516 | 0.07 | 1.00 | 24 | Sn101 12%, Br95 6%, Sn104 5% |
| down | 517 | 1.56 | 0.00 | 1.8 | Zr96 73%, Sc1 9%, Br64 3% |
| down | 518 | 1.76 | 0.00 | 1.6 | Zr96 78%, Br16 4%, Br8 4% |
| down | 519 | 1.84 | 0.00 | 1.5 | Zr96 80%, Br8 4%, Br16 4% |

VASP's potentials at the atoms were these, in eV.

```
       1 -55.1269       2 -54.8934       3 -54.9183       4 -54.9113       5 -54.8846
       6 -54.8943       7 -54.8595       8 -69.1189       9 -68.7164      10 -68.5785
      11 -68.7204      12 -68.1780      13 -68.3944      14 -69.2564      15 -68.6390
      16 -69.0658      17 -68.5419      18 -68.1778      19 -68.5099      20 -68.6953
      21 -68.4558      22 -68.6061      23 -68.1469      24 -68.4901      25 -69.3325
      26 -68.7011      27 -68.6108      28 -68.3032      29 -68.1063      30 -68.4381
      31 -69.3143      32 -68.5019      33 -68.6619      34 -68.1660      35 -68.3156
      36 -68.8258      37 -68.7226      38 -68.4768      39 -68.4591      40 -68.1101
      41 -68.5413      42 -68.6905      43 -68.5306      44 -68.6457      45 -68.2102
      46 -68.5651      47 -68.7971      48 -68.7668      49 -68.5863      50 -68.3879
      51 -68.1693      52 -68.4867      53 -68.7975      54 -68.4152      55 -68.6542
      56 -68.1158      57 -68.2863      58 -68.6953      59 -68.6775      60 -68.4701
      61 -68.4528      62 -68.1098      63 -68.6539      64 -69.2564      65 -68.3935
      66 -68.5246      67 -68.1042      68 -68.4563      69 -68.7839      70 -68.6168
      71 -68.4652      72 -68.3801      73 -68.1180      74 -68.4342      75 -68.6849
      76 -68.5082      77 -68.6242      78 -68.1166      79 -68.3148      80 -68.7080
      81 -68.6347      82 -68.4835      83 -68.4804      84 -68.1167      85 -68.4415
      86 -68.5814      87 -68.4677      88 -68.6587      89 -68.1300      90 -68.4530
      91 -68.6968      92 -68.7468      93 -68.4741      94 -68.3026      95 -68.0830
      96 -89.7893      97-110.7281      98-110.6895      99-110.6529     100-110.7154
     101-110.6391     102-110.6468     103-110.6520     104-110.6558     105 -51.6208
     106 -51.5568     107 -51.5457     108 -51.5454     109 -51.5018     110 -51.4895
     111 -51.5196     112 -51.5046     113 -40.3839     114 -40.3133     115 -40.4979
     116 -40.3132     117 -40.2484     118 -40.2285     119 -40.2779     120 -40.3204
```

The point-charge model gives +0.133 eV for the images. Beyond 6.74 Å the 74 far atoms' potentials differ from the model's by −0.040 V, with a scatter of 0.025 V. So E_corr = 0.133 − (+1)(−0.040) = +0.173 eV.

E_defect − E_perfect = −2244.3741 − (−2232.2350) = −12.139 eV.

With the second sampling of k the same atoms gave this.

```
   1 F= -.22443607E+04 E0= -.22443607E+04  d E =-.169413E-59  mag=    -0.0000
```

There the difference is −2244.3607 − (−2232.2211) = −12.140 eV. The error bar is √(0.001² + 0.025² + 0.011²), which is rounded to 0.03 eV.

Against the pure elements, with E_F = 0, E_f = −12.139 + (0.173) + (−11.084) − (−22.533) + (+1)(0.943) = 0.43 ± 0.03 eV. It becomes 0.43 + (−5.98) − (−5.59) = 0.04 eV when Br-rich and 0.43 + (−4.07) − (−3.05) = −0.60 eV when Br-poor.

##### Charge 0

VASP printed this energy after each step of the relaxation, in eV, and then these last iterations.

```
   1 F= -.22417183E+04 E0= -.22417183E+04  d E =-.210639E-11  mag=     1.0004
   1 F= -.22419017E+04 E0= -.22419017E+04  d E =-.224190E+04  mag=    -1.0014
   2 F= -.22419783E+04 E0= -.22419783E+04  d E =-.224198E+04  mag=    -1.0101
   3 F= -.22419843E+04 E0= -.22419843E+04  d E =-.224198E+04  mag=    -1.0117
   4 F= -.22419864E+04 E0= -.22419864E+04  d E =-.224199E+04  mag=    -0.9971
   5 F= -.22419874E+04 E0= -.22419874E+04  d E =-.224199E+04  mag=    -1.0013
   6 F= -.22419871E+04 E0= -.22419871E+04  d E =-.224199E+04  mag=    -1.0013
   7 F= -.22419873E+04 E0= -.22419873E+04  d E =-.224199E+04  mag=    -1.0014
   8 F= -.22419877E+04 E0= -.22419877E+04  d E =-.224199E+04  mag=    -1.0015
   9 F= -.22419864E+04 E0= -.22419864E+04  d E =-.224199E+04  mag=    -0.9983
  10 F= -.22419857E+04 E0= -.22419857E+04  d E =-.224199E+04  mag=    -1.0002
  11 F= -.22419862E+04 E0= -.22419862E+04  d E =-.224199E+04  mag=    -1.0009
  12 F= -.22419858E+04 E0= -.22419858E+04  d E =-.224199E+04  mag=    -0.9997
   1 F= -.22419905E+04 E0= -.22419905E+04  d E =-.106913E-16  mag=    -1.0000

       N       E                     dE             d eps       ncg     rms          rms(c)
...
DAV:   6    -0.224201022695E+04    0.11797E-01   -0.12377E-01  4275   0.843E-01    0.117E+00
DAV:   7    -0.224200119203E+04    0.90349E-02   -0.14390E-02  4275   0.615E-01    0.800E-01
DAV:   8    -0.224199379609E+04    0.73959E-02   -0.13921E-02  3795   0.444E-01    0.457E-01
DAV:   9    -0.224199070009E+04    0.30960E-02   -0.14342E-02  3750   0.379E-01    0.336E-01
DAV:  10    -0.224199070325E+04   -0.31587E-05   -0.56934E-03  3675   0.249E-01    0.486E-01
DAV:  11    -0.224199053715E+04    0.16610E-03   -0.36414E-04  1395   0.150E-01
   1 F= -.22419905E+04 E0= -.22419905E+04  d E =-.106913E-16  mag=    -1.0000

  free  energy   TOTEN  =     -2241.99053715 eV
  energy  without entropy=    -2241.99053715  energy(sigma->0) =    -2241.99053715
```

It has 1 electron more than the nominal charges would give. It started from PET-OMat's structure, with the bonds round one or two ions bent to hold the extra charge, slightly shaken. In 14 steps F fell by 0.27 eV, E0 ended at −2241.9905 eV, and the largest force ended at 0.060 eV/Å. The cell's moment is −1.00 μB, against 0.00 without the defect. The relaxation and the second sampling of k took 48 min of wall time on 60 CPU cores.

Its atoms are Sc 1 to 7, Br 8 to 95, Zr 96, Sn 97 to 104, Gd 105 to 112 and Ho 113 to 120. These are the relaxed atoms nearest to the defect, and any others that moved far, with the moments that VASP found in their spheres.

| Atom | From the defect (Å) | Offset x, y, z (Å) | Moved (Å) | Moment (μB) |
|---|---|---|---|---|
| Zr96 (the defect's) | 0.00 | 0.00 0.00 0.00 | 0.05 | −0.58 |
| Br8 | 2.64 | −1.10 0.29 2.38 | 0.03 | 0.00 |
| Br16 | 2.67 | 1.16 −0.22 −2.39 | 0.02 | 0.01 |
| Br64 | 2.69 | −2.16 −1.34 −0.89 | 0.09 | 0.00 |
| Br25 | 2.71 | 1.10 −2.35 0.78 | 0.06 | 0.00 |
| Br31 | 2.73 | −1.04 2.42 −0.74 | 0.05 | −0.01 |
| Br14 | 2.74 | 2.20 1.41 0.82 | 0.02 | −0.01 |
| Sc1 | 3.78 | −1.12 −3.61 0.00 | 0.07 | −0.12 |
| Ho115 | 4.06 | 1.24 3.87 −0.07 | 0.02 | −0.02 |
| Br63 | 4.54 | −2.16 −3.20 2.39 | 0.04 | −0.01 |
| Br12 | 4.68 | 2.23 −0.69 4.06 | 0.01 | −0.02 |
| Br27 | 4.75 | −0.04 −4.10 −2.39 | 0.03 | 0.00 |
| Gd105 | 4.75 | −0.28 −1.93 4.33 | 0.03 | 6.82 |
| Br58 | 4.85 | −4.57 1.42 0.81 | 0.02 | 0.00 |

VASP's levels round the last filled one were these, in eV.

```
 spin component 1
 k-point     1 :       0.2300    0.2700   -0.2080
  band No.  band energies     occupation
    511       0.5364      1.00000
    512       0.6291      1.00000
    513       0.7744      1.00000
    514       0.8026      1.00000
    515       0.8162      1.00000
    516       0.8281      1.00000
    517       3.0569      0.00000
    518       3.1700      0.00000
    519       3.1859      0.00000
    520       3.2560      0.00000
    521       3.2924      0.00000
    522       3.3893      0.00000
 spin component 2
 k-point     1 :       0.2300    0.2700   -0.2080
  band No.  band energies     occupation
    512       0.6288      1.00000
    513       0.7746      1.00000
    514       0.8024      1.00000
    515       0.8163      1.00000
    516       0.8278      1.00000
    517       2.4285      1.00000
    518       3.0592      0.00000
    519       3.1729      0.00000
    520       3.1885      0.00000
    521       3.2262      0.00000
    522       3.2572      0.00000
    523       3.3199      0.00000
```

The mean potential at the atoms differs from the perfect cell's so that −0.033 eV is added to each, and the perfect cell's highest filled level, 0.821 eV, is taken away. The shares are from VASP's projections on the atoms.

| Spin | Band | Level (eV) | Filling | Atoms spanned | Largest shares |
|---|---|---|---|---|---|
| up | 516 | −0.03 | 1.00 | 25.1 | Sn102 9%, Sn104 9%, Sn101 5% |
| up | 517 | 2.20 | 0.00 | 6 | Sc3 23%, Sc2 22%, Sc6 18% |
| down | 517 | 1.57 | 1.00 | 2 | Zr96 69%, Sc1 14%, Br64 3% |
| down | 518 | 2.20 | 0.00 | 5.8 | Sc3 23%, Sc2 22%, Sc6 19% |

E_defect − E_perfect = −2241.9905 − (−2232.2350) = −9.756 eV.

With the second sampling of k the same atoms gave this.

```
   1 F= -.22419771E+04 E0= -.22419771E+04  d E =-.138954E-46  mag=     0.9972
```

There the difference is −2241.9771 − (−2232.2211) = −9.756 eV. The error bar is √(0.000² + 0.006²), which is rounded to 0.01 eV.

Against the pure elements, with E_F = 0, E_f = −9.756 + (−11.084) − (−22.533) = 1.69 ± 0.01 eV. It becomes 1.69 + (−5.98) − (−5.59) = 1.30 eV when Br-rich and 1.69 + (−4.07) − (−3.05) = 0.67 eV when Br-poor.

##### Charge −1

VASP printed this energy after each step of the relaxation, in eV, and then these last iterations.

```
   1 F= -.22388474E+04 E0= -.22388453E+04  d E =-.406972E-02  mag=     0.1358
   1 F= -.22389332E+04 E0= -.22389318E+04  d E =-.223893E+04  mag=     0.0059
   2 F= -.22398215E+04 E0= -.22398215E+04  d E =-.223982E+04  mag=    -0.4478
   3 F= -.22372424E+04 E0= -.22372419E+04  d E =-.223724E+04  mag=     1.4105
   4 F= -.22387417E+04 E0= -.22387359E+04  d E =-.223874E+04  mag=     0.8212
   5 F= -.22388271E+04 E0= -.22388219E+04  d E =-.223883E+04  mag=     0.8465
   6 F= -.22388415E+04 E0= -.22388365E+04  d E =-.223884E+04  mag=     0.7870
   7 F= -.22388586E+04 E0= -.22388548E+04  d E =-.223886E+04  mag=     0.8451
   8 F= -.22388887E+04 E0= -.22388885E+04  d E =-.223889E+04  mag=     1.0226
   9 F= -.22382066E+04 E0= -.22382017E+04  d E =-.223821E+04  mag=     1.5980
  10 F= -.22388594E+04 E0= -.22388565E+04  d E =-.223886E+04  mag=     2.1753
  11 F= -.22388997E+04 E0= -.22388997E+04  d E =-.223890E+04  mag=     2.0042
  12 F= -.22388909E+04 E0= -.22388907E+04  d E =-.223889E+04  mag=     2.0004
   1 F= -.22388891E+04 E0= -.22388874E+04  d E =-.354249E-02  mag=     2.0002
   1 F= -.22388571E+04 E0= -.22388524E+04  d E =-.931203E-02  mag=     1.5311
   1 F= -.22388597E+04 E0= -.22388577E+04  d E =-.404784E-02  mag=     2.0045
   1 F= -.22388801E+04 E0= -.22388785E+04  d E =-.223888E+04  mag=     2.0002
   2 F= -.22389131E+04 E0= -.22389112E+04  d E =-.223891E+04  mag=     2.0002
   3 F= -.22389107E+04 E0= -.22389089E+04  d E =-.223891E+04  mag=     2.0002
   4 F= -.22389134E+04 E0= -.22389116E+04  d E =-.223891E+04  mag=     1.9999
   5 F= -.22389126E+04 E0= -.22389106E+04  d E =-.223891E+04  mag=     1.9992
   6 F= -.22389148E+04 E0= -.22389129E+04  d E =-.223891E+04  mag=     1.9999
   7 F= -.22389054E+04 E0= -.22389037E+04  d E =-.223891E+04  mag=     2.0001
   8 F= -.22389140E+04 E0= -.22389123E+04  d E =-.223891E+04  mag=     1.9999
   9 F= -.22389093E+04 E0= -.22389076E+04  d E =-.223891E+04  mag=     1.9998
  10 F= -.22389164E+04 E0= -.22389147E+04  d E =-.223892E+04  mag=     2.0001
  11 F= -.22389153E+04 E0= -.22389137E+04  d E =-.223892E+04  mag=     2.0000
  12 F= -.22389164E+04 E0= -.22389148E+04  d E =-.223892E+04  mag=     2.0000
   1 F= -.22389166E+04 E0= -.22389152E+04  d E =-.284352E-02  mag=     2.0000

       N       E                     dE             d eps       ncg     rms          rms(c)
...
DAV:   7    -0.223892416959E+04    0.62739E-02   -0.67649E-02  3856   0.824E-01    0.107E+00
DAV:   8    -0.223891886763E+04    0.53020E-02   -0.22986E-02  3824   0.670E-01    0.703E-01
DAV:   9    -0.223891734728E+04    0.15204E-02   -0.39808E-02  3984   0.513E-01    0.781E-01
DAV:  10    -0.223891697621E+04    0.37107E-03   -0.26402E-02  3704   0.446E-01    0.466E-01
DAV:  11    -0.223891657716E+04    0.39905E-03   -0.41385E-03  2240   0.298E-01    0.369E-01
DAV:  12    -0.223891657651E+04    0.65099E-06   -0.77114E-04  1288   0.201E-01
   1 F= -.22389166E+04 E0= -.22389152E+04  d E =-.284352E-02  mag=     2.0000

  free  energy   TOTEN  =     -2238.91657651 eV
  energy  without entropy=    -2238.91373299  energy(sigma->0) =    -2238.91515475
```

It started from the neutral state's atoms. In 29 steps F fell by 0.07 eV, E0 ended at −2238.9151 eV, and the largest force ended at 0.039 eV/Å. The cell's moment is 2.00 μB, against 0.00 without the defect. The last 14 of those steps, a run of their own, and the second sampling of k took 145 min of wall time on 16 CPU cores.

Its atoms are Sc 1 to 7, Br 8 to 95, Zr 96, Sn 97 to 104, Gd 105 to 112 and Ho 113 to 120. These are the relaxed atoms nearest to the defect, and any others that moved far, with the moments that VASP found in their spheres.

| Atom | From the defect (Å) | Offset x, y, z (Å) | Moved (Å) | Moment (μB) |
|---|---|---|---|---|
| Zr96 (the defect's) | 0.00 | 0.00 0.00 0.00 | 0.05 | 0.58 |
| Br8 | 2.65 | −1.10 0.29 2.39 | 0.04 | −0.02 |
| Br16 | 2.66 | 1.15 −0.22 −2.39 | 0.03 | −0.01 |
| Br64 | 2.69 | −2.17 −1.33 −0.88 | 0.10 | 0.00 |
| Br25 | 2.71 | 1.11 −2.34 0.79 | 0.07 | 0.00 |
| Br31 | 2.73 | −1.05 2.42 −0.73 | 0.04 | 0.01 |
| Br14 | 2.74 | 2.20 1.42 0.84 | 0.02 | 0.01 |
| Sc1 | 3.77 | −1.11 −3.60 0.00 | 0.08 | 0.12 |
| Ho115 | 4.07 | 1.24 3.88 −0.08 | 0.02 | 0.02 |
| Br63 | 4.54 | −2.16 −3.20 2.39 | 0.05 | −0.01 |
| Br12 | 4.68 | 2.22 −0.69 4.06 | 0.02 | −0.02 |
| Br27 | 4.73 | −0.04 −4.08 −2.38 | 0.04 | 0.00 |
| Gd105 | 4.76 | −0.30 −1.92 4.34 | 0.03 | 6.82 |
| Br58 | 4.85 | −4.57 1.43 0.82 | 0.02 | 0.00 |

VASP's levels round the last filled one were these, in eV.

```
 spin component 1
 k-point     1 :       0.2300    0.2700   -0.2080
  band No.  band energies     occupation
    513       0.7537      1.00000
    514       0.7871      1.00000
    515       0.7915      1.00000
    516       0.8142      1.00000
    517       2.3438      1.00000
    518       3.0822      0.95157
    519       3.1291      0.04843
    520       3.1973      0.00000
    521       3.2095      0.00000
    522       3.2389      0.00000
    523       3.3974      0.00000
    524       3.5282      0.00000
 spin component 2
 k-point     1 :       0.2300    0.2700   -0.2080
  band No.  band energies     occupation
    511       0.5180      1.00000
    512       0.6101      1.00000
    513       0.7550      1.00000
    514       0.7869      1.00000
    515       0.7925      1.00000
    516       0.8142      1.00000
    517       3.3093      0.00000
    518       3.4229      0.00000
    519       3.4413      0.00000
    520       3.4791      0.00000
    521       3.5049      0.00000
    522       3.5313      0.00000
```

The mean potential at the atoms differs from the perfect cell's so that −0.057 eV is added to each, and the perfect cell's highest filled level, 0.821 eV, is taken away. The shares are from VASP's projections on the atoms.

| Spin | Band | Level (eV) | Filling | Atoms spanned | Largest shares |
|---|---|---|---|---|---|
| up | 517 | 1.47 | 1.00 | 2 | Zr96 68%, Sc1 15%, Br64 3% |
| up | 518 | 2.20 | 0.95 | 7.2 | Sc3 19%, Sc2 19%, Sc6 17% |
| up | 519 | 2.25 | 0.05 | 3.9 | Sc4 37%, Sc5 34%, Sc6 4% |
| down | 516 | −0.06 | 1.00 | 25.9 | Sn101 11%, Sn104 6%, Br95 6% |
| down | 517 | 2.43 | 0.00 | 4.7 | Sc4 31%, Sc5 31%, Sc1 12% |

The orbital that holds the electron, or part of it, spans 7.2 atoms and lies near the conduction band's edge, so the electron has gone to the band. From this start the defect doesn't localise that carrier, so this isn't counted as a charge state of its own. The carrier is taken as free, which leaves out any weaker binding.

##### Its transition levels

Its lowest states cross where E_F = (1.69 − (0.43))/1 = 1.27 eV, from +1 to 0.

#### The Ag-on-Sn substitute, on site Sn1

##### Charge +1, started with one Sn oxidised by two

VASP printed this energy after each step of the relaxation, in eV, and then these last iterations.

```
   1 F= -.22269081E+04 E0= -.22269081E+04  d E =-.149829E-47  mag=     0.0000
   1 F= -.22278160E+04 E0= -.22278160E+04  d E =-.242047E-26  mag=     0.0000
   1 F= -.22279536E+04 E0= -.22279536E+04  d E =-.119116E-39  mag=     0.0000
   1 F= -.22280224E+04 E0= -.22280224E+04  d E =-.160611E-43  mag=     0.0000
   1 F= -.22280465E+04 E0= -.22280465E+04  d E =-.295884E-27  mag=     0.0000
   1 F= -.22280531E+04 E0= -.22280531E+04  d E =-.329188E-22  mag=     0.0000
   1 F= -.22280659E+04 E0= -.22280659E+04  d E =-.422543E-23  mag=     0.0000
   1 F= -.22280386E+04 E0= -.22280386E+04  d E =-.862797E-29  mag=     0.0000
   1 F= -.22280764E+04 E0= -.22280764E+04  d E =-.446194E-20  mag=     0.0000
   1 F= -.22280793E+04 E0= -.22280793E+04  d E =-.131264E-19  mag=     0.0000
   1 F= -.22280737E+04 E0= -.22280737E+04  d E =-.451358E-35  mag=    -0.0000
   1 F= -.22280636E+04 E0= -.22280636E+04  d E =-.315778E-59  mag=     0.0001
   1 F= -.22280793E+04 E0= -.22280793E+04  d E =-.534803E-26  mag=    -0.0000
   1 F= -.22274861E+04 E0= -.22274861E+04  d E =-.373830E-34  mag=     0.0000
   1 F= -.22280926E+04 E0= -.22280926E+04  d E =-.680707E-22  mag=    -0.0001
   1 F= -.22281097E+04 E0= -.22281097E+04  d E =-.162029E-62  mag=     0.0000
   1 F= -.22277953E+04 E0= -.22277953E+04  d E =-.552342E-44  mag=     0.0004
   1 F= -.22280955E+04 E0= -.22280955E+04  d E =-.934688E-22  mag=     0.0000

       N       E                     dE             d eps       ncg     rms          rms(c)
DAV:   1    -0.222809538593E+04   -0.22281E+04   -0.12744E-03  1260   0.416E-01    0.310E-02
DAV:   2    -0.222809546004E+04   -0.74109E-04   -0.74455E-04  1260   0.289E-01    0.448E-02
DAV:   3    -0.222809551638E+04   -0.56337E-04   -0.56629E-04  1260   0.291E-01
   1 F= -.22280955E+04 E0= -.22280955E+04  d E =-.934688E-22  mag=     0.0000

  free  energy   TOTEN  =     -2228.09551638 eV
  energy  without entropy=    -2228.09551638  energy(sigma->0) =    -2228.09551638
```

It has 2 holes more than the nominal charges would give. It started from the atoms of charge 0, with that cation's neighbours drawn in. In 18 steps F fell by 1.19 eV, E0 ended at −2228.0955 eV, and the largest force ended at 0.100 eV/Å. The cell's moment is 0.00 μB, against 0.00 without the defect. The relaxation and the second sampling of k took 365 min of wall time on 60 CPU cores.

Its atoms are Sc 1 to 8, Br 9 to 96, Ag 97, Sn 98 to 104, Gd 105 to 112 and Ho 113 to 120. These are the relaxed atoms nearest to the defect, and any others that moved far, with the moments that VASP found in their spheres.

| Atom | From the defect (Å) | Offset x, y, z (Å) | Moved (Å) | Moment (μB) |
|---|---|---|---|---|
| Ag97 (the defect's) | 0.00 | 0.00 0.00 0.00 | 0.24 | 0.00 |
| Br52 | 2.68 | −0.79 2.53 0.43 | 0.20 | 0.02 |
| Br19 | 2.68 | −2.31 −1.28 0.46 | 0.16 | −0.02 |
| Br14 | 2.85 | 1.14 −2.01 −1.66 | 0.42 | −0.03 |
| Br11 | 3.12 | 1.16 −2.22 1.87 | 0.24 | −0.01 |
| Br47 | 3.23 | 2.59 1.48 −1.24 | 0.29 | 0.01 |
| Br18 | 3.23 | −0.76 0.83 −3.03 | 0.60 | −0.01 |
| Gd106 | 3.59 | −0.75 −3.51 0.00 | 0.27 | 6.82 |
| Br44 | 3.69 | 2.55 1.59 2.15 | 0.23 | 0.01 |
| Br38 | 3.82 | −0.83 0.64 3.67 | 0.12 | 0.00 |
| Gd108 | 4.20 | 1.64 3.83 0.49 | 0.42 | −6.82 |
| Sn100 | 4.31 | 1.54 1.96 −3.52 | 0.61 | 0.00 |
| Br73 | 4.63 | −2.02 −3.12 −2.76 | 0.21 | −0.03 |
| Br91 | 4.72 | −4.15 1.65 −1.53 | 0.07 | 0.01 |
| Br13 | 5.23 | 2.39 −0.23 −4.64 | 0.54 | −0.01 |
| Br42 | 7.19 | 0.61 3.96 −5.97 | 0.47 | 0.01 |

VASP's levels round the last filled one were these, in eV.

```
 spin component 1
 k-point     1 :       0.2300    0.2700   -0.2080
  band No.  band energies     occupation
    509       0.4285      1.00000
    510       0.4910      1.00000
    511       0.5857      1.00000
    512       0.6992      1.00000
    513       0.7403      1.00000
    514       0.8629      1.00000
    515       1.3817      0.00000
    516       3.0371      0.00000
    517       3.1021      0.00000
    518       3.1796      0.00000
    519       3.2063      0.00000
    520       3.2195      0.00000
 spin component 2
 k-point     1 :       0.2300    0.2700   -0.2080
  band No.  band energies     occupation
    509       0.4310      1.00000
    510       0.4785      1.00000
    511       0.5814      1.00000
    512       0.7028      1.00000
    513       0.7411      1.00000
    514       0.8525      1.00000
    515       1.3804      0.00000
    516       3.0371      0.00000
    517       3.1016      0.00000
    518       3.1800      0.00000
    519       3.2083      0.00000
    520       3.2200      0.00000
```

The mean potential at the atoms differs from the perfect cell's so that +0.066 eV is added to each, and the perfect cell's highest filled level, 0.821 eV, is taken away. The shares are from VASP's projections on the atoms.

| Spin | Band | Level (eV) | Filling | Atoms spanned | Largest shares |
|---|---|---|---|---|---|
| up | 514 | 0.11 | 1.00 | 4.9 | Ag97 39%, Br19 18%, Br52 10% |
| up | 515 | 0.63 | 0.00 | 5.2 | Sn100 37%, Br18 12%, Br46 12% |
| down | 514 | 0.10 | 1.00 | 5 | Ag97 38%, Br19 18%, Br52 11% |
| down | 515 | 0.62 | 0.00 | 5.1 | Sn100 37%, Br18 12%, Br46 12% |

VASP's potentials at the atoms were these, in eV.

```
       1 -54.9349       2 -54.8279       3 -54.9977       4 -54.9034       5 -54.9994
       6 -54.9504       7 -54.9067       8 -54.8892       9 -68.4743      10 -68.7283
      11 -68.4899      12 -68.6907      13 -69.4542      14 -68.2827      15 -68.6579
      16 -68.7432      17 -68.4771      18 -69.4467      19 -67.8450      20 -68.6634
      21 -68.7086      22 -68.3868      23 -68.5265      24 -68.3185      25 -68.5536
      26 -68.8511      27 -68.6088      28 -68.4905      29 -68.5457      30 -68.2428
      31 -68.6826      32 -68.7040      33 -68.5275      34 -68.6566      35 -68.3107
      36 -68.3377      37 -68.7053      38 -68.5949      39 -68.6272      40 -68.7326
      41 -68.3582      42 -68.8621      43 -68.6396      44 -68.5646      45 -68.6557
      46 -69.4824      47 -69.4349      48 -68.8209      49 -69.0120      50 -68.5724
      51 -69.5782      52 -67.9965      53 -68.6001      54 -68.6884      55 -68.5136
      56 -68.6519      57 -68.2699      58 -68.4028      59 -68.6858      60 -68.6625
      61 -68.5307      62 -68.5627      63 -68.2379      64 -68.6113      65 -68.6767
      66 -68.5212      67 -68.5668      68 -68.3884      69 -68.6658      70 -68.8416
      71 -68.6798      72 -68.5564      73 -68.5270      74 -68.1749      75 -68.5213
      76 -68.6955      77 -68.6901      78 -68.7321      79 -68.3985      80 -68.4440
      81 -68.7594      82 -68.6585      83 -68.4959      84 -68.6095      85 -68.1739
      86 -68.5321      87 -68.5671      88 -68.4992      89 -68.7004      90 -68.2791
      91 -68.5450      92 -68.6871      93 -68.7626      94 -68.4856      95 -68.4338
      96 -68.1809      97 -80.6099      98-110.9134      99-110.9090     100-112.7320
     101-110.8053     102-110.9555     103-110.7778     104-110.7941     105 -51.8894
     106 -51.5479     107 -52.0226     108 -51.7563     109 -51.6984     110 -51.6492
     111 -51.6463     112 -51.6012     113 -40.2258     114 -40.2465     115 -40.3746
     116 -40.4229     117 -40.2961     118 -40.3143     119 -40.3057     120 -40.2839
```

The point-charge model gives +0.133 eV for the images. Beyond 6.74 Å the 74 far atoms' potentials differ from the model's by +0.050 V, with a scatter of 0.094 V. So E_corr = 0.133 − (+1)(0.050) = +0.083 eV.

E_defect − E_perfect = −2228.0955 − (−2232.2350) = 4.139 eV.

With the second sampling of k the same atoms gave this.

```
   1 F= -.22280635E+04 E0= -.22280635E+04  d E =-.265884E-12  mag=    -0.0000
```

There the difference is −2228.0635 − (−2232.2211) = 4.158 eV. The error bar is √(0.018² + 0.094² + 0.022²), which is rounded to 0.10 eV.

Against the pure elements, with E_F = 0, E_f = 4.139 + (0.083) + (−24.338) − (−21.035) + (+1)(0.943) = 1.86 ± 0.10 eV. It becomes 1.86 + (−1.24) − (−0.27) = 0.89 eV when Br-rich and 1.86 + (0.02) − (0.00) = 1.89 eV when Br-poor.

##### Charge 0

VASP printed this energy after each step of the relaxation, in eV, and then these last iterations.

```
   1 F= -.22260758E+04 E0= -.22260732E+04  d E =-.515087E-02  mag=     0.9964
   1 F= -.22268346E+04 E0= -.22268338E+04  d E =-.222683E+04  mag=    -0.9988
   2 F= -.22269484E+04 E0= -.22269483E+04  d E =-.222695E+04  mag=    -0.9995
   3 F= -.22269995E+04 E0= -.22269995E+04  d E =-.222700E+04  mag=    -0.9996
   4 F= -.22270320E+04 E0= -.22270320E+04  d E =-.222703E+04  mag=    -1.0013
   5 F= -.22270521E+04 E0= -.22270521E+04  d E =-.222705E+04  mag=    -1.0025
   6 F= -.22270530E+04 E0= -.22270530E+04  d E =-.222705E+04  mag=    -1.0016
   7 F= -.22270061E+04 E0= -.22270061E+04  d E =-.222701E+04  mag=    -1.0016
   8 F= -.22270496E+04 E0= -.22270496E+04  d E =-.222705E+04  mag=    -1.0017
   9 F= -.22270518E+04 E0= -.22270518E+04  d E =-.222705E+04  mag=    -1.0000
  10 F= -.22270637E+04 E0= -.22270637E+04  d E =-.222706E+04  mag=    -1.0015
  11 F= -.22270609E+04 E0= -.22270609E+04  d E =-.222706E+04  mag=    -1.0017
  12 F= -.22270575E+04 E0= -.22270575E+04  d E =-.222706E+04  mag=    -1.0002
  13 F= -.22270627E+04 E0= -.22270627E+04  d E =-.222706E+04  mag=    -1.0003
  14 F= -.22270686E+04 E0= -.22270686E+04  d E =-.222707E+04  mag=    -1.0000
  15 F= -.22270706E+04 E0= -.22270706E+04  d E =-.222707E+04  mag=    -1.0000
  16 F= -.22270718E+04 E0= -.22270718E+04  d E =-.222707E+04  mag=    -1.0001
  17 F= -.22270738E+04 E0= -.22270738E+04  d E =-.222707E+04  mag=    -1.0000
  18 F= -.22270745E+04 E0= -.22270745E+04  d E =-.222707E+04  mag=    -0.9999
   1 F= -.22270751E+04 E0= -.22270751E+04  d E =-.340927E-20  mag=    -1.0000
   1 F= -.22270696E+04 E0= -.22270696E+04  d E =-.794070E-26  mag=    -1.0000
   1 F= -.22270292E+04 E0= -.22270292E+04  d E =-.150792E-43  mag=    -0.9999
   1 F= -.22270689E+04 E0= -.22270689E+04  d E =-.100607E-26  mag=    -1.0000

       N       E                     dE             d eps       ncg     rms          rms(c)
...
DAV:  14    -0.222707013594E+04    0.68350E-02   -0.19280E-02  4125   0.480E-01    0.687E-01
DAV:  15    -0.222707003376E+04    0.10218E-03   -0.16587E-02  3840   0.342E-01    0.560E-01
DAV:  16    -0.222706992358E+04    0.11018E-03   -0.35225E-03  3210   0.243E-01    0.445E-01
DAV:  17    -0.222706903148E+04    0.89209E-03   -0.20462E-03  2115   0.229E-01    0.252E-01
DAV:  18    -0.222706886144E+04    0.17004E-03   -0.44164E-03  2640   0.210E-01    0.171E-01
DAV:  19    -0.222706886674E+04   -0.52931E-05   -0.82692E-04  1560   0.204E-01
   1 F= -.22270689E+04 E0= -.22270689E+04  d E =-.100607E-26  mag=    -1.0000

  free  energy   TOTEN  =     -2227.06886674 eV
  energy  without entropy=    -2227.06886674  energy(sigma->0) =    -2227.06886674
```

It has 1 hole more than the nominal charges would give. It started from PET-OMat's structure, with the bonds round one or two ions bent to hold the extra charge, slightly shaken. In 23 steps F fell by 0.99 eV, E0 ended at −2227.0689 eV, and the largest force ended at 0.058 eV/Å. The cell's moment is −1.00 μB, against 0.00 without the defect. The relaxation and the second sampling of k took 147 min of wall time on 60 CPU cores.

Its atoms are Sc 1 to 8, Br 9 to 96, Ag 97, Sn 98 to 104, Gd 105 to 112 and Ho 113 to 120. These are the relaxed atoms nearest to the defect, and any others that moved far, with the moments that VASP found in their spheres.

| Atom | From the defect (Å) | Offset x, y, z (Å) | Moved (Å) | Moment (μB) |
|---|---|---|---|---|
| Ag97 (the defect's) | 0.00 | 0.00 0.00 0.00 | 0.22 | −0.01 |
| Br19 | 2.70 | −2.33 −1.28 0.51 | 0.15 | −0.03 |
| Br52 | 2.73 | −0.90 2.54 0.43 | 0.18 | 0.02 |
| Br14 | 2.92 | 1.16 −2.18 −1.57 | 0.21 | −0.03 |
| Br18 | 3.02 | −0.88 0.55 −2.84 | 0.25 | −0.12 |
| Br11 | 3.14 | 1.10 −2.22 1.93 | 0.19 | −0.01 |
| Br47 | 3.20 | 2.51 1.48 −1.33 | 0.21 | −0.02 |
| Br44 | 3.58 | 2.41 1.63 2.10 | 0.14 | 0.01 |
| Gd106 | 3.61 | −0.80 −3.52 0.04 | 0.23 | 6.82 |
| Br38 | 3.86 | −0.91 0.65 3.70 | 0.13 | 0.00 |
| Gd108 | 4.10 | 1.53 3.79 0.28 | 0.24 | −6.82 |
| Sn100 | 4.36 | 1.41 1.83 −3.70 | 0.41 | −0.26 |
| Br73 | 4.64 | −2.05 −3.16 −2.70 | 0.13 | −0.03 |
| Gd105 | 4.70 | −0.08 −1.86 −4.31 | 0.12 | 6.82 |

VASP's levels round the last filled one were these, in eV.

```
 spin component 1
 k-point     1 :       0.2300    0.2700   -0.2080
  band No.  band energies     occupation
    509       0.4592      1.00000
    510       0.5428      1.00000
    511       0.6105      1.00000
    512       0.7110      1.00000
    513       0.7461      1.00000
    514       0.8784      1.00000
    515       1.3502      0.00000
    516       2.9842      0.00000
    517       3.0442      0.00000
    518       3.1294      0.00000
    519       3.1545      0.00000
    520       3.1660      0.00000
 spin component 2
 k-point     1 :       0.2300    0.2700   -0.2080
  band No.  band energies     occupation
    510       0.5094      1.00000
    511       0.6044      1.00000
    512       0.7096      1.00000
    513       0.7439      1.00000
    514       0.8143      1.00000
    515       0.8751      1.00000
    516       2.9842      0.00000
    517       3.0439      0.00000
    518       3.1294      0.00000
    519       3.1544      0.00000
    520       3.1683      0.00000
    521       3.2162      0.00000
```

The mean potential at the atoms differs from the perfect cell's so that +0.048 eV is added to each, and the perfect cell's highest filled level, 0.821 eV, is taken away. The shares are from VASP's projections on the atoms.

| Spin | Band | Level (eV) | Filling | Atoms spanned | Largest shares |
|---|---|---|---|---|---|
| up | 514 | 0.11 | 1.00 | 4.5 | Ag97 41%, Br19 17%, Br52 12% |
| up | 515 | 0.58 | 0.00 | 5.4 | Sn100 35%, Br46 13%, Br18 13% |
| down | 515 | 0.10 | 1.00 | 6 | Ag97 35%, Br19 16%, Br52 10% |
| down | 516 | 2.21 | 0.00 | 8.8 | Sc5 20%, Sc6 19%, Sc1 11% |

E_defect − E_perfect = −2227.0689 − (−2232.2350) = 5.166 eV.

With the second sampling of k the same atoms gave this.

```
   1 F= -.22270417E+04 E0= -.22270417E+04  d E =-.857837E-17  mag=    -1.0003
```

There the difference is −2227.0417 − (−2232.2211) = 5.179 eV. The error bar is √(0.013² + 0.012²), which is rounded to 0.02 eV.

Against the pure elements, with E_F = 0, E_f = 5.166 + (−24.338) − (−21.035) = 1.86 ± 0.02 eV. It becomes 1.86 + (−1.24) − (−0.27) = 0.89 eV when Br-rich and 1.86 + (0.02) − (0.00) = 1.89 eV when Br-poor.

##### Charge −1

VASP printed this energy after each step of the relaxation, in eV, and then these last iterations.

```
   1 F= -.22256895E+04 E0= -.22256895E+04  d E =-.408482E-11  mag=     0.0000
   1 F= -.22259123E+04 E0= -.22259123E+04  d E =-.222591E+04  mag=    -0.0000
   2 F= -.22259667E+04 E0= -.22259667E+04  d E =-.222597E+04  mag=    -0.0000
   3 F= -.22259840E+04 E0= -.22259840E+04  d E =-.222598E+04  mag=     0.0000
   4 F= -.22259908E+04 E0= -.22259908E+04  d E =-.222599E+04  mag=     0.0000
   5 F= -.22259910E+04 E0= -.22259910E+04  d E =-.222599E+04  mag=     0.0000
   6 F= -.22259922E+04 E0= -.22259922E+04  d E =-.222599E+04  mag=     0.0000
   7 F= -.22259930E+04 E0= -.22259930E+04  d E =-.222599E+04  mag=     0.0000
   8 F= -.22259910E+04 E0= -.22259910E+04  d E =-.222599E+04  mag=     0.0000
   9 F= -.22259923E+04 E0= -.22259923E+04  d E =-.222599E+04  mag=     0.0000
  10 F= -.22259921E+04 E0= -.22259921E+04  d E =-.222599E+04  mag=     0.0000
  11 F= -.22259919E+04 E0= -.22259919E+04  d E =-.222599E+04  mag=     0.0000
  12 F= -.22259887E+04 E0= -.22259887E+04  d E =-.222599E+04  mag=     0.0000
   1 F= -.22259890E+04 E0= -.22259890E+04  d E =-.311619E-35  mag=     0.0000

       N       E                     dE             d eps       ncg     rms          rms(c)
DAV:   1    -0.222598889502E+04   -0.22260E+04   -0.60087E-04  1530   0.169E-01    0.418E-02
DAV:   2    -0.222598892986E+04   -0.34845E-04   -0.38421E-04  1440   0.142E-01    0.268E-02
DAV:   3    -0.222598894330E+04   -0.13437E-04   -0.16118E-04  1215   0.127E-01    0.208E-02
DAV:   4    -0.222598895229E+04   -0.89906E-05   -0.12129E-04  1215   0.101E-01
   1 F= -.22259890E+04 E0= -.22259890E+04  d E =-.311619E-35  mag=     0.0000

  free  energy   TOTEN  =     -2225.98895229 eV
  energy  without entropy=    -2225.98895229  energy(sigma->0) =    -2225.98895229
```

At this charge every ion could keep its nominal one. It started from the perfect crystal's positions, slightly shaken. In 14 steps F fell by 0.30 eV, E0 ended at −2225.9889 eV, and the largest force ended at 0.073 eV/Å. The cell's moment is 0.00 μB, against 0.00 without the defect. The relaxation and the second sampling of k took 58 min of wall time on 60 CPU cores.

Its atoms are Sc 1 to 8, Br 9 to 96, Ag 97, Sn 98 to 104, Gd 105 to 112 and Ho 113 to 120. These are the relaxed atoms nearest to the defect, and any others that moved far, with the moments that VASP found in their spheres.

| Atom | From the defect (Å) | Offset x, y, z (Å) | Moved (Å) | Moment (μB) |
|---|---|---|---|---|
| Ag97 (the defect's) | 0.00 | 0.00 0.00 0.00 | 0.16 | 0.00 |
| Br19 | 2.75 | −2.28 −1.38 0.67 | 0.10 | −0.02 |
| Br52 | 2.76 | −1.00 2.51 0.56 | 0.12 | 0.02 |
| Br18 | 2.90 | −1.01 0.30 −2.70 | 0.17 | −0.02 |
| Br14 | 2.98 | 1.17 −2.36 −1.39 | 0.12 | −0.03 |
| Br47 | 3.05 | 2.38 1.40 −1.30 | 0.15 | 0.01 |
| Br11 | 3.35 | 1.07 −2.38 2.10 | 0.14 | −0.01 |
| Br44 | 3.51 | 2.28 1.54 2.17 | 0.10 | 0.01 |
| Gd106 | 3.76 | −0.82 −3.67 0.19 | 0.19 | 6.82 |
| Br38 | 3.97 | −0.99 0.53 3.81 | 0.11 | 0.00 |
| Gd108 | 3.97 | 1.46 3.68 0.25 | 0.15 | −6.82 |
| Sn100 | 4.43 | 1.29 1.73 −3.87 | 0.13 | 0.00 |
| Gd105 | 4.56 | −0.06 −1.99 −4.10 | 0.03 | 6.82 |
| Br73 | 4.67 | −2.07 −3.35 −2.52 | 0.04 | −0.02 |

VASP's levels round the last filled one were these, in eV.

```
 spin component 1
 k-point     1 :       0.2300    0.2700   -0.2080
  band No.  band energies     occupation
    510       0.5998      1.00000
    511       0.7005      1.00000
    512       0.7319      1.00000
    513       0.7649      1.00000
    514       0.9174      1.00000
    515       1.0483      1.00000
    516       2.9225      0.00000
    517       2.9745      0.00000
    518       3.0722      0.00000
    519       3.0925      0.00000
    520       3.1092      0.00000
    521       3.1662      0.00000
 spin component 2
 k-point     1 :       0.2300    0.2700   -0.2080
  band No.  band energies     occupation
    510       0.6026      1.00000
    511       0.6968      1.00000
    512       0.7324      1.00000
    513       0.7641      1.00000
    514       0.9176      1.00000
    515       1.0431      1.00000
    516       2.9225      0.00000
    517       2.9744      0.00000
    518       3.0723      0.00000
    519       3.0925      0.00000
    520       3.1109      0.00000
    521       3.1655      0.00000
```

The mean potential at the atoms differs from the perfect cell's so that +0.031 eV is added to each, and the perfect cell's highest filled level, 0.821 eV, is taken away. The shares are from VASP's projections on the atoms.

| Spin | Band | Level (eV) | Filling | Atoms spanned | Largest shares |
|---|---|---|---|---|---|
| up | 514 | 0.13 | 1.00 | 10.1 | Sn100 22%, Br18 14%, Br46 11% |
| up | 515 | 0.26 | 1.00 | 3.8 | Ag97 46%, Br19 15%, Br52 13% |
| up | 516 | 2.13 | 0.00 | 9.5 | Sc5 19%, Sc6 17%, Sc1 9% |
| down | 514 | 0.13 | 1.00 | 10 | Sn100 22%, Br18 13%, Br46 11% |
| down | 515 | 0.25 | 1.00 | 3.8 | Ag97 46%, Br19 15%, Br52 14% |
| down | 516 | 2.13 | 0.00 | 9.5 | Sc5 19%, Sc6 17%, Sc1 9% |

VASP's potentials at the atoms were these, in eV.

```
       1 -55.0405       2 -54.9269       3 -55.0364       4 -54.9181       5 -55.0888
       6 -55.0529       7 -55.0619       8 -55.0400       9 -68.5272      10 -68.8598
      11 -68.4186      12 -68.7453      13 -68.1906      14 -68.1113      15 -68.7583
      16 -68.8494      17 -68.5554      18 -68.0916      19 -67.7438      20 -68.7050
      21 -68.8446      22 -68.5095      23 -68.6640      24 -68.2357      25 -68.5620
      26 -68.8955      27 -68.7505      28 -68.6189      29 -68.4825      30 -68.2115
      31 -68.5854      32 -68.7964      33 -68.6698      34 -68.8181      35 -68.2702
      36 -68.4272      37 -68.8325      38 -68.6665      39 -68.6564      40 -68.6304
      41 -68.2529      42 -68.5425      43 -68.7151      44 -68.4901      45 -68.8361
      46 -68.0380      47 -68.3727      48 -68.8034      49 -68.9006      50 -68.5371
      51 -68.4110      52 -67.7738      53 -68.6597      54 -68.8253      55 -68.5964
      56 -68.8352      57 -68.2668      58 -68.4727      59 -68.8345      60 -68.8229
      61 -68.6586      62 -68.6347      63 -68.2749      64 -68.6546      65 -68.8001
      66 -68.5862      67 -68.7231      68 -68.2876      69 -68.6130      70 -68.9731
      71 -68.8304      72 -68.6739      73 -68.4204      74 -68.2087      75 -68.5873
      76 -68.8263      77 -68.6211      78 -68.8390      79 -68.2800      80 -68.4199
      81 -68.8779      82 -68.8435      83 -68.6459      84 -68.6189      85 -68.2239
      86 -68.5989      87 -68.7308      88 -68.6423      89 -68.7877      90 -68.2788
      91 -68.6068      92 -68.8259      93 -68.9537      94 -68.6463      95 -68.4858
      96 -68.2480      97 -80.2961      98-110.7920      99-110.8210     100-110.6305
     101-110.8357     102-110.8441     103-110.8142     104-110.8397     105 -51.4947
     106 -51.4582     107 -51.6200     108 -51.5206     109 -51.6821     110 -51.6570
     111 -51.6605     112 -51.6695     113 -40.3092     114 -40.3843     115 -40.3806
     116 -40.4301     117 -40.4485     118 -40.4425     119 -40.4490     120 -40.4324
```

The point-charge model gives +0.133 eV for the images. Beyond 6.74 Å the 75 far atoms' potentials differ from the model's by +0.033 V, with a scatter of 0.021 V. So E_corr = 0.133 − (−1)(0.033) = +0.166 eV.

E_defect − E_perfect = −2225.9889 − (−2232.2350) = 6.246 eV.

With the second sampling of k the same atoms gave this.

```
   1 F= -.22259729E+04 E0= -.22259729E+04  d E =-.346537E-12  mag=     0.0000
```

There the difference is −2225.9729 − (−2232.2211) = 6.248 eV. The error bar is √(0.002² + 0.021² + 0.010²), which is rounded to 0.02 eV.

Against the pure elements, with E_F = 0, E_f = 6.246 + (0.166) + (−24.338) − (−21.035) + (−1)(0.943) = 2.17 ± 0.02 eV. It becomes 2.17 + (−1.24) − (−0.27) = 1.19 eV when Br-rich and 2.17 + (0.02) − (0.00) = 2.19 eV when Br-poor.

##### Its transition levels

Its lowest states cross where E_F = (1.86 − (1.86))/1 = 0.00 eV, from +1 to 0 and E_F = (2.17 − (1.86))/1 = 0.30 eV, from 0 to −1.

#### The Cd-on-Ho substitute, on site Ho2

##### Charge 0

VASP printed this energy after each step of the relaxation, in eV, and then these last iterations.

```
   1 F= -.22130478E+04 E0= -.22130404E+04  d E =-.147549E-01  mag=     0.1735
   1 F= -.22136331E+04 E0= -.22136295E+04  d E =-.221363E+04  mag=    -0.9852
   2 F= -.22136661E+04 E0= -.22136613E+04  d E =-.221367E+04  mag=    -0.9971
   3 F= -.22137134E+04 E0= -.22137095E+04  d E =-.221371E+04  mag=    -1.0011
   4 F= -.22137303E+04 E0= -.22137276E+04  d E =-.221373E+04  mag=    -1.0029
   5 F= -.22137316E+04 E0= -.22137295E+04  d E =-.221373E+04  mag=    -0.9963
   6 F= -.22137366E+04 E0= -.22137342E+04  d E =-.221374E+04  mag=    -1.0024
   7 F= -.22137392E+04 E0= -.22137369E+04  d E =-.221374E+04  mag=    -1.0032
   8 F= -.22137371E+04 E0= -.22137351E+04  d E =-.221374E+04  mag=    -1.0013
   9 F= -.22137368E+04 E0= -.22137348E+04  d E =-.221374E+04  mag=    -1.0015
  10 F= -.22137369E+04 E0= -.22137347E+04  d E =-.221374E+04  mag=    -1.0022
  11 F= -.22137318E+04 E0= -.22137299E+04  d E =-.221373E+04  mag=    -1.0009
  12 F= -.22137387E+04 E0= -.22137371E+04  d E =-.221374E+04  mag=    -0.9996
  13 F= -.22137395E+04 E0= -.22137383E+04  d E =-.221374E+04  mag=    -0.9999
   1 F= -.22137398E+04 E0= -.22137386E+04  d E =-.241577E-02  mag=    -0.9998

       N       E                     dE             d eps       ncg     rms          rms(c)
DAV:   1    -0.221373977430E+04   -0.22137E+04   -0.12147E-03  1500   0.169E-01    0.790E-02
DAV:   2    -0.221373973175E+04    0.42551E-04   -0.45054E-04  1455   0.138E-01    0.418E-02
DAV:   3    -0.221373973156E+04    0.19251E-06   -0.44072E-04  1395   0.131E-01    0.395E-02
DAV:   4    -0.221373975841E+04   -0.26856E-04   -0.14669E-04  1290   0.985E-02
   1 F= -.22137398E+04 E0= -.22137386E+04  d E =-.241577E-02  mag=    -0.9998

  free  energy   TOTEN  =     -2213.73975841 eV
  energy  without entropy=    -2213.73734265  energy(sigma->0) =    -2213.73855053
```

It started from PET-OMat's structure, with the bonds round one or two ions bent to hold the extra charge, slightly shaken. In 15 steps F fell by 0.69 eV, E0 ended at −2213.7386 eV, and the largest force ended at 0.074 eV/Å. The cell's moment is −1.00 μB, against 0.00 without the defect. The relaxation and the second sampling of k took 100 min of wall time on 60 CPU cores.

Its atoms are Sc 1 to 8, Br 9 to 96, Cd 97, Sn 98 to 105, Gd 106 to 113 and Ho 114 to 120. These are the relaxed atoms nearest to the defect, and any others that moved far, with the moments that VASP found in their spheres.

| Atom | From the defect (Å) | Offset x, y, z (Å) | Moved (Å) | Moment (μB) |
|---|---|---|---|---|
| Cd97 (the defect's) | 0.00 | 0.00 0.00 0.00 | 0.07 | 0.00 |
| Br22 | 2.76 | 1.11 −0.20 −2.51 | 0.09 | −0.04 |
| Br23 | 2.78 | 2.22 1.42 0.89 | 0.03 | 0.00 |
| Br34 | 2.80 | 0.97 −2.52 0.73 | 0.03 | 0.00 |
| Br60 | 2.80 | −2.22 −1.50 −0.83 | 0.03 | 0.00 |
| Br27 | 2.81 | −1.10 2.47 −0.77 | 0.07 | 0.00 |
| Br28 | 2.84 | −1.13 0.35 2.58 | 0.03 | 0.00 |
| Sc7 | 3.95 | −1.19 −3.76 0.02 | 0.12 | 0.00 |
| Ho114 | 3.97 | 1.16 3.80 0.08 | 0.10 | 0.00 |
| Br74 | 4.69 | −2.21 0.77 −4.06 | 0.05 | −0.06 |
| Gd107 | 4.72 | 0.34 1.99 −4.27 | 0.08 | 6.83 |
| Br11 | 4.76 | 2.22 3.41 −2.47 | 0.07 | −0.04 |
| Br83 | 4.80 | −2.36 −3.44 2.39 | 0.03 | 0.00 |
| Br67 | 4.83 | −4.53 1.43 0.90 | 0.02 | 0.00 |

VASP's levels round the last filled one were these, in eV.

```
 spin component 1
 k-point     1 :       0.2300    0.2700   -0.2080
  band No.  band energies     occupation
    512       0.4277      1.00000
    513       0.4774      1.00000
    514       0.5641      1.00000
    515       0.6940      1.00000
    516       0.7237      1.00000
    517       0.7624      0.96060
    518       0.8121      0.03950
    519       3.0449      0.00000
    520       3.1436      0.00000
    521       3.1846      0.00000
    522       3.2075      0.00000
    523       3.2772      0.00000
 spin component 2
 k-point     1 :       0.2300    0.2700   -0.2080
  band No.  band energies     occupation
    513       0.4209      1.00000
    514       0.5132      1.00000
    515       0.6312      1.00000
    516       0.6727      1.00000
    517       0.6992      1.00000
    518       0.7345      0.99990
    519       3.0451      0.00000
    520       3.1432      0.00000
    521       3.1848      0.00000
    522       3.2089      0.00000
    523       3.2766      0.00000
    524       3.2938      0.00000
```

The mean potential at the atoms differs from the perfect cell's so that +0.038 eV is added to each, and the perfect cell's highest filled level, 0.821 eV, is taken away. The shares are from VASP's projections on the atoms.

| Spin | Band | Level (eV) | Filling | Atoms spanned | Largest shares |
|---|---|---|---|---|---|
| up | 517 | −0.02 | 0.96 | 19.5 | Sn99 14%, Sn105 9%, Br35 6% |
| up | 518 | 0.03 | 0.04 | 16.7 | Sn98 16%, Sn104 10%, Br52 7% |
| down | 518 | −0.05 | 1.00 | 15.8 | Sn99 14%, Sn105 13%, Br35 7% |
| down | 519 | 2.26 | 0.00 | 5.2 | Sc5 29%, Sc6 28%, Sc2 13% |

The orbital that holds the hole, or part of it, spans 16.7 atoms and lies near the valence band's edge, so the hole has gone to the band. From this start the defect doesn't localise that carrier, so this isn't counted as a charge state of its own. The carrier is taken as free, which leaves out any weaker binding.

##### Charge −1

VASP printed this energy after each step of the relaxation, in eV, and then these last iterations.

```
   1 F= -.22127324E+04 E0= -.22127324E+04  d E =-.103704E-18  mag=     0.0000
   1 F= -.22129086E+04 E0= -.22129086E+04  d E =-.221291E+04  mag=     0.0000
   2 F= -.22129369E+04 E0= -.22129369E+04  d E =-.221294E+04  mag=     0.0000
   3 F= -.22129461E+04 E0= -.22129461E+04  d E =-.221295E+04  mag=     0.0000
   4 F= -.22129481E+04 E0= -.22129481E+04  d E =-.221295E+04  mag=     0.0000
   5 F= -.22129510E+04 E0= -.22129510E+04  d E =-.221295E+04  mag=     0.0000
   6 F= -.22129494E+04 E0= -.22129494E+04  d E =-.221295E+04  mag=     0.0000
   7 F= -.22129512E+04 E0= -.22129512E+04  d E =-.221295E+04  mag=     0.0000
   8 F= -.22129511E+04 E0= -.22129511E+04  d E =-.221295E+04  mag=     0.0000
   9 F= -.22129516E+04 E0= -.22129516E+04  d E =-.221295E+04  mag=     0.0000
  10 F= -.22129508E+04 E0= -.22129508E+04  d E =-.221295E+04  mag=     0.0000
  11 F= -.22129496E+04 E0= -.22129496E+04  d E =-.221295E+04  mag=     0.0000
  12 F= -.22129460E+04 E0= -.22129460E+04  d E =-.221295E+04  mag=     0.0000
   1 F= -.22129462E+04 E0= -.22129462E+04  d E =-.530651E-55  mag=     0.0000

       N       E                     dE             d eps       ncg     rms          rms(c)
DAV:   1    -0.221294614711E+04   -0.22129E+04   -0.41946E-04  1470   0.168E-01    0.307E-02
DAV:   2    -0.221294617214E+04   -0.25030E-04   -0.28027E-04  1380   0.114E-01    0.203E-02
DAV:   3    -0.221294618428E+04   -0.12140E-04   -0.14137E-04  1305   0.117E-01    0.165E-02
DAV:   4    -0.221294619203E+04   -0.77585E-05   -0.95707E-05  1260   0.821E-02
   1 F= -.22129462E+04 E0= -.22129462E+04  d E =-.530651E-55  mag=     0.0000

  free  energy   TOTEN  =     -2212.94619203 eV
  energy  without entropy=    -2212.94619203  energy(sigma->0) =    -2212.94619203
```

At this charge every ion could keep its nominal one. It started from the perfect crystal's positions, slightly shaken. In 14 steps F fell by 0.21 eV, E0 ended at −2212.9462 eV, and the largest force ended at 0.131 eV/Å. The cell's moment is 0.00 μB, against 0.00 without the defect. The relaxation and the second sampling of k took 61 min of wall time on 60 CPU cores.

Its atoms are Sc 1 to 8, Br 9 to 96, Cd 97, Sn 98 to 105, Gd 106 to 113 and Ho 114 to 120. These are the relaxed atoms nearest to the defect, and any others that moved far, with the moments that VASP found in their spheres.

| Atom | From the defect (Å) | Offset x, y, z (Å) | Moved (Å) | Moment (μB) |
|---|---|---|---|---|
| Cd97 (the defect's) | 0.00 | 0.00 0.00 0.00 | 0.07 | 0.00 |
| Br22 | 2.74 | 1.14 −0.16 −2.48 | 0.05 | −0.01 |
| Br23 | 2.79 | 2.22 1.42 0.92 | 0.02 | 0.00 |
| Br34 | 2.80 | 0.95 −2.53 0.73 | 0.01 | 0.00 |
| Br27 | 2.81 | −1.09 2.47 −0.75 | 0.06 | 0.00 |
| Br60 | 2.81 | −2.22 −1.51 −0.83 | 0.03 | 0.00 |
| Br28 | 2.85 | −1.13 0.35 2.59 | 0.03 | 0.00 |
| Ho114 | 3.97 | 1.17 3.80 0.08 | 0.11 | 0.00 |
| Sc7 | 3.98 | −1.21 −3.79 0.00 | 0.08 | 0.00 |
| Br74 | 4.69 | −2.20 0.82 −4.06 | 0.03 | −0.02 |
| Br11 | 4.73 | 2.25 3.38 −2.43 | 0.02 | −0.01 |
| Gd107 | 4.74 | 0.36 2.01 −4.27 | 0.07 | 6.82 |
| Br83 | 4.78 | −2.34 −3.42 2.39 | 0.02 | 0.00 |
| Sn104 | 4.81 | −1.06 −1.76 −4.35 | 0.10 | 0.00 |

VASP's levels round the last filled one were these, in eV.

```
 spin component 1
 k-point     1 :       0.2300    0.2700   -0.2080
  band No.  band energies     occupation
    513       0.4744      1.00000
    514       0.5605      1.00000
    515       0.6965      1.00000
    516       0.7304      1.00000
    517       0.7519      1.00000
    518       0.7777      1.00000
    519       2.9774      0.00000
    520       3.0762      0.00000
    521       3.1363      0.00000
    522       3.1502      0.00000
    523       3.2209      0.00000
    524       3.2429      0.00000
 spin component 2
 k-point     1 :       0.2300    0.2700   -0.2080
  band No.  band energies     occupation
    513       0.4740      1.00000
    514       0.5606      1.00000
    515       0.6983      1.00000
    516       0.7311      1.00000
    517       0.7504      1.00000
    518       0.7765      1.00000
    519       2.9776      0.00000
    520       3.0761      0.00000
    521       3.1372      0.00000
    522       3.1527      0.00000
    523       3.2209      0.00000
    524       3.2404      0.00000
```

The mean potential at the atoms differs from the perfect cell's so that +0.020 eV is added to each, and the perfect cell's highest filled level, 0.821 eV, is taken away. The shares are from VASP's projections on the atoms.

| Spin | Band | Level (eV) | Filling | Atoms spanned | Largest shares |
|---|---|---|---|---|---|
| up | 518 | −0.02 | 1.00 | 25.9 | Sn99 9%, Sn104 8%, Sn98 7% |
| up | 519 | 2.18 | 0.00 | 4.3 | Sc5 34%, Sc6 32%, Sc2 8% |
| down | 518 | −0.03 | 1.00 | 26.3 | Sn99 9%, Sn104 8%, Sn98 6% |
| down | 519 | 2.18 | 0.00 | 4.3 | Sc5 34%, Sc6 32%, Sc2 8% |

VASP's potentials at the atoms were these, in eV.

```
       1 -54.8240       2 -54.9573       3 -55.0230       4 -54.9529       5 -55.0509
       6 -55.0367       7 -54.7747       8 -54.9623       9 -68.6001      10 -68.7846
      11 -68.5135      12 -68.6482      13 -68.2795      14 -68.4292      15 -68.7822
      16 -68.7952      17 -68.5307      18 -68.6176      19 -68.2761      20 -68.6882
      21 -68.8298      22 -68.2466      23 -68.2080      24 -68.2376      25 -68.5735
      26 -68.8219      27 -68.3426      28 -68.1416      29 -68.5099      30 -68.3053
      31 -68.5969      32 -68.7864      33 -68.5772      34 -68.2950      35 -68.2433
      36 -68.3965      37 -68.7144      38 -68.6533      39 -68.6200      40 -68.6619
      41 -68.3000      42 -68.6029      43 -68.6809      44 -68.6299      45 -68.6522
      46 -68.2967      47 -68.6201      48 -68.8025      49 -68.8604      50 -68.5950
      51 -68.4769      52 -68.2512      53 -68.6660      54 -68.7030      55 -68.6237
      56 -68.7797      57 -68.2947      58 -68.4992      59 -68.8148      60 -68.3516
      61 -68.6437      62 -68.6498      63 -68.3256      64 -68.5009      65 -68.7218
      66 -68.5983      67 -68.6503      68 -68.3209      69 -68.6597      70 -68.9324
      71 -68.7897      72 -68.6369      73 -68.4284      74 -68.2707      75 -68.5257
      76 -68.8182      77 -68.6844      78 -68.7921      79 -68.3162      80 -68.4989
      81 -68.8300      82 -68.7871      83 -68.4853      84 -68.5068      85 -68.2112
      86 -68.5942      87 -68.6636      88 -68.6395      89 -68.7499      90 -68.3050
      91 -68.6460      92 -68.7717      93 -68.7638      94 -68.5980      95 -68.4721
      96 -68.2999      97 -45.2358      98-110.8233      99-110.7841     100-110.8675
     101-110.8484     102-110.8785     103-110.8731     104-110.8078     105-110.8524
     106 -51.6341     107 -51.5806     108 -51.6949     109 -51.6732     110 -51.7015
     111 -51.7072     112 -51.6402     113 -51.6424     114 -40.1608     115 -40.4050
     116 -40.4086     117 -40.4235     118 -40.4125     119 -40.4089     120 -40.3269
```

The point-charge model gives +0.133 eV for the images. Beyond 6.74 Å the 73 far atoms' potentials differ from the model's by +0.024 V, with a scatter of 0.029 V. So E_corr = 0.133 − (−1)(0.024) = +0.157 eV.

E_defect − E_perfect = −2212.9462 − (−2232.2350) = 19.289 eV.

With the second sampling of k the same atoms gave this.

```
   1 F= -.22129345E+04 E0= -.22129345E+04  d E =-.123614E-31  mag=     0.0001
```

There the difference is −2212.9345 − (−2232.2211) = 19.287 eV. The error bar is √(0.002² + 0.029² + 0.011²), which is rounded to 0.03 eV.

Against the pure elements, with E_F = 0, E_f = 19.289 + (0.157) + (−32.634) − (−19.718) + (−1)(0.943) = 5.59 ± 0.03 eV. It becomes 5.59 + (−6.64) − (−1.94) = 0.89 eV when Br-rich and 5.59 + (−4.74) − (−0.67) = 1.53 eV when Br-poor.

##### Its transition levels

Only charge −1 counts as a state of its own, so no level is found.

#### The H interstitial, from void 1

##### Charge +1, started as a proton on Br

VASP printed this energy after each step of the relaxation, in eV, and then these last iterations.

```
   1 F= -.22349412E+04 E0= -.22349412E+04  d E =-.161687E-12  mag=     0.0000
   1 F= -.22356780E+04 E0= -.22356780E+04  d E =-.223568E+04  mag=    -0.0000
   2 F= -.22357621E+04 E0= -.22357621E+04  d E =-.223576E+04  mag=     0.0000
   3 F= -.22359021E+04 E0= -.22359021E+04  d E =-.223590E+04  mag=     0.0000
   4 F= -.22359954E+04 E0= -.22359954E+04  d E =-.223600E+04  mag=    -0.0000
   5 F= -.22360324E+04 E0= -.22360324E+04  d E =-.223603E+04  mag=     0.0000
   6 F= -.22360798E+04 E0= -.22360798E+04  d E =-.223608E+04  mag=     0.0000
   7 F= -.22361212E+04 E0= -.22361212E+04  d E =-.223612E+04  mag=     0.0000
   8 F= -.22361786E+04 E0= -.22361786E+04  d E =-.223618E+04  mag=     0.0000
   9 F= -.22362181E+04 E0= -.22362181E+04  d E =-.223622E+04  mag=     0.0000
  10 F= -.22362591E+04 E0= -.22362591E+04  d E =-.223626E+04  mag=     0.0000
  11 F= -.22362818E+04 E0= -.22362818E+04  d E =-.223628E+04  mag=     0.0000
  12 F= -.22363014E+04 E0= -.22363014E+04  d E =-.223630E+04  mag=     0.0000
  13 F= -.22363152E+04 E0= -.22363152E+04  d E =-.223632E+04  mag=     0.0000
  14 F= -.22363335E+04 E0= -.22363335E+04  d E =-.223633E+04  mag=     0.0000
  15 F= -.22363390E+04 E0= -.22363390E+04  d E =-.223634E+04  mag=     0.0000
  16 F= -.22363491E+04 E0= -.22363491E+04  d E =-.223635E+04  mag=     0.0000
  17 F= -.22363533E+04 E0= -.22363533E+04  d E =-.223635E+04  mag=     0.0000
  18 F= -.22363591E+04 E0= -.22363591E+04  d E =-.223636E+04  mag=     0.0000
  19 F= -.22363607E+04 E0= -.22363607E+04  d E =-.223636E+04  mag=     0.0000
  20 F= -.22363614E+04 E0= -.22363614E+04  d E =-.223636E+04  mag=     0.0000
  21 F= -.22363625E+04 E0= -.22363625E+04  d E =-.223636E+04  mag=     0.0000
  22 F= -.22363626E+04 E0= -.22363626E+04  d E =-.223636E+04  mag=     0.0000
  23 F= -.22363617E+04 E0= -.22363617E+04  d E =-.223636E+04  mag=     0.0000
  24 F= -.22363623E+04 E0= -.22363623E+04  d E =-.223636E+04  mag=     0.0000
  25 F= -.22363599E+04 E0= -.22363599E+04  d E =-.223636E+04  mag=     0.0000
   1 F= -.22363617E+04 E0= -.22363617E+04  d E =-.254882E-13  mag=     0.0000

       N       E                     dE             d eps       ncg     rms          rms(c)
...
DAV:   8    -0.223636500906E+04    0.28218E-02   -0.11060E-02  4050   0.444E-01    0.997E-01
DAV:   9    -0.223636335276E+04    0.16563E-02   -0.67333E-03  3750   0.355E-01    0.525E-01
DAV:  10    -0.223636269486E+04    0.65790E-03   -0.26470E-03  2535   0.265E-01    0.615E-01
DAV:  11    -0.223636240735E+04    0.28751E-03   -0.84095E-04  1590   0.219E-01    0.394E-01
DAV:  12    -0.223636189716E+04    0.51019E-03   -0.15701E-03  1710   0.207E-01    0.234E-01
DAV:  13    -0.223636174359E+04    0.15357E-03   -0.14812E-03  1620   0.223E-01
   1 F= -.22363617E+04 E0= -.22363617E+04  d E =-.254882E-13  mag=     0.0000

  free  energy   TOTEN  =     -2236.36174359 eV
  energy  without entropy=    -2236.36174359  energy(sigma->0) =    -2236.36174359
```

At this charge every ion could keep its nominal one. It started from the perfect crystal's positions. In 27 steps F fell by 1.42 eV, E0 ended at −2236.3617 eV, and the largest force ended at 0.072 eV/Å. The cell's moment is 0.00 μB, against 0.00 without the defect. The relaxation and the second sampling of k took 169 min of wall time on 60 CPU cores.

Its atoms are H 1, Sc 2 to 9, Br 10 to 97, Sn 98 to 105, Gd 106 to 113 and Ho 114 to 121. These are the relaxed atoms nearest to the defect, and any others that moved far, with the moments that VASP found in their spheres.

| Atom | From the defect (Å) | Offset x, y, z (Å) | Moved (Å) | Moment (μB) |
|---|---|---|---|---|
| H1 (the defect's) | 0.00 | 0.00 0.00 0.00 |  | 0.00 |
| Br84 | 1.50 | −1.29 0.41 −0.65 | 0.34 | 0.00 |
| Br44 | 2.10 | 1.84 −0.59 0.83 | 0.04 | 0.00 |
| Br46 | 3.35 | 0.55 −2.28 −2.39 | 0.08 | 0.00 |
| Br35 | 3.36 | 1.77 1.36 −2.50 | 0.05 | 0.00 |
| Br93 | 3.37 | −1.61 −1.57 2.51 | 0.09 | 0.00 |
| Sc8 | 3.44 | −0.31 0.00 −3.42 | 0.28 | 0.00 |
| Br38 | 3.50 | −0.48 2.31 2.59 | 0.05 | 0.00 |
| Ho121 | 3.52 | −2.78 0.90 1.96 | 0.30 | 0.00 |
| Br29 | 4.24 | −0.33 4.18 −0.61 | 0.08 | 0.00 |
| Br95 | 4.38 | −2.66 −3.39 −0.79 | 0.11 | 0.00 |
| Ho117 | 4.57 | 4.15 0.88 1.70 | 0.07 | 0.00 |
| Ho116 | 4.58 | 2.89 −3.13 1.69 | 0.06 | 0.00 |
| Br11 | 4.69 | 3.10 3.36 1.03 | 0.01 | 0.00 |

VASP's levels round the last filled one were these, in eV.

```
 spin component 1
 k-point     1 :       0.2300    0.2700   -0.2080
  band No.  band energies     occupation
    511       0.5885      1.00000
    512       0.6848      1.00000
    513       0.8255      1.00000
    514       0.8622      1.00000
    515       0.8692      1.00000
    516       0.8926      1.00000
    517       2.9816      0.00000
    518       3.0354      0.00000
    519       3.1283      0.00000
    520       3.1593      0.00000
    521       3.1725      0.00000
    522       3.2291      0.00000
 spin component 2
 k-point     1 :       0.2300    0.2700   -0.2080
  band No.  band energies     occupation
    511       0.5892      1.00000
    512       0.6846      1.00000
    513       0.8240      1.00000
    514       0.8623      1.00000
    515       0.8689      1.00000
    516       0.8927      1.00000
    517       2.9816      0.00000
    518       3.0352      0.00000
    519       3.1282      0.00000
    520       3.1549      0.00000
    521       3.1691      0.00000
    522       3.2312      0.00000
```

The mean potential at the atoms differs from the perfect cell's so that −0.002 eV is added to each, and the perfect cell's highest filled level, 0.821 eV, is taken away. The shares are from VASP's projections on the atoms.

| Spin | Band | Level (eV) | Filling | Atoms spanned | Largest shares |
|---|---|---|---|---|---|
| up | 516 | 0.07 | 1.00 | 27.4 | Sn100 9%, Sn103 6%, Sn101 6% |
| up | 517 | 2.16 | 0.00 | 9.4 | Sc2 19%, Sc3 17%, Sc8 12% |
| down | 516 | 0.07 | 1.00 | 27.1 | Sn100 9%, Sn103 7%, Sn101 6% |
| down | 517 | 2.16 | 0.00 | 9.4 | Sc2 18%, Sc3 17%, Sc8 12% |

VASP's potentials at the atoms were these, in eV.

```
       1 -40.2130       2 -55.0183       3 -54.9570       4 -54.9396       5 -54.9092
       6 -54.9461       7 -54.9238       8 -55.0344       9 -54.9891      10 -68.5351
      11 -68.7269      12 -68.4776      13 -68.6794      14 -68.1249      15 -68.3378
      16 -68.7913      17 -68.6983      18 -68.5103      19 -68.4881      20 -68.1547
      21 -68.5372      22 -68.7357      23 -68.4841      24 -68.5983      25 -68.1954
      26 -68.5810      27 -68.8662      28 -68.7086      29 -68.5860      30 -68.3352
      31 -68.1267      32 -68.4592      33 -68.7439      34 -68.8809      35 -68.8567
      36 -68.1786      37 -68.3980      38 -68.8332      39 -68.6729      40 -68.5117
      41 -68.4842      42 -68.1349      43 -68.4796      44 -69.0514      45 -68.5092
      46 -68.8554      47 -68.1402      48 -68.4918      49 -68.7327      50 -68.8224
      51 -68.5085      52 -68.3287      53 -68.1378      54 -68.5230      55 -68.8355
      56 -68.4553      57 -68.7169      58 -68.1745      59 -68.3290      60 -68.7116
      61 -68.8751      62 -68.4886      63 -68.4925      64 -68.1551      65 -68.5933
      66 -68.7646      67 -68.4289      68 -68.5713      69 -68.1273      70 -68.4915
      71 -68.8120      72 -68.6641      73 -68.4931      74 -68.3902      75 -68.2034
      76 -68.7588      77 -68.7191      78 -68.5380      79 -68.7060      80 -68.1338
      81 -68.3248      82 -68.7752      83 -68.7226      84 -70.3664      85 -68.5472
      86 -68.1779      87 -68.5043      88 -68.7467      89 -68.5602      90 -68.6843
      91 -68.1603      92 -68.5023      93 -68.8433      94 -68.9640      95 -68.5701
      96 -68.3975      97 -68.1337      98-110.6863      99-110.7131     100-110.6680
     101-110.6774     102-110.6798     103-110.6690     104-110.7032     105-110.7077
     106 -51.5591     107 -51.5646     108 -51.5234     109 -51.5363     110 -51.5334
     111 -51.5255     112 -51.5899     113 -51.5685     114 -40.3145     115 -40.3720
     116 -40.4141     117 -40.3895     118 -40.3032     119 -40.2772     120 -40.3887
     121 -40.4509
```

The point-charge model gives +0.133 eV for the images. Beyond 6.74 Å the 85 far atoms' potentials differ from the model's by −0.010 V, with a scatter of 0.026 V. So E_corr = 0.133 − (+1)(−0.010) = +0.143 eV.

E_defect − E_perfect = −2236.3617 − (−2232.2350) = −4.127 eV.

With the second sampling of k the same atoms gave this.

```
   1 F= -.22363503E+04 E0= -.22363503E+04  d E =-.767765E-45  mag=    -0.0000
```

There the difference is −2236.3503 − (−2232.2211) = −4.129 eV. The error bar is √(0.003² + 0.026² + 0.007²), which is rounded to 0.03 eV.

Against the pure elements, with E_F = 0, E_f = −4.127 + (0.143) − (−3.410) + (+1)(0.943) = 0.37 ± 0.03 eV. It becomes 0.37 − (0.00) = 0.37 eV when Br-rich and 0.37 − (0.00) = 0.37 eV when Br-poor.

##### Charge +1, another start

VASP printed this energy after each step of the relaxation, in eV, and then these last iterations.

```
   1 F= -.22341476E+04 E0= -.22341409E+04  d E =-.132421E-01  mag=     0.0007
   1 F= -.22341941E+04 E0= -.22341885E+04  d E =-.223419E+04  mag=    -0.0000
   2 F= -.22342105E+04 E0= -.22342047E+04  d E =-.223421E+04  mag=    -0.0000
   3 F= -.22342112E+04 E0= -.22342054E+04  d E =-.223421E+04  mag=     0.0000
   4 F= -.22342146E+04 E0= -.22342088E+04  d E =-.223421E+04  mag=     0.0000
   5 F= -.22342150E+04 E0= -.22342092E+04  d E =-.223421E+04  mag=     0.0000
   6 F= -.22342164E+04 E0= -.22342106E+04  d E =-.223422E+04  mag=     0.0000
   7 F= -.22342170E+04 E0= -.22342112E+04  d E =-.223422E+04  mag=     0.0000
   8 F= -.22342172E+04 E0= -.22342114E+04  d E =-.223422E+04  mag=     0.0000
   9 F= -.22342155E+04 E0= -.22342097E+04  d E =-.223422E+04  mag=     0.0000
  10 F= -.22342177E+04 E0= -.22342119E+04  d E =-.223422E+04  mag=     0.0000
  11 F= -.22342164E+04 E0= -.22342106E+04  d E =-.223422E+04  mag=     0.0000
  12 F= -.22342193E+04 E0= -.22342135E+04  d E =-.223422E+04  mag=     0.0000
   1 F= -.22342181E+04 E0= -.22342123E+04  d E =-.114767E-01  mag=    -0.0000

       N       E                     dE             d eps       ncg     rms          rms(c)
...
DAV:  10    -0.223422115838E+04    0.10709E-02   -0.11626E-02  3810   0.347E-01    0.665E-01
DAV:  11    -0.223422025986E+04    0.89852E-03   -0.43798E-03  3180   0.253E-01    0.554E-01
DAV:  12    -0.223421954251E+04    0.71734E-03   -0.14105E-03  1830   0.198E-01    0.428E-01
DAV:  13    -0.223421887255E+04    0.66996E-03   -0.96860E-04  1470   0.199E-01    0.289E-01
DAV:  14    -0.223421822066E+04    0.65189E-03   -0.44838E-03  2610   0.232E-01    0.144E-01
DAV:  15    -0.223421807362E+04    0.14704E-03   -0.63273E-04  1275   0.211E-01
   1 F= -.22342181E+04 E0= -.22342123E+04  d E =-.114767E-01  mag=    -0.0000

  free  energy   TOTEN  =     -2234.21807362 eV
  energy  without entropy=    -2234.20659696  energy(sigma->0) =    -2234.21233529
```

It started from PET-OMat's structure, slightly shaken. In 14 steps F fell by 0.07 eV, E0 ended at −2234.2123 eV, and the largest force ended at 0.102 eV/Å. The cell's moment is 0.00 μB, against 0.00 without the defect. The relaxation and the second sampling of k took 54 min of wall time on 60 CPU cores.

Its atoms are H 1, Sc 2 to 9, Br 10 to 97, Sn 98 to 105, Gd 106 to 113 and Ho 114 to 121. These are the relaxed atoms nearest to the defect, and any others that moved far, with the moments that VASP found in their spheres.

| Atom | From the defect (Å) | Offset x, y, z (Å) | Moved (Å) | Moment (μB) |
|---|---|---|---|---|
| H1 (the defect's) | 0.00 | 0.00 0.00 0.00 |  | 0.36 |
| Br44 | 2.80 | 0.92 −2.54 0.73 | 0.05 | 0.02 |
| Br11 | 2.80 | 2.17 1.50 0.92 | 0.04 | 0.01 |
| Br35 | 2.84 | 0.79 −0.51 −2.68 | 0.05 | 0.02 |
| Br29 | 2.85 | −1.33 2.39 −0.79 | 0.05 | 0.01 |
| Br38 | 2.86 | −1.41 0.46 2.44 | 0.02 | 0.01 |
| Br84 | 3.01 | −2.50 −1.38 −0.96 | 0.01 | 0.01 |
| Ho117 | 3.64 | 3.13 −1.05 1.55 | 0.03 | 0.00 |
| Ho115 | 3.87 | −0.21 2.02 −3.29 | 0.01 | 0.00 |
| Sc2 | 4.03 | −2.40 2.81 1.61 | 0.02 | 0.01 |
| Ho121 | 4.06 | −3.60 −1.04 1.55 | 0.02 | 0.00 |
| Sc8 | 4.07 | −1.42 −1.83 −3.34 | 0.01 | 0.01 |
| Br40 | 4.55 | 4.23 −1.38 −0.96 | 0.02 | 0.00 |
| Br32 | 4.59 | 1.97 −0.89 4.05 | 0.02 | 0.01 |

VASP's levels round the last filled one were these, in eV.

```
 spin component 1
 k-point     1 :       0.2300    0.2700   -0.2080
  band No.  band energies     occupation
    511       0.5326      1.00000
    512       0.6315      1.00000
    513       0.7174      1.00000
    514       0.7813      0.99994
    515       0.8016      0.99168
    516       0.8331      0.56501
    517       0.8375      0.44338
    518       3.0549      0.00000
    519       3.1071      0.00000
    520       3.1949      0.00000
    521       3.2124      0.00000
    522       3.2352      0.00000
 spin component 2
 k-point     1 :       0.2300    0.2700   -0.2080
  band No.  band energies     occupation
    511       0.4814      1.00000
    512       0.5760      1.00000
    513       0.7171      1.00000
    514       0.7420      1.00000
    515       0.7673      1.00000
    516       0.7726      1.00000
    517       3.0558      0.00000
    518       3.1064      0.00000
    519       3.1957      0.00000
    520       3.2138      0.00000
    521       3.2298      0.00000
    522       3.2613      0.00000
```

The mean potential at the atoms differs from the perfect cell's so that +0.013 eV is added to each, and the perfect cell's highest filled level, 0.821 eV, is taken away. The shares are from VASP's projections on the atoms.

| Spin | Band | Level (eV) | Filling | Atoms spanned | Largest shares |
|---|---|---|---|---|---|
| up | 516 | 0.02 | 0.56 | 31.2 | Sn102 8%, Sn105 8%, Sn103 5% |
| up | 517 | 0.03 | 0.44 | 26.9 | Sn101 11%, Sn99 6%, Br14 6% |
| down | 516 | −0.04 | 1.00 | 26.8 | Sn102 10%, Sn105 6%, Sn100 5% |
| down | 517 | 2.25 | 0.00 | 11.4 | Sc4 11%, Sc2 11%, Sc3 11% |

The defect, or an ion beside it, has taken one or more electrons from the host, each of which leaves a hole. The orbital that holds the hole, or part of it, spans 31.2 atoms and lies near the valence band's edge, so the hole has gone to the band. Another start for this charge left no carrier in a band, and that one counts as the defect's own state. Its cell's energy is 2.15 eV lower than this.

##### Charge 0

VASP printed this energy after each step of the relaxation, in eV, and then these last iterations.

```
   1 F= -.22331962E+04 E0= -.22331962E+04  d E =-.434864E-54  mag=     1.0000
   1 F= -.22333418E+04 E0= -.22333418E+04  d E =-.223334E+04  mag=    -1.0046
   2 F= -.22333700E+04 E0= -.22333700E+04  d E =-.223337E+04  mag=    -0.9961
   3 F= -.22333711E+04 E0= -.22333711E+04  d E =-.223337E+04  mag=    -0.9936
   4 F= -.22333722E+04 E0= -.22333722E+04  d E =-.223337E+04  mag=    -0.9988
   5 F= -.22333758E+04 E0= -.22333758E+04  d E =-.223338E+04  mag=    -0.9987
   6 F= -.22333787E+04 E0= -.22333787E+04  d E =-.223338E+04  mag=    -0.9974
   7 F= -.22333763E+04 E0= -.22333763E+04  d E =-.223338E+04  mag=    -0.9994
   8 F= -.22333793E+04 E0= -.22333793E+04  d E =-.223338E+04  mag=    -1.0023
   9 F= -.22333755E+04 E0= -.22333755E+04  d E =-.223338E+04  mag=    -1.0005
  10 F= -.22333779E+04 E0= -.22333779E+04  d E =-.223338E+04  mag=    -1.0007
  11 F= -.22333776E+04 E0= -.22333776E+04  d E =-.223338E+04  mag=    -1.0004
  12 F= -.22333788E+04 E0= -.22333788E+04  d E =-.223338E+04  mag=    -1.0006
   1 F= -.22333786E+04 E0= -.22333786E+04  d E =-.468433E-27  mag=    -1.0000

       N       E                     dE             d eps       ncg     rms          rms(c)
...
DAV:   8    -0.223338081667E+04    0.80426E-03   -0.10631E-02  4140   0.406E-01    0.925E-01
DAV:   9    -0.223338038366E+04    0.43301E-03   -0.26737E-03  2400   0.273E-01    0.697E-01
DAV:  10    -0.223337962954E+04    0.75412E-03   -0.28925E-03  3180   0.205E-01    0.537E-01
DAV:  11    -0.223337914521E+04    0.48433E-03   -0.59735E-04  1455   0.170E-01    0.418E-01
DAV:  12    -0.223337874518E+04    0.40003E-03   -0.18214E-03  1965   0.191E-01    0.219E-01
DAV:  13    -0.223337860675E+04    0.13843E-03   -0.48599E-04  1260   0.229E-01
   1 F= -.22333786E+04 E0= -.22333786E+04  d E =-.468433E-27  mag=    -1.0000

  free  energy   TOTEN  =     -2233.37860675 eV
  energy  without entropy=    -2233.37860675  energy(sigma->0) =    -2233.37860675
```

It has 1 electron more than the nominal charges would give. It started from PET-OMat's structure, with the bonds round one or two ions bent to hold the extra charge, slightly shaken. In 14 steps F fell by 0.18 eV, E0 ended at −2233.3786 eV, and the largest force ended at 0.078 eV/Å. The cell's moment is −1.00 μB, against 0.00 without the defect. The relaxation and the second sampling of k took 152 min of wall time on 60 CPU cores.

Its atoms are H 1, Sc 2 to 9, Br 10 to 97, Sn 98 to 105, Gd 106 to 113 and Ho 114 to 121. These are the relaxed atoms nearest to the defect, and any others that moved far, with the moments that VASP found in their spheres.

| Atom | From the defect (Å) | Offset x, y, z (Å) | Moved (Å) | Moment (μB) |
|---|---|---|---|---|
| H1 (the defect's) | 0.00 | 0.00 0.00 0.00 |  | −0.37 |
| Br11 | 2.79 | 2.17 1.51 0.90 | 0.05 | −0.01 |
| Br44 | 2.79 | 0.90 −2.55 0.69 | 0.06 | −0.02 |
| Br35 | 2.85 | 0.77 −0.51 −2.69 | 0.05 | −0.02 |
| Br38 | 2.86 | −1.44 0.47 2.43 | 0.04 | −0.01 |
| Br29 | 2.87 | −1.36 2.39 −0.80 | 0.06 | −0.01 |
| Br84 | 3.03 | −2.51 −1.38 −0.98 | 0.01 | −0.01 |
| Ho117 | 3.61 | 3.10 −1.05 1.53 | 0.03 | 0.00 |
| Ho115 | 3.89 | −0.24 2.02 −3.31 | 0.02 | 0.00 |
| Sc2 | 4.05 | −2.42 2.82 1.60 | 0.03 | −0.01 |
| Ho121 | 4.07 | −3.62 −1.04 1.53 | 0.01 | 0.00 |
| Sc8 | 4.10 | −1.44 −1.84 −3.37 | 0.02 | −0.01 |
| Br40 | 4.53 | 4.21 −1.38 −0.98 | 0.02 | 0.00 |
| Br32 | 4.57 | 1.95 −0.91 4.03 | 0.02 | 0.01 |

VASP's levels round the last filled one were these, in eV.

```
 spin component 1
 k-point     1 :       0.2300    0.2700   -0.2080
  band No.  band energies     occupation
    511       0.5374      1.00000
    512       0.6311      1.00000
    513       0.7770      1.00000
    514       0.8053      1.00000
    515       0.8235      1.00000
    516       0.8263      1.00000
    517       3.0089      0.00000
    518       3.0605      0.00000
    519       3.1486      0.00000
    520       3.1690      0.00000
    521       3.1974      0.00000
    522       3.2282      0.00000
 spin component 2
 k-point     1 :       0.2300    0.2700   -0.2080
  band No.  band energies     occupation
    512       0.6296      1.00000
    513       0.6699      1.00000
    514       0.7816      1.00000
    515       0.8062      1.00000
    516       0.8240      1.00000
    517       0.8269      1.00000
    518       3.0079      0.00000
    519       3.0615      0.00000
    520       3.1478      0.00000
    521       3.1678      0.00000
    522       3.2014      0.00000
    523       3.2299      0.00000
```

The mean potential at the atoms differs from the perfect cell's so that −0.005 eV is added to each, and the perfect cell's highest filled level, 0.821 eV, is taken away. The shares are from VASP's projections on the atoms.

| Spin | Band | Level (eV) | Filling | Atoms spanned | Largest shares |
|---|---|---|---|---|---|
| up | 516 | 0.00 | 1.00 | 35 | Sn105 7%, Sn99 6%, Sn104 5% |
| up | 517 | 2.18 | 0.00 | 11.4 | Sc8 12%, Sc9 12%, Sc4 11% |
| down | 517 | 0.00 | 1.00 | 34.3 | Sn99 7%, Sn101 5%, Sn105 5% |
| down | 518 | 2.18 | 0.00 | 11.3 | Sc8 12%, Sc9 12%, Sc4 12% |

E_defect − E_perfect = −2233.3786 − (−2232.2350) = −1.144 eV.

With the second sampling of k the same atoms gave this.

```
   1 F= -.22333660E+04 E0= -.22333660E+04  d E =-.528104E-28  mag=    -1.0014
```

There the difference is −2233.3660 − (−2232.2211) = −1.145 eV. The error bar is √(0.001² + 0.007²), which is rounded to 0.01 eV.

Against the pure elements, with E_F = 0, E_f = −1.144 − (−3.410) = 2.27 ± 0.01 eV. It becomes 2.27 − (0.00) = 2.27 eV when Br-rich and 2.27 − (0.00) = 2.27 eV when Br-poor.

##### Charge −1

VASP printed this energy after each step of the relaxation, in eV, and then these last iterations.

```
   1 F= -.22299576E+04 E0= -.22299563E+04  d E =-.256408E-02  mag=     1.9999
   1 F= -.22303091E+04 E0= -.22303079E+04  d E =-.223031E+04  mag=     0.0005
   2 F= -.22303499E+04 E0= -.22303488E+04  d E =-.223035E+04  mag=     0.0002
   3 F= -.22303600E+04 E0= -.22303588E+04  d E =-.223036E+04  mag=    -0.0004
   4 F= -.22303609E+04 E0= -.22303597E+04  d E =-.223036E+04  mag=    -0.0000
   5 F= -.22303657E+04 E0= -.22303646E+04  d E =-.223037E+04  mag=    -0.0003
   6 F= -.22303671E+04 E0= -.22303659E+04  d E =-.223037E+04  mag=    -0.0003
   7 F= -.22303669E+04 E0= -.22303658E+04  d E =-.223037E+04  mag=     0.0003
   8 F= -.22303683E+04 E0= -.22303672E+04  d E =-.223037E+04  mag=     0.0003
   9 F= -.22303676E+04 E0= -.22303666E+04  d E =-.223037E+04  mag=    -0.0001
  10 F= -.22303678E+04 E0= -.22303667E+04  d E =-.223037E+04  mag=    -0.0000
  11 F= -.22303621E+04 E0= -.22303611E+04  d E =-.223036E+04  mag=     0.0001
  12 F= -.22303683E+04 E0= -.22303673E+04  d E =-.223037E+04  mag=     0.0000
   1 F= -.22303685E+04 E0= -.22303674E+04  d E =-.209582E-02  mag=     0.0000

       N       E                     dE             d eps       ncg     rms          rms(c)
DAV:   1    -0.223036852062E+04   -0.22304E+04   -0.14635E-03  1485   0.167E-01    0.180E-01
DAV:   2    -0.223036837479E+04    0.14583E-03   -0.28794E-03  1455   0.149E-01    0.170E-01
DAV:   3    -0.223036843234E+04   -0.57549E-04   -0.27002E-04  1305   0.134E-01    0.858E-02
DAV:   4    -0.223036845334E+04   -0.20998E-04   -0.10458E-04  1185   0.919E-02
   1 F= -.22303685E+04 E0= -.22303674E+04  d E =-.209582E-02  mag=     0.0000

  free  energy   TOTEN  =     -2230.36845334 eV
  energy  without entropy=    -2230.36635752  energy(sigma->0) =    -2230.36740543
```

It started from PET-OMat's structure, with the bonds round one or two ions bent to hold the extra charge, slightly shaken. In 14 steps F fell by 0.41 eV, E0 ended at −2230.3674 eV, and the largest force ended at 0.084 eV/Å. The cell's moment is 0.00 μB, against 0.00 without the defect. The relaxation and the second sampling of k took 51 min of wall time on 60 CPU cores.

Its atoms are H 1, Sc 2 to 9, Br 10 to 97, Sn 98 to 105, Gd 106 to 113 and Ho 114 to 121. These are the relaxed atoms nearest to the defect, and any others that moved far, with the moments that VASP found in their spheres.

| Atom | From the defect (Å) | Offset x, y, z (Å) | Moved (Å) | Moment (μB) |
|---|---|---|---|---|
| H1 (the defect's) | 0.00 | 0.00 0.00 0.00 |  | −0.37 |
| Br11 | 2.79 | 2.17 1.51 0.91 | 0.03 | −0.01 |
| Br44 | 2.80 | 0.94 −2.54 0.71 | 0.05 | −0.02 |
| Br35 | 2.86 | 0.82 −0.49 −2.70 | 0.06 | −0.02 |
| Br38 | 2.87 | −1.42 0.48 2.45 | 0.05 | −0.01 |
| Br29 | 2.87 | −1.33 2.42 −0.80 | 0.07 | −0.02 |
| Br84 | 3.01 | −2.49 −1.38 −0.97 | 0.01 | −0.01 |
| Ho117 | 3.64 | 3.14 −1.03 1.54 | 0.03 | 0.01 |
| Ho115 | 3.87 | −0.20 2.03 −3.30 | 0.02 | 0.01 |
| Ho121 | 4.03 | −3.59 −1.01 1.54 | 0.02 | 0.01 |
| Sc2 | 4.06 | −2.39 2.86 1.60 | 0.05 | 0.09 |
| Sc8 | 4.08 | −1.40 −1.84 −3.36 | 0.03 | 0.09 |
| Br40 | 4.57 | 4.25 −1.37 −0.97 | 0.01 | 0.00 |
| Br32 | 4.59 | 1.98 −0.89 4.04 | 0.01 | 0.01 |

VASP's levels round the last filled one were these, in eV.

```
 spin component 1
 k-point     1 :       0.2300    0.2700   -0.2080
  band No.  band energies     occupation
    512       0.5793      1.00000
    513       0.7260      1.00000
    514       0.7520      1.00000
    515       0.7711      1.00000
    516       0.7733      1.00000
    517       3.0167      0.96674
    518       3.0686      0.03326
    519       3.1535      0.00000
    520       3.1714      0.00000
    521       3.3356      0.00000
    522       3.3658      0.00000
    523       3.4768      0.00000
 spin component 2
 k-point     1 :       0.2300    0.2700   -0.2080
  band No.  band energies     occupation
    512       0.5787      1.00000
    513       0.6987      1.00000
    514       0.7413      1.00000
    515       0.7556      1.00000
    516       0.7729      1.00000
    517       0.7756      1.00000
    518       3.2665      0.00000
    519       3.3281      0.00000
    520       3.3863      0.00000
    521       3.4095      0.00000
    522       3.4353      0.00000
    523       3.4523      0.00000
```

The mean potential at the atoms differs from the perfect cell's so that −0.026 eV is added to each, and the perfect cell's highest filled level, 0.821 eV, is taken away. The shares are from VASP's projections on the atoms.

| Spin | Band | Level (eV) | Filling | Atoms spanned | Largest shares |
|---|---|---|---|---|---|
| up | 517 | 2.17 | 0.97 | 11.3 | Sc4 11%, Sc2 11%, Sc5 11% |
| up | 518 | 2.22 | 0.03 | 10.7 | Sc2 13%, Sc3 12%, Sc4 11% |
| down | 517 | −0.07 | 1.00 | 32.1 | Sn99 8%, Sn101 6%, Sn98 6% |
| down | 518 | 2.42 | 0.00 | 12.3 | Sc6 11%, Sc7 11%, Sc8 11% |

The orbital that holds the electron, or part of it, spans 11.3 atoms and lies near the conduction band's edge, so the electron has gone to the band. From this start the defect doesn't localise that carrier, so this isn't counted as a charge state of its own. The carrier is taken as free, which leaves out any weaker binding.

##### Its transition levels

Its lowest states cross where E_F = (2.27 − (0.37))/1 = 1.90 eV, from +1 to 0.

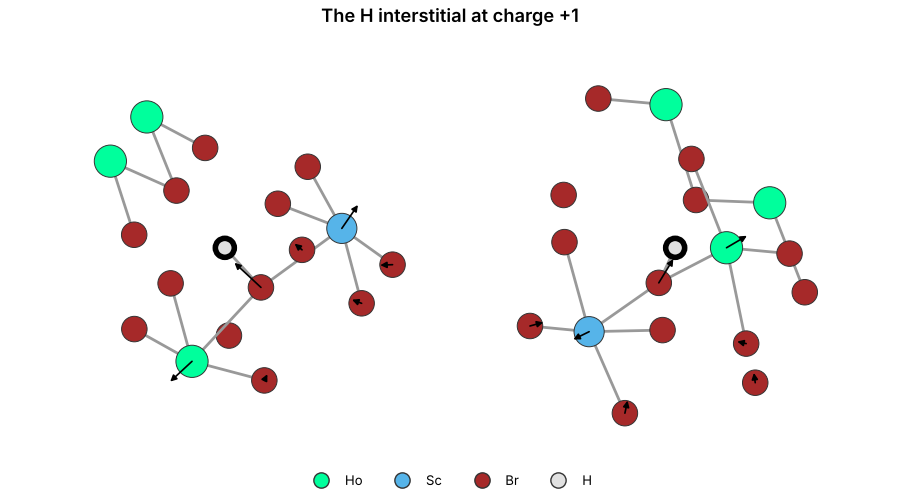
The relaxed atoms within 5.0 Å of the H interstitial at charge +1, in two views. The defect's own atom has a thick black ring. An arrow starts at an atom's new place and shows the move that brought it there, 3 times enlarged, where that is over 0.1 Å.

### All the dopants' energies

| Dopant | Charge | Br-rich (eV) | Br-poor (eV) | Error bar (eV) |
|---|---|---|---|---|
| Zn-on-Sc substitute | +1 | 0.90 | 1.54 | 0.10 |
| Zn-on-Sc substitute | 0 | 0.95 | 1.59 | 0.02 |
| Zn-on-Sc substitute | −1 | 1.04 | 1.67 | 0.03 |
| Cd-on-Gd substitute | +1 | 0.90 | 1.54 | 0.09 |
| Cd-on-Gd substitute | 0 | 1.07 | 1.70 | 0.02 |
| Cd-on-Gd substitute | −1 | 1.25 | 1.88 | 0.04 |
| Se-on-Br substitute | −1 | 1.64 | 1.91 | 0.03 |
| Zr-on-Sc substitute | +1 | 0.04 | −0.60 | 0.03 |
| Zr-on-Sc substitute | 0 | 1.30 | 0.67 | 0.01 |
| Ag-on-Sn substitute | +1 | 0.89 | 1.89 | 0.10 |
| Ag-on-Sn substitute | 0 | 0.89 | 1.89 | 0.02 |
| Ag-on-Sn substitute | −1 | 1.19 | 2.19 | 0.02 |
| Cd-on-Ho substitute | −1 | 0.89 | 1.53 | 0.03 |
| H interstitial | +1 | 0.37 | 0.37 | 0.03 |
| H interstitial | 0 | 2.27 | 2.27 | 0.01 |

These are for a Fermi level at the valence band's top. A value that stays negative at the crystal's own Fermi level means that the dopant would alloy with it, or form a compound that wasn't counted.

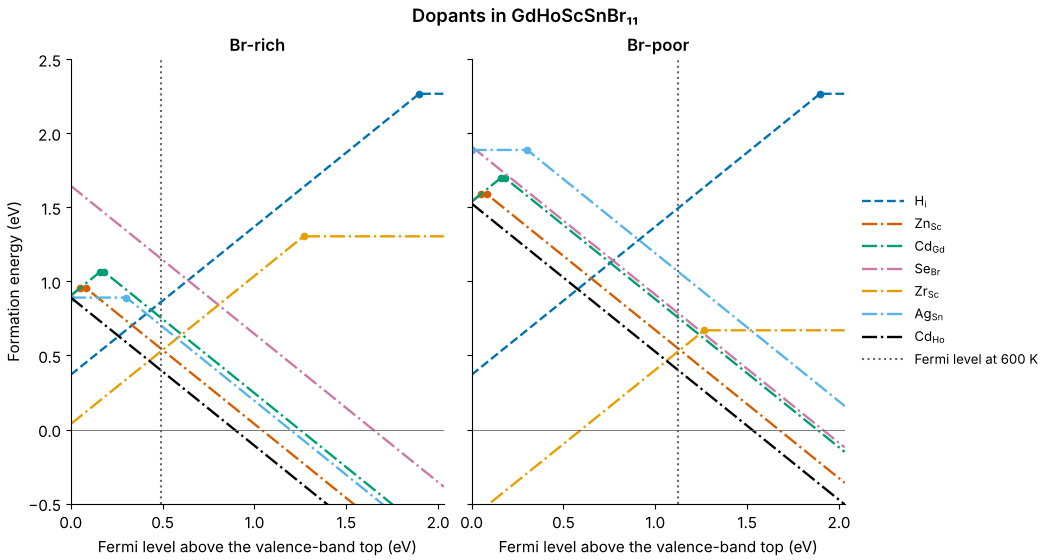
Each dopant's formation energy against the Fermi level, in the lowest of the charge states that gave an energy, under Br-rich and Br-poor conditions. A line's slope is the charge, and a dot is a transition level. Each dopant is as rich as its element and the binaries that were calculated allow, and its subscript is the site that it takes, or i between the sites. The dotted line is the Fermi level at which the undoped crystal is neutral at 600 K. Lines above 2.5 eV or below −0.5 eV are cut off.

| Dopant | Transition levels (eV above the valence band's top) |
|---|---|
| Zn-on-Sc substitute | (+1/0) at 0.05 ± 0.10; (0/−1) at 0.08 ± 0.04; at +1 a hole is mainly on a host Sn |
| Cd-on-Gd substitute | (+1/0) at 0.16 ± 0.09; (0/−1) at 0.18 ± 0.04; at +1 a hole is mainly on a host Sn |
| Se-on-Br substitute | −1 throughout, of the charges tried |
| Zr-on-Sc substitute | (+1/0) at 1.27 ± 0.03 |
| Ag-on-Sn substitute | (+1/0) at 0.00 ± 0.10; (0/−1) at 0.30 ± 0.03; at +1 a hole is mainly on a host Sn |
| Cd-on-Ho substitute | −1 throughout, of the charges tried |
| H interstitial | (+1/0) at 1.90 ± 0.03 |

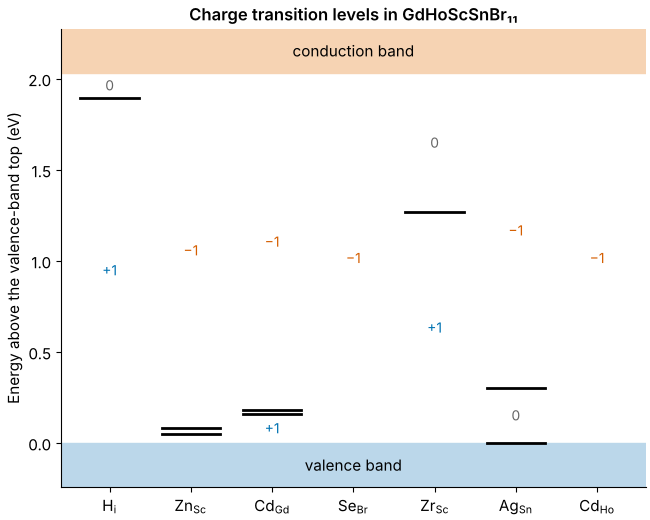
Each dopant's transition levels in the gap, as black bars, with the charge that it takes for a Fermi level between them. Only some charges were tried, so a level can be missing, most of all for a dear defect. One without a bar keeps one of those charges across the gap, and a range too narrow for a label has none.

### What doping would give

For each dopant the neutrality of the crystal was solved again, with 1.0×10¹⁸ of its atoms per cm³ put in whether or not they would dissolve. The native defects reach equilibrium with them at 600 K, and all are then frozen and cooled to 300 K. Where native defects are cheap they take up a dopant's charge, and the carriers stay near the undoped crystal's, which has 6.3×10¹² holes and under 1 electrons per cm³ when Br-rich and 2.3×10⁷ holes and under 1 electrons per cm³ when Br-poor.

| Dopant | Condition | Fermi level at 600 K (eV) | Commonest native defect (cm⁻³) | Fermi level at 300 K (eV) | Free holes (cm⁻³) | Free electrons (cm⁻³) | Self-trapped carriers (cm⁻³) | The sought free carrier, middle 68% of 150 draws from the error bars |
|---|---|---|---|---|---|---|---|---|
| Zn-on-Sc substitute | Br-rich | 0.49 | Ho-on-Sc antisite, 9.2×10²⁰ | 0.43 | 6.4×10¹² | under 1 | under 1 | holes, 3.2×10¹² to 1.6×10¹³ |
| Zn-on-Sc substitute | Br-poor | 1.12 | Ho-on-Sc antisite, 9.2×10²⁰ | 0.76 | 2.3×10⁷ | under 1 | under 1 | holes, 1.1×10⁷ to 6.1×10⁷ |
| Cd-on-Gd substitute | Br-rich | 0.49 | Ho-on-Sc antisite, 9.2×10²⁰ | 0.43 | 6.4×10¹² | under 1 | under 1 | holes, 3.2×10¹² to 1.6×10¹³ |
| Cd-on-Gd substitute | Br-poor | 1.12 | Ho-on-Sc antisite, 9.2×10²⁰ | 0.76 | 2.3×10⁷ | under 1 | under 1 | holes, 1.1×10⁷ to 6.2×10⁷ |
| Se-on-Br substitute | Br-rich | 0.49 | Ho-on-Sc antisite, 9.2×10²⁰ | 0.43 | 6.4×10¹² | under 1 | under 1 | holes, 2.8×10¹² to 1.6×10¹³ |
| Se-on-Br substitute | Br-poor | 1.12 | Ho-on-Sc antisite, 9.2×10²⁰ | 0.76 | 2.3×10⁷ | under 1 | under 1 | holes, 9.3×10⁶ to 6.4×10⁷ |
| Zr-on-Sc substitute | Br-rich | 0.49 | Ho-on-Sc antisite, 9.2×10²⁰ | 0.43 | 6.2×10¹² | under 1 | under 1 | electrons, under 1 |
| Zr-on-Sc substitute | Br-poor | 1.12 | Ho-on-Sc antisite, 9.2×10²⁰ | 1.20 | under 1 | 2.3×10⁵ | under 1 | electrons, 1.4×10⁵ to 4.7×10⁵ |
| Ag-on-Sn substitute | Br-rich | 0.49 | Ho-on-Sc antisite, 9.2×10²⁰ | 0.43 | 6.5×10¹² | under 1 | under 1 | holes, 3.2×10¹² to 1.6×10¹³ |
| Ag-on-Sn substitute | Br-poor | 1.12 | Ho-on-Sc antisite, 9.2×10²⁰ | 0.76 | 2.4×10⁷ | under 1 | under 1 | holes, 1.1×10⁷ to 6.2×10⁷ |
| Cd-on-Ho substitute | Br-rich | 0.49 | Ho-on-Sc antisite, 9.2×10²⁰ | 0.43 | 6.4×10¹² | under 1 | under 1 | holes, 2.8×10¹² to 1.6×10¹³ |
| Cd-on-Ho substitute | Br-poor | 1.12 | Ho-on-Sc antisite, 9.2×10²⁰ | 0.76 | 2.3×10⁷ | under 1 | under 1 | holes, 9.3×10⁶ to 6.4×10⁷ |
| H interstitial | Br-rich | 0.49 | Ho-on-Sc antisite, 9.2×10²⁰ | 0.43 | 6.2×10¹² | under 1 | under 1 | electrons, under 1 |
| H interstitial | Br-poor | 1.12 | Ho-on-Sc antisite, 9.2×10²⁰ | 0.76 | 2.1×10⁷ | under 1 | under 1 | electrons, under 1 |

### Limits

Each dopant was tried on one site, from one start for each charge, and all of hydrogen's charges started from its neutral structure, with +1 also started as a proton on the one anion nearest to that. One that would rather sit elsewhere, or pair with a native defect, could compensate itself, and that wasn't tested. The error bars leave out the cell's size and the functional.

Further known sources of error: a numerical error that none of the above covers.

## Optical transitions of the defects in polymorph F1 of GdHoScSnBr₁₁

Light moves an electron faster than the atoms can follow. So a defect absorbs at its level's distance from a band plus the energy by which its new charge then relaxes, and emits at that distance less the relaxation of its old one. Each of those relaxation energies needs one charge calculated with the atoms where the other charge had left them.

The supercell of 120 atoms, the settings of VASP's r²SCAN+rVV10+U, the formation energy and the crystal's chemical potentials are those of the native point defects. There the perfect cell's energy was −2232.2350 eV, and the band edges gave E_v = 0.943 eV and a gap of 2.03 eV.

In such a cell the atoms screen the old charge q′, and only the electrons screen the new one, q. A unit charge's images cost 0.3276 eV with the electronic permittivity (as DFT gave it for the dielectric response, with principal values of 3.49, 4.13 and 4.38) and 0.1330 eV with the static one, so the relaxed atoms hold a charge p = −q′(1 − 0.1330/0.3276). After Gake, Kumagai, Freysoldt and Oba, the correction is then the old charge's own, less 0.3276(q′ + p)², plus 0.3276(q + p)², less (q + p)C + (q − q′)C′. C is the constant by which the sudden change of potential at the far atoms differs from a point charge's, and C′ is the old charge's such constant, from its table. That point charge is put on the atom with the largest share of the orbital, if that is over a quarter, and otherwise on the defect. A transition's error bar has those two constants' scatter and the two states' change with k. Levels in the gap were taken with common defects first. The list needn't be complete, and some of its defects may be rare.

### The Sn-on-Ho antisite (0/−1)

Among the native defects, the two relaxed states gave these values.

| State | E_defect − E_perfect (eV) | Far atoms' constant (V) | E_corr (eV) | E_f against the pure elements, at E_F = 0 (eV) |
|---|---|---|---|---|
| Sn-on-Ho antisite at 0 | 14.117 | 0.000 | 0.000 | 5.82 |
| Sn-on-Ho antisite at −1 | 15.228 | −0.034 | 0.099 | 6.09 |

At charge 0, with the atoms of charge −1, VASP ended with these iterations and levels, in eV.

```
       N       E                     dE             d eps       ncg     rms          rms(c)
...
DAV:  27    -0.221782601957E+04   -0.47177E-02   -0.36709E-02  4056   0.958E-01    0.479E+00
DAV:  28    -0.221782825291E+04   -0.22333E-02   -0.26784E-02  3648   0.728E-01    0.291E+00
DAV:  29    -0.221782806055E+04    0.19236E-03   -0.12944E-02  3616   0.628E-01    0.293E+00
DAV:  30    -0.221782845774E+04   -0.39720E-03   -0.10095E-02  2880   0.432E-01    0.160E+00
DAV:  31    -0.221782833388E+04    0.12387E-03   -0.46893E-03  2640   0.397E-01    0.155E+00
DAV:  32    -0.221782831917E+04    0.14709E-04   -0.18955E-03  1520   0.305E-01
   1 F= -.22178283E+04 E0= -.22178224E+04  d E =-.118335E-01  mag=    -0.9929

  free  energy   TOTEN  =     -2217.82831917 eV
  energy  without entropy=    -2217.81648566  energy(sigma->0) =    -2217.82240242

 spin component 1
 k-point     1 :       0.2300    0.2700   -0.2080
  band No.  band energies     occupation
    513       0.4858      1.00000
    514       0.5718      1.00000
    515       0.7170      0.99999
    516       0.7372      0.99767
    517       0.7541      0.94851
    518       0.7698      0.69929
    519       0.7824      0.35550
    520       3.1103      0.00000
    521       3.2085      0.00000
    522       3.2659      0.00000
    523       3.2821      0.00000
    524       3.3886      0.00000
 spin component 2
 k-point     1 :       0.2300    0.2700   -0.2080
  band No.  band energies     occupation
    514       0.5368      1.00000
    515       0.6427      1.00000
    516       0.6864      1.00000
    517       0.7127      1.00000
    518       0.7232      0.99993
    519       0.7330      0.99911
    520       3.1145      0.00000
    521       3.2074      0.00000
    522       3.2656      0.00000
    523       3.2862      0.00000
    524       3.3668      0.00000
    525       3.4043      0.00000
```

This single point took 20 min of wall time on 16 CPU cores. Its potentials at the atoms were these, and are compared with those of the old charge's relaxed cell. Its atoms are Sc 1 to 8, Br 9 to 96, Sn 97 to 105, Gd 106 to 113 and Ho 114 to 120.

```
       1 -54.8660       2 -54.6750       3 -54.8157       4 -54.6314       5 -54.9174
       6 -54.9078       7 -54.8370       8 -54.8784       9 -68.5082      10 -68.6636
      11 -68.6623      12 -68.4794      13 -68.3059      14 -68.4681      15 -68.6109
      16 -68.6754      17 -68.1841      18 -68.5816      19 -68.2959      20 -68.6064
      21 -68.6870      22 -68.4677      23 -68.4142      24 -68.3061      25 -68.6532
      26 -68.7571      27 -68.5460      28 -68.4167      29 -68.5055      30 -68.3551
      31 -68.4922      32 -68.5817      33 -68.5762      34 -68.5627      35 -68.2970
      36 -68.4548      37 -68.6669      38 -68.5546      39 -68.4334      40 -68.6565
      41 -68.2981      42 -68.4948      43 -68.5027      44 -68.5113      45 -68.6456
      46 -68.2692      47 -68.5993      48 -68.6310      49 -68.6969      50 -68.3885
      51 -68.4752      52 -68.2673      53 -68.5722      54 -68.6237      55 -68.5659
      56 -68.6779      57 -68.2983      58 -68.4982      59 -68.6871      60 -68.5902
      61 -68.4963      62 -68.6487      63 -68.3129      64 -68.5719      65 -68.5877
      66 -68.5334      67 -68.5551      68 -68.2881      69 -68.6649      70 -68.7977
      71 -68.6909      72 -68.4864      73 -68.4879      74 -68.3010      75 -68.4966
      76 -68.6601      77 -68.5754      78 -68.6113      79 -68.3006      80 -68.4999
      81 -68.6653      82 -68.7094      83 -68.4380      84 -68.6323      85 -68.2487
      86 -68.5287      87 -68.5282      88 -68.5768      89 -68.5419      90 -68.2986
      91 -68.6421      92 -68.6510      93 -68.7555      94 -68.4562      95 -68.4816
      96 -68.2873      97-110.8987      98-110.9220      99-110.9376     100-110.9180
     101-111.1925     102-110.9026     103-110.9088     104-110.8745     105-110.9087
     106 -51.6253     107 -51.6344     108 -51.6284     109 -51.6062     110 -51.6526
     111 -51.6709     112 -51.6335     113 -51.6394     114 -40.0719     115 -40.2382
     116 -40.2472     117 -40.3045     118 -40.2606     119 -40.2856     120 -40.2426
```

Here p = 0.594, and C = 0.126 V with a scatter of 0.095 V, so the correction is 0.099 − 0.3276 × (−0.406)² + 0.3276 × (0.594)² − (0.594)(0.126) − (+1)(−0.034) = +0.120 eV. Charge 0 then relaxes by (−2217.8224 + (0.120)) − (−2218.1179 + (0.000)) = 0.42 eV. At these atoms the hole is spread widely enough to count as a band's, so the defect's own relaxation energy may be larger than this.

At charge −1, with the atoms of charge 0, VASP ended with these iterations and levels, in eV.

```
       N       E                     dE             d eps       ncg     rms          rms(c)
...
DAV:  26    -0.221642514949E+04   -0.49698E-02   -0.34767E-02  3632   0.894E-01    0.536E+00
DAV:  27    -0.221642676047E+04   -0.16110E-02   -0.15476E-02  3464   0.767E-01    0.457E+00
DAV:  28    -0.221642679526E+04   -0.34788E-04   -0.77819E-03  3104   0.494E-01    0.223E+00
DAV:  29    -0.221642656929E+04    0.22597E-03   -0.74777E-03  3008   0.458E-01    0.219E+00
DAV:  30    -0.221642695407E+04   -0.38478E-03   -0.62500E-03  3048   0.416E-01    0.522E-01
DAV:  31    -0.221642710497E+04   -0.15090E-03   -0.19981E-03  1952   0.383E-01
   1 F= -.22164271E+04 E0= -.22164271E+04  d E =-.305075E-31  mag=     0.0000

  free  energy   TOTEN  =     -2216.42710497 eV
  energy  without entropy=    -2216.42710497  energy(sigma->0) =    -2216.42710497

 spin component 1
 k-point     1 :       0.2300    0.2700   -0.2080
  band No.  band energies     occupation
    514       0.5747      1.00000
    515       0.6760      1.00000
    516       0.7139      1.00000
    517       0.7483      1.00000
    518       0.8578      1.00000
    519       1.9837      1.00000
    520       3.0306      0.00000
    521       3.1326      0.00000
    522       3.1975      0.00000
    523       3.2268      0.00000
    524       3.2976      0.00000
    525       3.3425      0.00000
 spin component 2
 k-point     1 :       0.2300    0.2700   -0.2080
  band No.  band energies     occupation
    514       0.5755      1.00000
    515       0.6771      1.00000
    516       0.7124      1.00000
    517       0.7485      1.00000
    518       0.8551      1.00000
    519       1.9853      1.00000
    520       3.0310      0.00000
    521       3.1339      0.00000
    522       3.1991      0.00000
    523       3.2179      0.00000
    524       3.2921      0.00000
    525       3.3455      0.00000
```

This single point took 53 min of wall time on 16 CPU cores. Its potentials at the atoms were these, and are compared with those of the old charge's relaxed cell. Its atoms are Sc 1 to 8, Br 9 to 96, Sn 97 to 105, Gd 106 to 113 and Ho 114 to 120.

```
       1 -54.9477       2 -54.5908       3 -54.8922       4 -54.3874       5 -55.0095
       6 -54.9855       7 -54.9398       8 -54.9330       9 -68.4919      10 -68.7338
      11 -68.0162      12 -67.9801      13 -68.2754      14 -68.3243      15 -68.6295
      16 -68.6895      17 -67.7010      18 -68.5717      19 -68.0980      20 -68.6986
      21 -68.6989      22 -68.3414      23 -67.9158      24 -68.2893      25 -68.6054
      26 -68.7604      27 -68.0528      28 -68.4096      29 -68.5270      30 -68.2405
      31 -68.6169      32 -68.6100      33 -68.6248      34 -68.6079      35 -68.3438
      36 -68.5155      37 -68.7896      38 -68.0055      39 -68.5482      40 -68.6768
      41 -68.2538      42 -68.5939      43 -68.6456      44 -68.3626      45 -68.6997
      46 -68.3199      47 -68.5768      48 -68.7693      49 -68.6607      50 -68.3272
      51 -68.4872      52 -68.1606      53 -68.6719      54 -68.7637      55 -68.5132
      56 -68.6304      57 -68.3280      58 -68.4987      59 -68.8086      60 -68.6447
      61 -68.5199      62 -68.6655      63 -68.2511      64 -68.6496      65 -68.6382
      66 -68.5377      67 -68.5682      68 -68.3488      69 -68.6643      70 -68.9167
      71 -68.6240      72 -68.5403      73 -68.4525      74 -68.1953      75 -68.6329
      76 -68.7457      77 -68.6024      78 -68.7204      79 -68.3523      80 -68.5091
      81 -68.8352      82 -68.6968      83 -68.5810      84 -68.6678      85 -68.2971
      86 -68.6525      87 -68.7003      88 -68.5871      89 -68.5621      90 -68.3532
      91 -68.6579      92 -68.8209      93 -68.8649      94 -68.5636      95 -68.5429
      96 -68.2875      97-110.6711      98-110.8681      99-110.8410     100-110.8491
     101-109.8704     102-110.8458     103-110.9063     104-110.8298     105-110.9062
     106 -51.6530     107 -51.4969     108 -51.7257     109 -51.6203     110 -51.7329
     111 -51.6739     112 -51.7511     113 -51.7003     114 -39.9536     115 -40.3138
     116 -40.3902     117 -40.3069     118 -40.3131     119 -40.4305     120 -40.4180
```

Here p = 0.000, and C = −0.026 V with a scatter of 0.023 V, so the correction is 0.000 − 0.3276 × (0.000)² + 0.3276 × (−1.000)² − (−1.000)(−0.026) − (−1)(0.000) = +0.301 eV. Charge −1 then relaxes by (−2216.4271 + (0.301)) − (−2217.0068 + (0.099)) = 0.78 eV.

The level is the difference of the two formation energies, 6.09 − (5.82) = 0.27 eV above the valence band. A carrier spread out at the other charge's atoms, so the marked energies may be only bounds, with no band shape.

| The carrier comes from or goes to the | Zero-phonon line (eV) | Absorption (eV) | Emission (eV) | Width at 300 K (eV) |
|---|---|---|---|---|
| conduction band | 2.03 − 0.27 = 1.76 | 1.76 + 0.42 = 2.18 ± 0.07 or more | 1.76 − 0.78 = 0.98 ± 0.03 |  |
| valence band | 0.27 | 0.27 + 0.78 = 1.05 ± 0.03 | 0.27 − 0.42 = −0.15 ± 0.07 or less (so no light) |  |

### The Sn-on-Ho antisite (+1/0)

Among the native defects, the two relaxed states gave these values.

| State | E_defect − E_perfect (eV) | Far atoms' constant (V) | E_corr (eV) | E_f against the pure elements, at E_F = 0 (eV) |
|---|---|---|---|---|
| Sn-on-Ho antisite at +1 | 12.804 | −0.020 | 0.153 | 5.61 |
| Sn-on-Ho antisite at 0 | 14.117 | 0.000 | 0.000 | 5.82 |

At charge +1, with the atoms of charge 0, VASP ended with these iterations and levels, in eV.

```
       N       E                     dE             d eps       ncg     rms          rms(c)
...
DAV:  29    -0.221900171277E+04   -0.11938E-02   -0.31665E-02  3744   0.654E-01    0.341E+00
DAV:  30    -0.221900321166E+04   -0.14989E-02   -0.17828E-02  3792   0.543E-01    0.187E+00
DAV:  31    -0.221900248126E+04    0.73040E-03   -0.84691E-03  2288   0.452E-01    0.114E+00
DAV:  32    -0.221900374891E+04   -0.12677E-02   -0.40062E-03  2232   0.264E-01    0.101E+00
DAV:  33    -0.221900363502E+04    0.11389E-03   -0.25818E-03  1584   0.314E-01    0.113E+00
DAV:  34    -0.221900378746E+04   -0.15244E-03   -0.12751E-03  1336   0.221E-01
   1 F= -.22190038E+04 E0= -.22189982E+04  d E =-.110792E-01  mag=     0.0000

  free  energy   TOTEN  =     -2219.00378746 eV
  energy  without entropy=    -2218.99270825  energy(sigma->0) =    -2218.99824786

 spin component 1
 k-point     1 :       0.2300    0.2700   -0.2080
  band No.  band energies     occupation
    513       0.5029      1.00000
    514       0.5924      1.00000
    515       0.7380      1.00000
    516       0.7622      1.00000
    517       0.7768      1.00000
    518       0.7836      1.00000
    519       1.0262      0.00000
    520       3.1056      0.00000
    521       3.1576      0.00000
    522       3.2186      0.00000
    523       3.2661      0.00000
    524       3.2763      0.00000
 spin component 2
 k-point     1 :       0.2300    0.2700   -0.2080
  band No.  band energies     occupation
    513       0.5282      1.00000
    514       0.6215      1.00000
    515       0.7631      1.00000
    516       0.7864      0.99892
    517       0.8094      0.92543
    518       0.8188      0.78199
    519       0.8375      0.29367
    520       3.0971      0.00000
    521       3.1479      0.00000
    522       3.2166      0.00000
    523       3.2566      0.00000
    524       3.2690      0.00000
```

This single point took 59 min of wall time on 16 CPU cores. Its potentials at the atoms were these, and are compared with those of the old charge's relaxed cell. Its atoms are Sc 1 to 8, Br 9 to 96, Sn 97 to 105, Gd 106 to 113 and Ho 114 to 120.

```
       1 -54.8773       2 -54.8814       3 -54.9051       4 -54.9750       5 -54.8730
       6 -54.8526       7 -54.8919       8 -54.8733       9 -68.5381      10 -68.6258
      11 -69.1543      12 -69.1148      13 -68.2398      14 -68.4987      15 -68.6574
      16 -68.6742      17 -68.6316      18 -68.6009      19 -68.2754      20 -68.5535
      21 -68.6410      22 -68.5442      23 -69.0449      24 -68.2356      25 -68.5823
      26 -68.7731      27 -69.1512      28 -68.4992      29 -68.4413      30 -68.2903
      31 -68.4436      32 -68.6216      33 -68.5489      34 -68.6616      35 -68.2331
      36 -68.4059      37 -68.6187      38 -69.1450      39 -68.4345      40 -68.5915
      41 -68.2261      42 -68.4651      43 -68.4823      44 -68.5768      45 -68.6452
      46 -68.2274      47 -68.5763      48 -68.5923      49 -68.8204      50 -68.5005
      51 -68.4123      52 -68.2816      53 -68.5274      54 -68.5878      55 -68.5109
      56 -68.6472      57 -68.2457      58 -68.4279      59 -68.6244      60 -68.6898
      61 -68.4361      62 -68.5906      63 -68.2560      64 -68.5567      65 -68.6543
      66 -68.4648      67 -68.5351      68 -68.2287      69 -68.5846      70 -68.7417
      71 -68.6574      72 -68.4439      73 -68.4437      74 -68.2657      75 -68.4380
      76 -68.6216      77 -68.5671      78 -68.6175      79 -68.2375      80 -68.4463
      81 -68.6316      82 -68.6742      83 -68.4157      84 -68.5713      85 -68.2017
      86 -68.4681      87 -68.4727      88 -68.5519      89 -68.7079      90 -68.2404
      91 -68.5908      92 -68.5880      93 -68.7560      94 -68.4108      95 -68.4254
      96 -68.2289      97-110.8264      98-110.8323      99-110.8483     100-110.8368
     101-112.1998     102-110.8414     103-110.8441     104-110.7940     105-110.8599
     106 -51.6156     107 -51.6667     108 -51.5783     109 -51.5993     110 -51.5917
     111 -51.6036     112 -51.5774     113 -51.5833     114 -40.3736     115 -40.2441
     116 -40.2121     117 -40.2679     118 -40.2430     119 -40.2257     120 -40.2018
```

Here p = 0.000, and C = 0.108 V with a scatter of 0.080 V, so the correction is 0.000 − 0.3276 × (0.000)² + 0.3276 × (1.000)² − (1.000)(0.108) − (+1)(0.000) = +0.220 eV. Charge +1 then relaxes by (−2218.9983 + (0.220)) − (−2219.4311 + (0.153)) = 0.50 eV. At these atoms the hole is spread widely enough to count as a band's, so the defect's own relaxation energy may be larger than this.

At charge 0, with the atoms of charge +1, VASP ended with these iterations and levels, in eV.

```
       N       E                     dE             d eps       ncg     rms          rms(c)
...
DAV:  25    -0.221747724636E+04   -0.52325E-02   -0.40508E-02  3896   0.104E+00    0.565E+00
DAV:  26    -0.221748046043E+04   -0.32141E-02   -0.21293E-02  3560   0.852E-01    0.519E+00
DAV:  27    -0.221748188403E+04   -0.14236E-02   -0.12040E-02  3464   0.613E-01    0.344E+00
DAV:  28    -0.221748251150E+04   -0.62746E-03   -0.71362E-03  2984   0.483E-01    0.177E+00
DAV:  29    -0.221748291508E+04   -0.40358E-03   -0.39470E-03  2504   0.406E-01    0.440E-01
DAV:  30    -0.221748314021E+04   -0.22514E-03   -0.17510E-03  1544   0.341E-01
   1 F= -.22174831E+04 E0= -.22174831E+04  d E =-.125791E-24  mag=    -1.0003

  free  energy   TOTEN  =     -2217.48314021 eV
  energy  without entropy=    -2217.48314021  energy(sigma->0) =    -2217.48314021

 spin component 1
 k-point     1 :       0.2300    0.2700   -0.2080
  band No.  band energies     occupation
    513       0.5084      1.00000
    514       0.6078      1.00000
    515       0.7305      1.00000
    516       0.7507      1.00000
    517       0.8023      1.00000
    518       0.8680      1.00000
    519       2.5878      0.00000
    520       3.0535      0.00000
    521       3.1154      0.00000
    522       3.1986      0.00000
    523       3.2334      0.00000
    524       3.2782      0.00000
 spin component 2
 k-point     1 :       0.2300    0.2700   -0.2080
  band No.  band energies     occupation
    514       0.6082      1.00000
    515       0.7296      1.00000
    516       0.7505      1.00000
    517       0.8012      1.00000
    518       0.8628      1.00000
    519       2.2414      1.00000
    520       3.0469      0.00000
    521       3.1032      0.00000
    522       3.1961      0.00000
    523       3.2242      0.00000
    524       3.2451      0.00000
    525       3.2835      0.00000
```

This single point took 42 min of wall time on 16 CPU cores. Its potentials at the atoms were these, and are compared with those of the old charge's relaxed cell. Its atoms are Sc 1 to 8, Br 9 to 96, Sn 97 to 105, Gd 106 to 113 and Ho 114 to 120.

```
       1 -54.9866       2 -54.7947       3 -54.9632       4 -54.6446       5 -54.9673
       6 -54.9327       7 -54.9842       8 -54.9115       9 -68.6382      10 -68.7024
      11 -68.3422      12 -68.4093      13 -68.2381      14 -68.3800      15 -68.6803
      16 -68.6974      17 -67.9539      18 -68.6024      19 -68.1032      20 -68.6266
      21 -68.6469      22 -68.4007      23 -68.3693      24 -68.2635      25 -68.5816
      26 -68.7986      27 -68.4854      28 -68.4637      29 -68.4461      30 -68.1859
      31 -68.5748      32 -68.6599      33 -68.6043      34 -68.7067      35 -68.3163
      36 -68.4791      37 -68.7684      38 -68.4312      39 -68.5475      40 -68.6174
      41 -68.2143      42 -68.5867      43 -68.6278      44 -68.4224      45 -68.7017
      46 -68.3111      47 -68.5962      48 -68.7494      49 -68.7633      50 -68.3863
      51 -68.4718      52 -68.1847      53 -68.5950      54 -68.7565      55 -68.4579
      56 -68.6011      57 -68.2466      58 -68.4198      59 -68.7417      60 -68.7396
      61 -68.4666      62 -68.5956      63 -68.1819      64 -68.6514      65 -68.6957
      66 -68.4842      67 -68.5437      68 -68.2785      69 -68.6031      70 -68.8564
      71 -68.5931      72 -68.4974      73 -68.4714      74 -68.1672      75 -68.5875
      76 -68.6856      77 -68.5920      78 -68.7409      79 -68.2780      80 -68.4541
      81 -68.7741      82 -68.6641      83 -68.5730      84 -68.6405      85 -68.2632
      86 -68.5980      87 -68.6452      88 -68.5328      89 -68.6739      90 -68.2794
      91 -68.5912      92 -68.7639      93 -68.8597      94 -68.5294      95 -68.4654
      96 -68.2124      97-110.6670      98-110.8375      99-110.7876     100-110.8154
     101-110.8806     102-110.7633     103-110.8235     104-110.7885     105-110.8246
     106 -51.6798     107 -51.5372     108 -51.6976     109 -51.6331     110 -51.6597
     111 -51.6142     112 -51.6986     113 -51.6448     114 -40.2282     115 -40.3368
     116 -40.3715     117 -40.2587     118 -40.2966     119 -40.3740     120 -40.3935
```

Here p = −0.594, and C = −0.019 V with a scatter of 0.023 V, so the correction is 0.153 − 0.3276 × (0.406)² + 0.3276 × (−0.594)² − (−0.594)(−0.019) − (−1)(−0.020) = +0.183 eV. Charge 0 then relaxes by (−2217.4831 + (0.183)) − (−2218.1179 + (0.000)) = 0.82 eV.

The level is the difference of the two formation energies, 5.82 − (5.61) = 0.22 eV above the valence band. A carrier spread out at the other charge's atoms, so the marked energies may be only bounds, with no band shape.

| The carrier comes from or goes to the | Zero-phonon line (eV) | Absorption (eV) | Emission (eV) | Width at 300 K (eV) |
|---|---|---|---|---|
| conduction band | 2.03 − 0.22 = 1.81 | 1.81 + 0.50 = 2.31 ± 0.08 or more | 1.81 − 0.82 = 1.00 ± 0.04 |  |
| valence band | 0.22 | 0.22 + 0.82 = 1.03 ± 0.04 | 0.22 − 0.50 = −0.28 ± 0.08 or less (so no light) |  |

### The Sn-on-Sc antisite (0/−1)

Among the native defects, the two relaxed states gave these values.

| State | E_defect − E_perfect (eV) | Far atoms' constant (V) | E_corr (eV) | E_f against the pure elements, at E_F = 0 (eV) |
|---|---|---|---|---|
| Sn-on-Sc antisite at 0 | −8.183 | 0.000 | 0.000 | 5.07 |
| Sn-on-Sc antisite at −1 | −6.947 | −0.040 | 0.093 | 5.46 |

At charge 0, with the atoms of charge −1, VASP ended with these iterations and levels, in eV.

```
       N       E                     dE             d eps       ncg     rms          rms(c)
...
DAV:  25    -0.224005536439E+04   -0.11828E-02   -0.36800E-02  4136   0.101E+00    0.248E+00
DAV:  26    -0.224005770385E+04   -0.23395E-02   -0.25513E-02  3488   0.691E-01    0.199E+00
DAV:  27    -0.224005940910E+04   -0.17053E-02   -0.10842E-02  3752   0.560E-01    0.116E+00
DAV:  28    -0.224005996420E+04   -0.55510E-03   -0.52426E-03  2216   0.476E-01    0.772E-01
DAV:  29    -0.224006038365E+04   -0.41945E-03   -0.28117E-03  1888   0.319E-01    0.691E-01
DAV:  30    -0.224006052505E+04   -0.14140E-03   -0.16059E-03  1472   0.349E-01
   1 F= -.22400605E+04 E0= -.22400550E+04  d E =-.111109E-01  mag=     1.0000

  free  energy   TOTEN  =     -2240.06052505 eV
  energy  without entropy=    -2240.04941410  energy(sigma->0) =    -2240.05496958

 spin component 1
 k-point     1 :       0.2300    0.2700   -0.2080
  band No.  band energies     occupation
    513       0.5677      1.00000
    514       0.6529      1.00000
    515       0.7157      1.00000
    516       0.7440      1.00000
    517       0.7626      1.00000
    518       0.7694      1.00000
    519       3.1106      0.00000
    520       3.1528      0.00000
    521       3.2528      0.00000
    522       3.2713      0.00000
    523       3.3661      0.00000
    524       3.4436      0.00000
 spin component 2
 k-point     1 :       0.2300    0.2700   -0.2080
  band No.  band energies     occupation
    512       0.5111      1.00000
    513       0.5982      1.00000
    514       0.7393      1.00000
    515       0.7720      0.99836
    516       0.7919      0.93769
    517       0.8035      0.76238
    518       0.8210      0.30156
    519       3.1109      0.00000
    520       3.1536      0.00000
    521       3.2478      0.00000
    522       3.2765      0.00000
    523       3.3604      0.00000
```

This single point took 24 min of wall time on 16 CPU cores. Its potentials at the atoms were these, and are compared with those of the old charge's relaxed cell. Its atoms are Sc 1 to 7, Br 8 to 95, Sn 96 to 104, Gd 105 to 112 and Ho 113 to 120.

```
       1 -54.7036       2 -54.9048       3 -54.8502       4 -54.9227       5 -54.8877
       6 -54.8612       7 -54.8653       8 -68.5172       9 -68.6741      10 -68.4840
      11 -68.6206      12 -68.2711      13 -68.4483      14 -68.5918      15 -68.6937
      16 -68.4037      17 -68.6205      18 -68.2720      19 -68.6188      20 -68.6827
      21 -68.4808      22 -68.4849      23 -68.2966      24 -68.5364      25 -68.7069
      26 -68.6373      27 -68.2679      28 -68.4711      29 -68.2687      30 -68.4955
      31 -68.5622      32 -68.5372      33 -68.6087      34 -68.2229      35 -68.4453
      36 -68.5649      37 -68.6367      38 -68.4708      39 -68.6128      40 -68.2565
      41 -68.4981      42 -68.5298      43 -68.5382      44 -68.6346      45 -68.2240
      46 -68.5705      47 -68.6326      48 -68.7721      49 -68.4334      50 -68.3990
      51 -68.2488      52 -68.5985      53 -68.5217      54 -68.5215      55 -68.6827
      56 -68.3495      57 -68.4692      58 -68.6955      59 -68.6362      60 -68.4781
      61 -68.6364      62 -68.2625      63 -68.7240      64 -68.6006      65 -68.4853
      66 -68.5923      67 -68.2809      68 -68.6155      69 -68.8459      70 -68.6553
      71 -68.4979      72 -68.4486      73 -68.2654      74 -68.4553      75 -68.6455
      76 -68.5774      77 -68.6707      78 -68.2552      79 -68.4471      80 -68.7202
      81 -68.6688      82 -68.4337      83 -68.5753      84 -68.2154      85 -68.5088
      86 -68.4659      87 -68.5483      88 -68.6485      89 -68.2901      90 -68.6296
      91 -68.5886      92 -68.7617      93 -68.4358      94 -68.4786      95 -68.2614
      96-111.3059      97-110.8706      98-110.8601      99-110.8615     100-110.8280
     101-110.8660     102-110.8482     103-110.8426     104-110.9191     105 -51.6216
     106 -51.5820     107 -51.5954     108 -51.5948     109 -51.6410     110 -51.6204
     111 -51.5914     112 -51.5938     113 -40.2308     114 -40.0976     115 -40.1716
     116 -40.2429     117 -40.2879     118 -40.2884     119 -40.1920     120 -40.0506
```

Here p = 0.594, and C = 0.107 V with a scatter of 0.080 V, so the correction is 0.093 − 0.3276 × (−0.406)² + 0.3276 × (0.594)² − (0.594)(0.107) − (+1)(−0.040) = +0.131 eV. Charge 0 then relaxes by (−2240.0550 + (0.131)) − (−2240.4184 + (0.000)) = 0.49 eV. At these atoms the hole is spread widely enough to count as a band's, so the defect's own relaxation energy may be larger than this.

At charge −1, with the atoms of charge 0, VASP ended with these iterations and levels, in eV.

```
       N       E                     dE             d eps       ncg     rms          rms(c)
...
DAV:  25    -0.223863592316E+04   -0.28936E-02   -0.25606E-02  3632   0.886E-01    0.562E+00
DAV:  26    -0.223863765625E+04   -0.17331E-02   -0.15867E-02  3632   0.684E-01    0.184E+00
DAV:  27    -0.223863831524E+04   -0.65899E-03   -0.11459E-02  3440   0.562E-01    0.149E+00
DAV:  28    -0.223863899957E+04   -0.68433E-03   -0.71083E-03  3088   0.474E-01    0.656E-01
DAV:  29    -0.223863934963E+04   -0.35006E-03   -0.36778E-03  2312   0.385E-01    0.477E-01
DAV:  30    -0.223863952131E+04   -0.17168E-03   -0.19371E-03  1640   0.299E-01
   1 F= -.22386395E+04 E0= -.22386395E+04  d E =-.114412E-34  mag=     0.0000

  free  energy   TOTEN  =     -2238.63952131 eV
  energy  without entropy=    -2238.63952131  energy(sigma->0) =    -2238.63952131

 spin component 1
 k-point     1 :       0.2300    0.2700   -0.2080
  band No.  band energies     occupation
    513       0.5980      1.00000
    514       0.6903      1.00000
    515       0.7221      1.00000
    516       0.7770      1.00000
    517       0.8625      1.00000
    518       2.0904      1.00000
    519       2.9796      0.00000
    520       3.1241      0.00000
    521       3.1420      0.00000
    522       3.1871      0.00000
    523       3.2501      0.00000
    524       3.3525      0.00000
 spin component 2
 k-point     1 :       0.2300    0.2700   -0.2080
  band No.  band energies     occupation
    513       0.5978      1.00000
    514       0.6910      1.00000
    515       0.7206      1.00000
    516       0.7783      1.00000
    517       0.8593      1.00000
    518       2.0917      1.00000
    519       2.9794      0.00000
    520       3.1171      0.00000
    521       3.1408      0.00000
    522       3.1765      0.00000
    523       3.2442      0.00000
    524       3.3519      0.00000
```

This single point took 24 min of wall time on 16 CPU cores. Its potentials at the atoms were these, and are compared with those of the old charge's relaxed cell. Its atoms are Sc 1 to 7, Br 8 to 95, Sn 96 to 104, Gd 105 to 112 and Ho 113 to 120.

```
       1 -54.3546       2 -55.0543       3 -55.0260       4 -54.9116       5 -54.9194
       6 -54.9585       7 -55.0038       8 -68.3170       9 -68.6346      10 -68.5665
      11 -68.7886      12 -68.1376      13 -68.4349      14 -68.5342      15 -68.8406
      16 -68.3202      17 -68.5717      18 -68.2852      19 -68.5692      20 -68.6977
      21 -68.4992      22 -68.5253      23 -68.0845      24 -68.5689      25 -68.0965
      26 -68.6468      27 -67.6812      28 -68.4820      29 -68.3327      30 -68.5025
      31 -68.5198      32 -68.6655      33 -68.6643      34 -68.1661      35 -68.4920
      36 -67.9617      37 -68.7992      38 -68.5932      39 -68.6508      40 -68.3417
      41 -68.5274      42 -68.5753      43 -68.6936      44 -68.7742      45 -68.2758
      46 -68.6234      47 -68.7336      48 -68.9560      49 -68.5690      50 -68.4719
      51 -68.3205      52 -68.5852      53 -67.9418      54 -68.6243      55 -68.7586
      56 -68.2052      57 -68.4964      58 -68.7001      59 -68.6872      60 -68.5328
      61 -68.6425      62 -68.3440      63 -67.9679      64 -67.9790      65 -68.6108
      66 -68.5748      67 -68.2271      68 -68.6596      69 -68.7686      70 -68.7985
      71 -68.5261      72 -68.3170      73 -68.2784      74 -68.3537      75 -68.7550
      76 -68.7356      77 -68.7621      78 -68.2839      79 -68.5252      80 -68.6946
      81 -68.8208      82 -68.3929      83 -68.5944      84 -68.3175      85 -68.5396
      86 -68.5053      87 -68.6729      88 -68.8165      89 -68.2553      90 -68.6572
      91 -68.5931      92 -68.8931      93 -68.5644      94 -68.4906      95 -68.3330
      96-109.7831      97-110.8481      98-110.6670      99-110.8920     100-110.7819
     101-110.8887     102-110.8190     103-110.8412     104-110.8166     105 -51.4450
     106 -51.6335     107 -51.6734     108 -51.7305     109 -51.6453     110 -51.7206
     111 -51.6196     112 -51.7178     113 -40.3272     114 -40.0302     115 -40.2521
     116 -40.3058     117 -40.3923     118 -40.3813     119 -40.2917     120 -39.8925
```

Here p = 0.000, and C = −0.018 V with a scatter of 0.021 V, so the correction is 0.000 − 0.3276 × (0.000)² + 0.3276 × (−1.000)² − (−1.000)(−0.018) − (−1)(0.000) = +0.309 eV. Charge −1 then relaxes by (−2238.6395 + (0.309)) − (−2239.1818 + (0.093)) = 0.76 eV.

The level is the difference of the two formation energies, 5.46 − (5.07) = 0.39 eV above the valence band. A carrier spread out at the other charge's atoms, so the marked energies may be only bounds, with no band shape.

| The carrier comes from or goes to the | Zero-phonon line (eV) | Absorption (eV) | Emission (eV) | Width at 300 K (eV) |
|---|---|---|---|---|
| conduction band | 2.03 − 0.39 = 1.64 | 1.64 + 0.49 = 2.14 ± 0.06 or more | 1.64 − 0.76 = 0.89 ± 0.03 |  |
| valence band | 0.39 | 0.39 + 0.76 = 1.14 ± 0.03 | 0.39 − 0.49 = −0.11 ± 0.06 or less (so no light) |  |

### The Sn-on-Sc antisite (+1/0)

Among the native defects, the two relaxed states gave these values.

| State | E_defect − E_perfect (eV) | Far atoms' constant (V) | E_corr (eV) | E_f against the pure elements, at E_F = 0 (eV) |
|---|---|---|---|---|
| Sn-on-Sc antisite at +1 | −9.538 | −0.036 | 0.169 | 4.83 |
| Sn-on-Sc antisite at 0 | −8.183 | 0.000 | 0.000 | 5.07 |

At charge +1, with the atoms of charge 0, VASP ended with these iterations and levels, in eV.

```
       N       E                     dE             d eps       ncg     rms          rms(c)
...
DAV:  26    -0.224133244116E+04    0.65912E-02   -0.98836E-02  3952   0.999E-01    0.405E+00
DAV:  27    -0.224133909458E+04   -0.66534E-02   -0.45102E-02  4060   0.750E-01    0.300E+00
DAV:  28    -0.224134108629E+04   -0.19917E-02   -0.14042E-02  3488   0.551E-01    0.193E+00
DAV:  29    -0.224134183667E+04   -0.75038E-03   -0.71796E-03  2640   0.393E-01    0.113E+00
DAV:  30    -0.224134232925E+04   -0.49259E-03   -0.43261E-03  2808   0.365E-01    0.137E+00
DAV:  31    -0.224134233630E+04   -0.70448E-05   -0.15209E-03  1560   0.299E-01
   1 F= -.22413423E+04 E0= -.22413366E+04  d E =-.114944E-01  mag=     0.0000

  free  energy   TOTEN  =     -2241.34233630 eV
  energy  without entropy=    -2241.33084193  energy(sigma->0) =    -2241.33658912

 spin component 1
 k-point     1 :       0.2300    0.2700   -0.2080
  band No.  band energies     occupation
    512       0.5508      1.00000
    513       0.6420      1.00000
    514       0.7797      1.00000
    515       0.8136      0.99864
    516       0.8373      0.90720
    517       0.8447      0.78683
    518       0.8631      0.30733
    519       3.1322      0.00000
    520       3.1776      0.00000
    521       3.2822      0.00000
    522       3.3005      0.00000
    523       3.3221      0.00000
 spin component 2
 k-point     1 :       0.2300    0.2700   -0.2080
  band No.  band energies     occupation
    512       0.5264      1.00000
    513       0.6137      1.00000
    514       0.7602      1.00000
    515       0.7867      1.00000
    516       0.8028      1.00000
    517       0.8116      1.00000
    518       1.0498      0.00000
    519       3.1347      0.00000
    520       3.1784      0.00000
    521       3.2853      0.00000
    522       3.3041      0.00000
    523       3.3458      0.00000
```

This single point took 44 min of wall time on 16 CPU cores. Its potentials at the atoms were these, and are compared with those of the old charge's relaxed cell. Its atoms are Sc 1 to 7, Br 8 to 95, Sn 96 to 104, Gd 105 to 112 and Ho 113 to 120.

```
       1 -54.9798       2 -54.8513       3 -54.8173       4 -54.9037       5 -54.8698
       6 -54.8683       7 -54.8303       8 -68.6059       9 -68.6662      10 -68.4587
      11 -68.5907      12 -68.2338      13 -68.4213      14 -68.7083      15 -68.6354
      16 -68.4877      17 -68.5599      18 -68.2161      19 -68.5690      20 -68.6679
      21 -68.5082      22 -68.5162      23 -68.2668      24 -68.5772      25 -69.2495
      26 -68.6288      27 -68.7524      28 -68.4079      29 -68.2320      30 -68.4734
      31 -68.7040      32 -68.5132      33 -68.6297      34 -68.2516      35 -68.3900
      36 -69.1475      37 -68.6076      38 -68.4172      39 -68.5680      40 -68.2067
      41 -68.4671      42 -68.5369      43 -68.4868      44 -68.6063      45 -68.1899
      46 -68.5349      47 -68.6244      48 -68.7182      49 -68.4040      50 -68.3604
      51 -68.1938      52 -68.5234      53 -69.1296      54 -68.4689      55 -68.6357
      56 -68.2769      57 -68.4055      58 -68.6773      59 -68.6558      60 -68.4429
      61 -68.5693      62 -68.2157      63 -69.2248      64 -69.1605      65 -68.4497
      66 -68.5480      67 -68.2250      68 -68.5694      69 -68.7963      70 -68.6086
      71 -68.4681      72 -68.4928      73 -68.2128      74 -68.4943      75 -68.6377
      76 -68.5331      77 -68.6103      78 -68.2106      79 -68.3978      80 -68.6828
      81 -68.6053      82 -68.4796      83 -68.5584      84 -68.1963      85 -68.4747
      86 -68.5636      87 -68.4882      88 -68.5805      89 -68.2183      90 -68.5731
      91 -68.6862      92 -68.7063      93 -68.4160      94 -68.4183      95 -68.2061
      96-112.2635      97-110.8040      98-110.8013      99-110.8241     100-110.7662
     101-110.8236     102-110.7992     103-110.7868     104-110.8356     105 -51.6574
     106 -51.5842     107 -51.5577     108 -51.5469     109 -51.5883     110 -51.5653
     111 -51.5783     112 -51.5561     113 -40.2456     114 -40.2632     115 -40.2383
     116 -40.2330     117 -40.2399     118 -40.2299     119 -40.2444     120 -40.3420
```

Here p = 0.000, and C = 0.107 V with a scatter of 0.079 V, so the correction is 0.000 − 0.3276 × (0.000)² + 0.3276 × (1.000)² − (1.000)(0.107) − (+1)(0.000) = +0.221 eV. Charge +1 then relaxes by (−2241.3366 + (0.221)) − (−2241.7730 + (0.169)) = 0.49 eV. At these atoms the hole is spread widely enough to count as a band's, so the defect's own relaxation energy may be larger than this.

At charge 0, with the atoms of charge +1, VASP ended with these iterations and levels, in eV.

```
       N       E                     dE             d eps       ncg     rms          rms(c)
...
DAV:  26    -0.223981001192E+04   -0.16189E-02   -0.29981E-02  3664   0.916E-01    0.158E+01
DAV:  27    -0.223981353686E+04   -0.35249E-02   -0.19457E-02  3552   0.841E-01    0.192E+01
DAV:  28    -0.223981626914E+04   -0.27323E-02   -0.18484E-02  4048   0.857E-01    0.119E+01
DAV:  29    -0.223981790210E+04   -0.16330E-02   -0.13010E-02  3392   0.579E-01    0.410E+00
DAV:  30    -0.223981793846E+04   -0.36358E-04   -0.54309E-03  2408   0.445E-01    0.207E+00
DAV:  31    -0.223981781260E+04    0.12585E-03   -0.21999E-03  1824   0.331E-01
   1 F= -.22398178E+04 E0= -.22398178E+04  d E =-.375469E-27  mag=     1.0001

  free  energy   TOTEN  =     -2239.81781260 eV
  energy  without entropy=    -2239.81781260  energy(sigma->0) =    -2239.81781260

 spin component 1
 k-point     1 :       0.2300    0.2700   -0.2080
  band No.  band energies     occupation
    513       0.6260      1.00000
    514       0.7387      1.00000
    515       0.7569      1.00000
    516       0.8165      1.00000
    517       0.8748      1.00000
    518       2.2736      1.00000
    519       3.0150      0.00000
    520       3.1420      0.00000
    521       3.1544      0.00000
    522       3.2257      0.00000
    523       3.2622      0.00000
    524       3.3878      0.00000
 spin component 2
 k-point     1 :       0.2300    0.2700   -0.2080
  band No.  band energies     occupation
    512       0.5198      1.00000
    513       0.6278      1.00000
    514       0.7383      1.00000
    515       0.7570      1.00000
    516       0.8173      1.00000
    517       0.8756      1.00000
    518       2.6428      0.00000
    519       3.0153      0.00000
    520       3.1468      0.00000
    521       3.1558      0.00000
    522       3.2225      0.00000
    523       3.2580      0.00000
```

This single point took 20 min of wall time on 16 CPU cores. Its potentials at the atoms were these, and are compared with those of the old charge's relaxed cell. Its atoms are Sc 1 to 7, Br 8 to 95, Sn 96 to 104, Gd 105 to 112 and Ho 113 to 120.

```
       1 -54.6312       2 -54.9983       3 -54.9985       4 -54.8800       5 -54.9023
       6 -54.9618       7 -54.9761       8 -68.3910       9 -68.6049      10 -68.5711
      11 -68.7447      12 -68.1163      13 -68.4504      14 -68.6937      15 -68.7454
      16 -68.4116      17 -68.5543      18 -68.2487      19 -68.5255      20 -68.6673
      21 -68.5612      22 -68.5300      23 -68.0586      24 -68.5956      25 -68.5171
      26 -68.6561      27 -68.0584      28 -68.4101      29 -68.2476      30 -68.4494
      31 -68.6814      32 -68.6551      33 -68.6498      34 -68.1844      35 -68.4640
      36 -68.4377      37 -68.7581      38 -68.5300      39 -68.5806      40 -68.2547
      41 -68.5077      42 -68.5758      43 -68.6485      44 -68.7458      45 -68.2426
      46 -68.6103      47 -68.7383      48 -68.8908      49 -68.5434      50 -68.4566
      51 -68.2881      52 -68.5469      53 -68.4171      54 -68.5443      55 -68.6881
      56 -68.1534      57 -68.4202      58 -68.7035      59 -68.6891      60 -68.4650
      61 -68.5766      62 -68.2657      63 -68.3668      64 -68.4053      65 -68.5252
      66 -68.4810      67 -68.1573      68 -68.5935      69 -68.7529      70 -68.7125
      71 -68.4514      72 -68.3611      73 -68.2346      74 -68.3933      75 -68.7418
      76 -68.6656      77 -68.6898      78 -68.2134      79 -68.4581      80 -68.6707
      81 -68.7637      82 -68.4336      83 -68.6004      84 -68.2903      85 -68.5225
      86 -68.6117      87 -68.6261      88 -68.7869      89 -68.2081      90 -68.6024
      91 -68.7069      92 -68.8808      93 -68.5296      94 -68.4380      95 -68.2537
      96-110.8646      97-110.8261      98-110.6552      99-110.8162     100-110.7564
     101-110.8127     102-110.7547     103-110.8143     104-110.7768     105 -51.5149
     106 -51.6727     107 -51.6230     108 -51.6852     109 -51.5994     110 -51.6531
     111 -51.6355     112 -51.7011     113 -40.3395     114 -40.1971     115 -40.3404
     116 -40.2857     117 -40.3313     118 -40.3068     119 -40.3469     120 -40.1700
```

Here p = −0.594, and C = −0.014 V with a scatter of 0.020 V, so the correction is 0.169 − 0.3276 × (0.406)² + 0.3276 × (−0.594)² − (−0.594)(−0.014) − (−1)(−0.036) = +0.186 eV. Charge 0 then relaxes by (−2239.8178 + (0.186)) − (−2240.4184 + (0.000)) = 0.79 eV.

The level is the difference of the two formation energies, 5.07 − (4.83) = 0.24 eV above the valence band. A carrier spread out at the other charge's atoms, so the marked energies may be only bounds, with no band shape.

| The carrier comes from or goes to the | Zero-phonon line (eV) | Absorption (eV) | Emission (eV) | Width at 300 K (eV) |
|---|---|---|---|---|
| conduction band | 2.03 − 0.24 = 1.79 | 1.79 + 0.49 = 2.28 ± 0.08 or more | 1.79 − 0.79 = 1.00 ± 0.03 |  |
| valence band | 0.24 | 0.24 + 0.79 = 1.03 ± 0.03 | 0.24 − 0.49 = −0.25 ± 0.08 or less (so no light) |  |

### The Sn-on-Gd antisite (0/−1)

Among the native defects, the two relaxed states gave these values.

| State | E_defect − E_perfect (eV) | Far atoms' constant (V) | E_corr (eV) | E_f against the pure elements, at E_F = 0 (eV) |
|---|---|---|---|---|
| Sn-on-Gd antisite at 0 | 21.884 | 0.000 | 0.000 | 5.85 |
| Sn-on-Gd antisite at −1 | 22.998 | −0.037 | 0.096 | 6.12 |

At charge 0, with the atoms of charge −1, VASP ended with these iterations and levels, in eV.

```
       N       E                     dE             d eps       ncg     rms          rms(c)
...
DAV:  24    -0.221011194661E+04   -0.31779E-02   -0.26023E-02  3944   0.927E-01    0.582E+00
DAV:  25    -0.221011344319E+04   -0.14966E-02   -0.14474E-02  3776   0.690E-01    0.206E+00
DAV:  26    -0.221011380183E+04   -0.35864E-03   -0.77667E-03  3152   0.584E-01    0.132E+00
DAV:  27    -0.221011381554E+04   -0.13708E-04   -0.47222E-03  2496   0.412E-01    0.723E-01
DAV:  28    -0.221011401554E+04   -0.20001E-03   -0.32403E-03  2256   0.375E-01    0.579E-01
DAV:  29    -0.221011409933E+04   -0.83790E-04   -0.12475E-03  1376   0.299E-01
   1 F= -.22101141E+04 E0= -.22101113E+04  d E =-.553523E-02  mag=    -7.9987

  free  energy   TOTEN  =     -2210.11409933 eV
  energy  without entropy=    -2210.10856411  energy(sigma->0) =    -2210.11133172

 spin component 1
 k-point     1 :       0.2300    0.2700   -0.2080
  band No.  band energies     occupation
    505       0.4876      1.00000
    506       0.5241      1.00000
    507       0.6815      1.00000
    508       0.7172      1.00000
    509       0.7500      0.99819
    510       0.7740      0.88775
    511       0.8082      0.11443
    512       3.0999      0.00000
    513       3.1522      0.00000
    514       3.2421      0.00000
    515       3.2739      0.00000
    516       3.3185      0.00000
 spin component 2
 k-point     1 :       0.2300    0.2700   -0.2080
  band No.  band energies     occupation
    513       0.4824      1.00000
    514       0.6141      1.00000
    515       0.6628      1.00000
    516       0.7039      1.00000
    517       0.7384      0.99990
    518       0.7423      0.99973
    519       3.1003      0.00000
    520       3.1561      0.00000
    521       3.2642      0.00000
    522       3.2897      0.00000
    523       3.3397      0.00000
    524       3.3476      0.00000
```

This single point took 50 min of wall time on 16 CPU cores. Its potentials at the atoms were these, and are compared with those of the old charge's relaxed cell. Its atoms are Sc 1 to 8, Br 9 to 96, Sn 97 to 105, Gd 106 to 112 and Ho 113 to 120.

```
       1 -54.7267       2 -54.6939       3 -54.8817       4 -54.8471       5 -54.9118
       6 -54.8884       7 -54.8687       8 -54.8756       9 -68.2639      10 -68.6479
      11 -68.4430      12 -68.6187      13 -68.4930      14 -68.6710      15 -68.6131
      16 -68.6802      17 -68.2998      18 -68.6550      19 -68.3250      20 -68.6380
      21 -68.6699      22 -68.4537      23 -68.4835      24 -68.4995      25 -68.6756
      26 -68.6419      27 -68.6162      28 -68.3252      29 -68.5445      30 -68.2702
      31 -68.5345      32 -68.5399      33 -68.5879      34 -68.6167      35 -68.2995
      36 -68.4943      37 -68.6200      38 -68.6387      39 -68.4613      40 -68.6583
      41 -68.2685      42 -68.5407      43 -68.5198      44 -68.5308      45 -68.6543
      46 -68.2815      47 -68.6512      48 -68.6419      49 -68.7675      50 -68.4247
      51 -68.4605      52 -68.2849      53 -68.6121      54 -68.5346      55 -68.5544
      56 -68.6589      57 -68.2889      58 -68.5181      59 -68.6775      60 -68.6552
      61 -68.4682      62 -68.6909      63 -68.3129      64 -68.3094      65 -68.5469
      66 -68.5002      67 -68.5420      68 -68.2987      69 -68.6468      70 -68.7911
      71 -68.6547      72 -68.4713      73 -68.5005      74 -68.3365      75 -68.5097
      76 -68.6563      77 -68.5751      78 -68.6483      79 -68.3061      80 -68.4755
      81 -68.6901      82 -68.6799      83 -68.4328      84 -68.6453      85 -68.2473
      86 -68.5605      87 -68.5164      88 -68.5824      89 -68.6399      90 -68.3321
      91 -68.6795      92 -68.6445      93 -68.7804      94 -68.4538      95 -68.5004
      96 -68.2890      97-110.8607      98-110.9980      99-110.8368     100-110.9970
     101-111.1005     102-110.9066     103-110.8989     104-110.8785     105-110.9192
     106 -51.6422     107 -51.6433     108 -51.6263     109 -51.6702     110 -51.6513
     111 -51.6521     112 -51.6361     113 -40.2100     114 -40.1971     115 -40.2206
     116 -40.2517     117 -40.2780     118 -40.2563     119 -40.2653     120 -40.2145
```

Here p = 0.594, and C = 0.058 V with a scatter of 0.059 V, so the correction is 0.096 − 0.3276 × (−0.406)² + 0.3276 × (0.594)² − (0.594)(0.058) − (+1)(−0.037) = +0.160 eV. Charge 0 then relaxes by (−2210.1113 + (0.160)) − (−2210.3510 + (0.000)) = 0.40 eV. At these atoms the hole is spread widely enough to count as a band's, so the defect's own relaxation energy may be larger than this.

At charge −1, with the atoms of charge 0, VASP ended with these iterations and levels, in eV.

```
       N       E                     dE             d eps       ncg     rms          rms(c)
...
DAV:  25    -0.220869038262E+04    0.34469E-02   -0.40376E-02  4080   0.921E-01    0.621E+00
DAV:  26    -0.220869062869E+04   -0.24607E-03   -0.21444E-02  3632   0.790E-01    0.278E+00
DAV:  27    -0.220869125820E+04   -0.62952E-03   -0.13241E-02  3296   0.575E-01    0.571E-01
DAV:  28    -0.220869183222E+04   -0.57402E-03   -0.61787E-03  3080   0.514E-01    0.373E-01
DAV:  29    -0.220869207284E+04   -0.24062E-03   -0.27548E-03  2144   0.338E-01    0.557E-01
DAV:  30    -0.220869218181E+04   -0.10897E-03   -0.12791E-03  1600   0.301E-01
   1 F= -.22086922E+04 E0= -.22086922E+04  d E =-.156422E-11  mag=    -6.9999

  free  energy   TOTEN  =     -2208.69218181 eV
  energy  without entropy=    -2208.69218181  energy(sigma->0) =    -2208.69218181

 spin component 1
 k-point     1 :       0.2300    0.2700   -0.2080
  band No.  band energies     occupation
    506       0.7164      1.00000
    507       0.7667      1.00000
    508       0.8438      1.00000
    509       0.8977      1.00000
    510       1.0466      1.00000
    511       1.9530      1.00000
    512       2.9061      0.00000
    513       3.0300      0.00000
    514       3.0417      0.00000
    515       3.1128      0.00000
    516       3.1551      0.00000
    517       3.2623      0.00000
 spin component 2
 k-point     1 :       0.2300    0.2700   -0.2080
  band No.  band energies     occupation
    513       0.7083      1.00000
    514       0.7694      1.00000
    515       0.8427      1.00000
    516       0.9012      1.00000
    517       1.0471      1.00000
    518       1.9494      1.00000
    519       2.9063      0.00000
    520       3.0331      0.00000
    521       3.0458      0.00000
    522       3.1134      0.00000
    523       3.1600      0.00000
    524       3.2702      0.00000
```

This single point took 61 min of wall time on 16 CPU cores. Its potentials at the atoms were these, and are compared with those of the old charge's relaxed cell. Its atoms are Sc 1 to 8, Br 9 to 96, Sn 97 to 105, Gd 106 to 112 and Ho 113 to 120.

```
       1 -54.5878       2 -54.5547       3 -55.1171       4 -55.0530       5 -55.0200
       6 -55.0040       7 -55.0835       8 -55.0823       9 -67.8050      10 -68.7752
      11 -68.4606      12 -68.8257      13 -67.6439      14 -68.2867      15 -68.5881
      16 -68.8844      17 -68.4204      18 -67.9721      19 -68.0906      20 -68.5627
      21 -68.7837      22 -68.5217      23 -68.6838      24 -67.6692      25 -68.3494
      26 -68.4293      27 -68.7871      28 -68.4299      29 -68.3700      30 -68.2623
      31 -68.5144      32 -68.5843      33 -68.6982      34 -68.8400      35 -68.1223
      36 -68.4518      37 -68.6008      38 -68.8204      39 -68.6955      40 -68.5592
      41 -68.2766      42 -68.5113      43 -68.6750      44 -68.6579      45 -68.8504
      46 -68.1106      47 -68.3815      48 -68.7592      49 -68.9693      50 -68.6484
      51 -68.3762      52 -68.2757      53 -68.5569      54 -68.6125      55 -68.6139
      56 -68.8508      57 -68.1193      58 -68.4015      59 -68.7738      60 -68.8322
      61 -68.6618      62 -68.5340      63 -68.2590      64 -67.8358      65 -68.5072
      66 -68.6164      67 -68.7399      68 -68.2066      69 -68.6072      70 -68.8666
      71 -68.8517      72 -68.6792      73 -67.7817      74 -68.1576      75 -68.5039
      76 -68.8102      77 -68.7186      78 -68.8846      79 -68.2546      80 -68.4718
      81 -68.7964      82 -68.8758      83 -68.6545      84 -68.5271      85 -68.2601
      86 -68.5774      87 -68.6946      88 -68.6728      89 -68.8737      90 -68.2131
      91 -68.5636      92 -68.7658      93 -68.9848      94 -68.6765      95 -68.4189
      96 -68.2783      97-110.6210      98-110.5435      99-110.8289     100-110.5609
     101-109.6801     102-110.8086     103-110.7828     104-110.7810     105-110.7718
     106 -51.4556     107 -51.6106     108 -51.6539     109 -51.5756     110 -51.6614
     111 -51.6182     112 -51.6766     113 -40.3618     114 -40.3609     115 -40.3377
     116 -40.4025     117 -40.4675     118 -40.4677     119 -40.4271     120 -40.3307
```

Here p = 0.000, and C = −0.019 V with a scatter of 0.020 V, so the correction is 0.000 − 0.3276 × (0.000)² + 0.3276 × (−1.000)² − (−1.000)(−0.019) − (−1)(0.000) = +0.309 eV. Charge −1 then relaxes by (−2208.6922 + (0.309)) − (−2209.2367 + (0.096)) = 0.76 eV.

The level is the difference of the two formation energies, 6.12 − (5.85) = 0.27 eV above the valence band. A carrier spread out at the other charge's atoms, so the marked energies may be only bounds, with no band shape.

| The carrier comes from or goes to the | Zero-phonon line (eV) | Absorption (eV) | Emission (eV) | Width at 300 K (eV) |
|---|---|---|---|---|
| conduction band | 2.03 − 0.27 = 1.76 | 1.76 + 0.40 = 2.16 ± 0.05 or more | 1.76 − 0.76 = 1.01 ± 0.02 |  |
| valence band | 0.27 | 0.27 + 0.76 = 1.02 ± 0.02 | 0.27 − 0.40 = −0.13 ± 0.05 or less (so no light) |  |

### Limits

Only two points fix each parabola, so a large change of structure is described roughly. No transition's strength was calculated, nor the rate at which it would pass without light, so these are where bands would lie and not how bright they would be. An absorption above the gap would be hidden by the crystal's own. The error bars leave out the cell's size and the functional. The 4f shell of Ho is in the core, so its own absorption and emission are left out.
